# Simulated properties of Ba5VSe4N2, polymorph S1 (part 1 of 2)

The nominal charges in Ba5VSe4N2 are Ba +2, V +4, Se -2 and N -3. A structure search gave the polymorphs and their orderings their names. “The learned potential” is the interatomic potential of that search. PET-MAD and PET-OMat are open learned potentials, and are named wherever they're used. Our DFT code, like VASP, is a plane-wave DFT code. These logs supplement a report on the compound, whose other calculations supply the inputs that aren't derived here.

S1, an ordered state, as relaxed in r²SCAN+rVV10 with no U, in fractional coordinates:
P21; a 6.657, b 6.418, c 16.663, α 90.0, β 93.1, γ 90.0
Ba 2a 0.714 0.478 0.305
Ba 2a 0.753 0.978 0.493
Ba 2a 0.345 0.476 0.906
Ba 2a 0.774 0.479 0.712
Ba 2a 0.829 0.994 0.875
V 2a 0.136 0.981 0.027
Se 2a 0.271 0.478 0.709
Se 2a 0.363 0.976 0.904
Se 2a 0.745 0.478 0.502
Se 2a 0.785 0.979 0.686
N 2a 0.251 0.964 0.122
N 2a 0.994 0.735 0.998
Ba has 6 Se/N at 2.76–3.62 Å (uncounted ones from 3.31); V has 4 Se/N at 1.73–2.60 Å.
By those neighbours, the Ba polyhedra share corners and edges with one another and form a three-dimensional network; the V polyhedra share corners with one another and form chains. All the bonds between cations and anions together form a three-dimensional network.

A calculation below may use another cell or other axes, or relax the structure again.

## Magnetism of Ba5VSe4N2, polymorph S1

The report has this polymorph's magnetic study, which fixed its Hubbard U as follows.

Our DFT code, linear response in r²SCAN+U, polymorph S1, in a first state, with U in = V 4.0 eV, cell repeated 2×1×1
Crystal: 48 atoms, lattice volume = 1421.840 Å³
V (atom 4 and its equivalents): n₀ = 3.6165, χ₀ = -0.5830 eV⁻¹, χ = -0.1474 eV⁻¹, U = 5.047 eV

Our DFT code, linear response in r²SCAN+U, polymorph S1, in the lowest state of that study, with U in = V 5.05 eV, cell repeated 2×1×1
Crystal: 48 atoms, lattice volume = 1421.840 Å³
V (atom 4 and its equivalents): n₀ = 3.5925, χ₀ = -0.5269 eV⁻¹, χ = -0.1446 eV⁻¹, U = 5.005 eV

U by element, polymorph S1. The U used comes from the state before the last search, as the mean over that element's sites, and the last column is how far it moves when recalculated in that search's lowest state
element  U used (eV)  from             change (eV)
V        5.05         linear response  -0.05

## Elastic constants of Ba5VSe4N2, polymorph S1

The elastic tensor says how hard the crystal is to deform in each way, and so whether it is mechanically stable, how stiff a polycrystal or a film of it would be, and how fast sound travels in it. It is found here by straining the cell a little, relaxing the atoms and reading the stress.

### The set-up

The calculations are in VASP, with the projector augmented-wave method, plane waves up to 600 eV and r²SCAN+rVV10 with a Hubbard U of 1.8 eV on V's d shell (fitted to HSE06's moment). The cell has 24 atoms, and its k-mesh is 3×3×1, centred on Γ. There is no spin–orbit coupling. Every distorted cell keeps that mesh and the same Fourier grids, of which the finer is 96×96×240, so that the errors of the grids cancel between cells. VASP calculates one fixed geometry at a time, which is called a point, and a quasi-Newton optimiser outside it moves the atoms between points, with a first guess at the curvatures that it corrects as it goes. The U comes from a separate calculation on this compound, and is held fixed as the cell is strained. No error bar here covers its uncertainty. The spins are in the lowest collinear order that was found for this structure. The cell's moment is 2.00 μB, and the moments within the atoms' spheres are 0.74, 0.74 μB on V.

The U and these settings move the minimum a little, so the cell was relaxed again, from where an earlier relaxation had ended, and then the atoms alone. The points' volumes were 710.92, 725.23, 713.15, 714.32, 713.53, 712.93, 713.05, 713.07, 713.07, 713.07, 713.07, 713.07, 713.07, 713.07 and 713.07 Å³. The second is a deliberate change, which tests the stress against the energy. A soft crystal's stress depends strongly on where its atoms sit, so the limit on forces is 3 meV/Å, or 6 after eight points. VASP's input for the last of these points was:

```
ENCUT = 600
PREC = Normal
LASPH = True
GGA_COMPAT = False
LMAXMIX = 6
LREAL = False
ISIF = 2
ALGO = Normal
EDIFF = 1.2e-06
NELM = 100
NELMIN = 14
NBANDS = 120
ISMEAR = 0
SIGMA = 0.03
NGXF = 96
NGYF = 96
NGZF = 240
NGX = 40
NGY = 48
NGZ = 108
AMIX = 0.2
AMIX_MAG = 0.6
BMIX_MAG = 0.3
AMIN = 0.03
ISPIN = 2
MAGMOM = 0.0 0.0 0.0 0.0 0.874 0.874 0.0 0.0 0.0 0.0 0.0 0.0 0.0 0.0 0.0 0.0 0.0 0.0 0.0 0.0 0.0 0.0 0.0 0.0
LDAU = True
LDAUTYPE = 2
LDAUL = -1 2 -1 -1
LDAUU = 0.0 1.8 0.0 0.0
LDAUJ = 0 0 0 0
METAGGA = R2SCAN
LUSE_VDW = True
IVDW_NL = 2
BPARAM = 11.95
CPARAM = 0.0093
```

At the first point the electrons settled in these cycles, whose columns are the step, the energy in eV, its change, the change of the band energy, the number of evaluations, and the residuals of the orbitals and of the density:

```
DAV:   1     0.281680366314E+04    0.28168E+04   -0.78066E+04  2048   0.172E+03
DAV:   2     0.155238103120E+03   -0.26616E+04   -0.25996E+04  3592   0.888E+02
DAV:   3    -0.474160719132E+03   -0.62940E+03   -0.59140E+03  3776   0.440E+02
DAV:   4    -0.573197465779E+03   -0.99037E+02   -0.96398E+02  3840   0.192E+02
DAV:   5    -0.581902836523E+03   -0.87054E+01   -0.85760E+01  3800   0.716E+01
DAV:   6    -0.582850911279E+03   -0.94807E+00   -0.93186E+00  3768   0.174E+01    0.383E+01
DAV:   7    -0.499369385072E+03    0.83482E+02   -0.73000E+01  3496   0.526E+01    0.182E+01
DAV:   8    -0.498084538760E+03    0.12848E+01   -0.28882E+01  3664   0.252E+01    0.155E+01
DAV:   9    -0.497724817154E+03    0.35972E+00   -0.50785E+00  3584   0.212E+01    0.114E+01
DAV:  10    -0.497322450852E+03    0.40237E+00   -0.69393E+00  3376   0.970E+00    0.427E+00
DAV:  11    -0.497522361615E+03   -0.19991E+00   -0.16737E+00  3472   0.985E+00    0.352E+00
DAV:  12    -0.497445986124E+03    0.76375E-01   -0.55753E-01  3664   0.541E+00    0.134E+00
DAV:  13    -0.497455431826E+03   -0.94457E-02   -0.92006E-02  3416   0.166E+00    0.716E-01
DAV:  14    -0.497452881434E+03    0.25504E-02   -0.47122E-02  3632   0.147E+00    0.400E-01
DAV:  15    -0.497452078428E+03    0.80301E-03   -0.17062E-02  3392   0.726E-01    0.282E-01
DAV:  16    -0.497452317546E+03   -0.23912E-03   -0.13777E-02  3792   0.856E-01    0.220E-01
DAV:  17    -0.497451767506E+03    0.55004E-03   -0.23567E-03  3472   0.304E-01    0.204E-01
DAV:  18    -0.497451353494E+03    0.41401E-03   -0.29794E-03  3448   0.287E-01    0.982E-02
DAV:  19    -0.497451153600E+03    0.19989E-03   -0.15476E-03  3296   0.241E-01    0.616E-02
DAV:  20    -0.497451196020E+03   -0.42421E-04   -0.81393E-04  3496   0.112E-01    0.446E-02
DAV:  21    -0.497451203849E+03   -0.78290E-05   -0.14730E-04  3528   0.680E-02    0.367E-02
DAV:  22    -0.497451209283E+03   -0.54339E-05   -0.15127E-04  3328   0.674E-02    0.294E-02
DAV:  23    -0.497451223124E+03   -0.13840E-04   -0.11307E-04  3392   0.498E-02    0.213E-02
DAV:  24    -0.497451230678E+03   -0.75541E-05   -0.32766E-05  2680   0.289E-02    0.154E-02
DAV:  25    -0.497451236947E+03   -0.62697E-05   -0.34509E-05  2616   0.295E-02    0.815E-03
DAV:  26    -0.497451242613E+03   -0.56661E-05   -0.26525E-05  2616   0.261E-02    0.763E-03
DAV:  27    -0.497451243824E+03   -0.12106E-05   -0.85698E-06  1736   0.185E-02    0.747E-03
DAV:  28    -0.497451241348E+03    0.24761E-05   -0.41908E-06  1752   0.196E-02    0.307E-03
DAV:  29    -0.497451240976E+03    0.37175E-06   -0.40496E-06  1776   0.152E-02
```

For each point the next listing has VASP's last cycle, its energy in eV and its stress, and then the largest force. The stress is in kbar, in the order xx, yy, zz, xy, yz, zx, and is positive in compression. Below, stresses are multiplied by −0.1, to be in GPa and positive in tension, and are put in the order xx, yy, zz, yz, xz, xy.

```
point 1
DAV:  29    -0.497451240976E+03    0.37175E-06   -0.40496E-06  1776   0.152E-02
   1 F= -.49745124E+03 E0= -.49745124E+03  d E =-.250490E-30  mag=     2.0000
  in kB       0.46958     1.32778     2.61076     0.00000     0.00000     1.05581
  largest force 379.1 meV/Å
point 2
DAV:  12    -0.497425448578E+03   -0.10003E-05   -0.94801E-06  2696   0.191E-02
   1 F= -.49742545E+03 E0= -.49742545E+03  d E =-.985341E-18  mag=     2.0000
  in kB      -7.91479    -7.22874    -5.94070     0.00000     0.00000     1.00348
  largest force 383.2 meV/Å
point 3
DAV:  17    -0.497469541029E+03   -0.48468E-06   -0.33796E-06  1680   0.144E-02
   1 F= -.49746954E+03 E0= -.49746954E+03  d E =-.423813E-41  mag=     2.0000
  in kB      -1.47322    -1.24559    -1.57574     0.00000     0.00000     0.10006
  largest force 231.0 meV/Å
point 4
DAV:  15    -0.497478342864E+03   -0.52280E-06   -0.45779E-06  1768   0.123E-02
   1 F= -.49747834E+03 E0= -.49747834E+03  d E =-.804749E-16  mag=     2.0000
  in kB      -2.50905    -1.97500    -3.91264     0.00000     0.00000    -0.47581
  largest force 251.7 meV/Å
point 5
DAV:  11    -0.497481789020E+03   -0.77454E-06   -0.27285E-06  1672   0.145E-02
   1 F= -.49748179E+03 E0= -.49748179E+03  d E =-.357617E-13  mag=     2.0000
  in kB      -1.81844    -1.72379    -2.36208     0.00000     0.00000    -0.20109
  largest force 90.3 meV/Å
point 6
DAV:  11    -0.497482883167E+03   -0.81386E-06   -0.24146E-06  1688   0.137E-02
   1 F= -.49748288E+03 E0= -.49748288E+03  d E =-.165727E-11  mag=     2.0000
  in kB      -1.30394    -1.43458    -1.21725     0.00000     0.00000    -0.01489
  largest force 49.2 meV/Å
point 7
DAV:   8    -0.497483066427E+03    0.59968E-07   -0.67499E-06  1920   0.170E-02
   1 F= -.49748307E+03 E0= -.49748307E+03  d E =-.213221E-12  mag=     2.0000
  in kB      -1.41038    -1.40421    -1.40949     0.00000     0.00000     0.00317
  largest force 23.2 meV/Å
point 8
DAV:   8    -0.497483054418E+03   -0.28256E-06   -0.10628E-06  1544   0.119E-02
   1 F= -.49748305E+03 E0= -.49748305E+03  d E =-.334834E-11  mag=     2.0000
  in kB      -1.40740    -1.42381    -1.41608     0.00000     0.00000     0.00207
  largest force 8.1 meV/Å
point 9
DAV:   5    -0.497483054636E+03   -0.34010E-07   -0.26360E-07  1152   0.749E-03
   1 F= -.49748305E+03 E0= -.49748305E+03  d E =-.942131E-11  mag=     2.0000
  in kB      -1.41061    -1.41902    -1.41278     0.00000     0.00000     0.00198
  largest force 7.4 meV/Å
point 10
DAV:   8    -0.497483022088E+03   -0.68740E-07   -0.61718E-06  2336   0.134E-02
   1 F= -.49748302E+03 E0= -.49748302E+03  d E =-.805562E-11  mag=     2.0000
  in kB      -1.46770    -1.32804    -1.50330     0.00000     0.00000     0.00221
  largest force 8.8 meV/Å
point 11
DAV:   7    -0.497483060169E+03   -0.74789E-06   -0.13804E-06  1640   0.122E-02
   1 F= -.49748306E+03 E0= -.49748306E+03  d E =-.171198E-53  mag=     2.0000
  in kB      -1.44392    -1.37477    -1.44157     0.00000     0.00000     0.00997
  largest force 5.3 meV/Å
point 12
DAV:   8    -0.497482921019E+03    0.11356E-05   -0.39572E-06  2048   0.123E-02
   1 F= -.49748292E+03 E0= -.49748292E+03  d E =-.149337E-52  mag=     2.0000
  in kB      -1.39259    -1.49883    -1.31569     0.00000     0.00000     0.02928
  largest force 14.1 meV/Å
point 13
DAV:  14    -0.497483057203E+03   -0.20935E-07   -0.25888E-07  1264   0.702E-03
   1 F= -.49748306E+03 E0= -.49748306E+03  d E =-.875583E-52  mag=     2.0000
  in kB      -1.43540    -1.42242    -1.41861     0.00000     0.00000     0.00612
  largest force 5.8 meV/Å
point 14
DAV:  14    -0.497483063936E+03   -0.70322E-08   -0.95476E-08  1152   0.398E-03
   1 F= -.49748306E+03 E0= -.49748306E+03  d E =-.290552E-51  mag=     2.0000
  in kB      -1.43777    -1.38669    -1.42451     0.00000     0.00000     0.00671
  largest force 1.9 meV/Å
point 15
DAV:  14    -0.497483063967E+03   -0.88949E-09   -0.12028E-08  1152   0.162E-03
   1 F= -.49748306E+03 E0= -.49748306E+03  d E =-.654726E-51  mag=     2.0000
  in kB      -1.43937    -1.38873    -1.42662     0.00000     0.00000     0.00682
  largest force 1.3 meV/Å
```

The last point's cell, and its atoms' positions in Å and forces in eV/Å, follow. The atoms are in the order 4 N, 2 V, 8 Se and 10 Ba.

```
  volume of cell :      713.07
      direct lattice vectors                 reciprocal lattice vectors
    -0.000000000 -6.432773788  0.000000000     0.000000000 -0.155453935 -0.000000000
    -6.654060406 -0.000000000 -0.006406616    -0.150276560 -0.000000000 -0.007912576
     0.877108158  0.000000000-16.658140759     0.000057795 -0.000000000 -0.060027666

 POSITION                                       TOTAL-FORCE (eV/Angst)
 -----------------------------------------------------------------------------------
     -4.20473     -3.49229    -14.62251         0.000321      0.000751      0.000235
     -0.08414     -4.87201     -0.05462        -0.000503      0.000614     -0.000500
     -5.69281     -1.65562    -16.60993         0.000503      0.000614      0.000500
     -1.57223     -0.27590     -2.04204        -0.000321      0.000751     -0.000235
     -4.87724     -3.27669    -16.21315         0.000041     -0.001234     -0.000522
     -0.89971     -0.06031     -0.45140        -0.000041     -0.001234      0.000522
     -4.60905     -0.16914     -4.84861         0.000006      0.000236     -0.000036
     -4.15179     -3.41418     -1.61343         0.000061     -0.000304     -0.000091
     -1.62516     -0.19780    -15.05112        -0.000061     -0.000304      0.000091
     -1.16790     -3.38553    -11.81594        -0.000006      0.000236      0.000036
     -1.26492     -0.15299     -8.28676        -0.000019      0.000231     -0.000037
     -1.15675     -3.35721     -5.24194         0.000019     -0.000030     -0.000026
     -4.51203     -3.36937     -8.37779         0.000019      0.000231      0.000037
     -4.62020     -0.14083    -11.42261        -0.000019     -0.000030      0.000026
     -1.29585     -0.16512    -11.55989         0.000033     -0.000033      0.000087
     -1.19308     -3.37030     -8.45816         0.000007     -0.000070     -0.000044
     -4.58387     -0.15391     -8.20638        -0.000007     -0.000070      0.000044
     -4.48110     -3.38150     -5.10466        -0.000033     -0.000033     -0.000087
     -4.28426     -0.19396     -1.57311        -0.000030     -0.000367      0.000182
     -1.49269     -3.41035    -15.09144         0.000030     -0.000367     -0.000182
     -1.26363     -0.12753     -4.80099        -0.000046      0.000130     -0.000102
     -1.01259     -3.18034     -2.09077         0.000199      0.000077      0.000096
     -4.76436     -6.39673    -14.57378        -0.000199      0.000077     -0.000096
     -4.51332     -3.34392    -11.86356         0.000046      0.000130      0.000102
 -----------------------------------------------------------------------------------
    total drift:                               -0.000000      0.001179      0.000000
```

This is the unstrained structure of polymorph S1. Reduced by its symmetry, with the conventional cell in Å and degrees and one atom of each site, it is:

```
P21; a 6.654, b 6.433, c 16.681, α 90.0, β 93.0, γ 90.0
Ba 2a 0.714 0.474 0.306
Ba 2a 0.754 0.976 0.492
Ba 2a 0.344 0.470 0.906
Ba 2a 0.772 0.480 0.712
Ba 2a 0.831 0.006 0.875
V 2a 0.139 0.991 0.027
Se 2a 0.269 0.474 0.709
Se 2a 0.363 0.969 0.903
Se 2a 0.744 0.476 0.503
Se 2a 0.785 0.978 0.685
N 2a 0.252 0.957 0.122
N 2a 0.987 0.743 0.997
Ba has 6 Se/N at 2.75–3.65 Å; V has 4 Se/N at 1.74–2.61 Å.
```

Tensors and directions refer to the frame that has x along a and y along b. In it the conventional cell's vectors, in Å, are:

```
a = 6.6541 0.0000 0.0064
b = 0.0000 6.4328 0.0000
c = -0.8771 0.0000 16.6581
```

### The strained cells

Hooke's law in Voigt's notation is σ = C ε, where the indices 1 to 6 stand for xx, yy, zz, yz, xz and xy, and a shear is the engineering strain, twice the tensor's entry. The symmetry of this cell leaves 13 independent constants. Each strain gives six stresses, and 4 strains fix them all. Each is taken with both signs, and half the difference of the two stresses is used, which cancels the stress at rest and the term of second order. In each run the first point has the atoms carried along by the strain, and the later ones relax them at a fixed cell. The last geometry is calculated again, from its own orbitals, since the stress settles later than the energy. The forces' change between such repeats is their noise, and can take them a little over the limit.

Strain 1 is ε₁ = 1%.

```
point 1
DAV:  27    -0.497461851175E+03   -0.22055E-06   -0.17692E-06  1584   0.158E-02
   1 F= -.49746185E+03 E0= -.49746185E+03  d E =-.280098E-62  mag=     2.0000
  in kB     -10.69288    -3.37777    -4.15818     0.00000     0.00000    -0.10623
  largest force 69.4 meV/Å
point 2
DAV:  10    -0.497464625926E+03   -0.11515E-06   -0.22401E-06  1664   0.171E-02
   1 F= -.49746463E+03 E0= -.49746463E+03  d E =-.291093E-51  mag=     2.0000
  in kB      -9.48150    -2.72221    -3.69818     0.00000     0.00000    -0.11139
  largest force 11.2 meV/Å
point 3
DAV:   8    -0.497464711164E+03   -0.62797E-06   -0.21918E-06  1560   0.113E-02
   1 F= -.49746471E+03 E0= -.49746471E+03  d E =-.878685E-47  mag=     2.0000
  in kB      -9.45468    -2.75809    -3.74278     0.00000     0.00000    -0.07822
  largest force 3.8 meV/Å
point 4
DAV:   7    -0.497464719594E+03   -0.23728E-06   -0.95645E-07  1536   0.134E-02
   1 F= -.49746472E+03 E0= -.49746472E+03  d E =-.106032E-44  mag=     2.0000
  in kB      -9.43760    -2.73423    -3.74027     0.00000     0.00000    -0.09571
  largest force 7.3 meV/Å
point 5
DAV:  14    -0.497464692514E+03   -0.26059E-07   -0.30287E-07  1240   0.847E-03
   1 F= -.49746469E+03 E0= -.49746469E+03  d E =-.193157E-42  mag=     2.0000
  in kB      -9.41075    -2.72786    -3.73436     0.00000     0.00000    -0.12831
  largest force 7.6 meV/Å
point 6
DAV:  14    -0.497464727062E+03   -0.34746E-07   -0.20766E-07  1152   0.643E-03
   1 F= -.49746473E+03 E0= -.49746473E+03  d E =-.162615E-41  mag=     2.0000
  in kB      -9.42997    -2.74073    -3.72773     0.00000     0.00000    -0.10933
  largest force 2.8 meV/Å
point 7
DAV:  14    -0.497464727154E+03   -0.44147E-08   -0.23878E-08  1152   0.222E-03
   1 F= -.49746473E+03 E0= -.49746473E+03  d E =-.146093E-40  mag=     2.0000
  in kB      -9.43101    -2.74154    -3.72875     0.00000     0.00000    -0.10943
  largest force 2.3 meV/Å
```

The last point's cell, positions and forces are:

```
  volume of cell :      720.20
      direct lattice vectors                 reciprocal lattice vectors
    -0.000000000 -6.432773800 -0.000000000     0.000000000 -0.155453935  0.000000000
    -6.720601000 -0.000000000 -0.006406600    -0.148788673  0.000000000 -0.007912576
     0.885879300  0.000000000-16.658140800     0.000057223  0.000000000 -0.060027666

 POSITION                                       TOTAL-FORCE (eV/Angst)
 -----------------------------------------------------------------------------------
     -4.24159     -3.48798    -14.62901         0.000618      0.000011     -0.000570
     -0.08108     -4.87499     -0.05281         0.000228     -0.000039     -0.000070
     -5.75364     -1.65861    -16.61174        -0.000228     -0.000039      0.000070
     -1.59313     -0.27159     -2.03554        -0.000618      0.000011      0.000570
     -4.93147     -3.27855    -16.21411        -0.001020     -0.000317      0.001999
     -0.90325     -0.06216     -0.45044         0.001020     -0.000317     -0.001999
     -4.65267     -0.16775     -4.84928         0.000319      0.000482      0.000572
     -4.19563     -3.41210     -1.60452         0.000416     -0.000042     -0.000697
     -1.63909     -0.19571    -15.06003        -0.000416     -0.000042      0.000697
     -1.18206     -3.38413    -11.81527        -0.000319      0.000482     -0.000572
     -1.27729     -0.15251     -8.28904         0.000074      0.000042      0.000181
     -1.16816     -3.35716     -5.23237         0.000144     -0.000034      0.000543
     -4.55743     -3.36890     -8.37551        -0.000074      0.000042     -0.000181
     -4.66656     -0.14077    -11.43218        -0.000144     -0.000034     -0.000543
     -1.30783     -0.16426    -11.56489        -0.000190      0.000101     -0.000196
     -1.20595     -3.36981     -8.45199         0.000008      0.000060      0.000087
     -4.62877     -0.15342     -8.21256        -0.000008      0.000060     -0.000087
     -4.52689     -3.38065     -5.09966         0.000190      0.000101      0.000196
     -4.31080     -0.19308     -1.57217         0.000004      0.000692      0.000901
     -1.52392     -3.40947    -15.09237        -0.000004      0.000692     -0.000901
     -1.27292     -0.12812     -4.79683         0.000139      0.000232      0.000737
     -1.03782     -3.18547     -2.07881         0.000505     -0.001190      0.001028
     -4.79690     -6.40186    -14.58574        -0.000505     -0.001190     -0.001028
     -4.56181     -3.34450    -11.86771        -0.000139      0.000232     -0.000737
 -----------------------------------------------------------------------------------
    total drift:                                0.000000      0.002003      0.000001
```

Strain 1 reversed is ε₁ = −1%.

```
point 1
DAV:  27    -0.497460318438E+03   -0.62451E-06   -0.17494E-06  1560   0.137E-02
   1 F= -.49746032E+03 E0= -.49746032E+03  d E =-.761281E-65  mag=     2.0000
  in kB       8.86873     0.67537     1.43690     0.00000     0.00000     0.08420
  largest force 73.6 meV/Å
point 2
DAV:  10    -0.497463216731E+03    0.20864E-06   -0.24215E-06  1712   0.152E-02
   1 F= -.49746322E+03 E0= -.49746322E+03  d E =-.760901E-12  mag=     2.0000
  in kB       7.53839    -0.01407     0.90153     0.00000     0.00000     0.11316
  largest force 12.1 meV/Å
point 3
DAV:   7    -0.497463299185E+03   -0.77174E-06   -0.22646E-06  1544   0.140E-02
   1 F= -.49746330E+03 E0= -.49746330E+03  d E =-.341276E-11  mag=     2.0000
  in kB       7.50122     0.05174     0.97419     0.00000     0.00000     0.07491
  largest force 3.9 meV/Å
point 4
DAV:   5    -0.497463306630E+03    0.27241E-06   -0.11663E-05  2744   0.229E-02
   1 F= -.49746331E+03 E0= -.49746331E+03  d E =-.763387E-11  mag=     2.0000
  in kB       7.49449     0.03491     0.99699     0.00000     0.00000     0.07886
  largest force 3.0 meV/Å
point 5
DAV:  14    -0.497463306907E+03    0.27012E-08   -0.17207E-07  1160   0.633E-03
   1 F= -.49746331E+03 E0= -.49746331E+03  d E =-.441632E-63  mag=     2.0000
  in kB       7.50232     0.02228     0.98017     0.00000     0.00000     0.08835
  largest force 3.2 meV/Å
point 6
DAV:  14    -0.497463311393E+03   -0.16578E-07   -0.16431E-07  1152   0.602E-03
   1 F= -.49746331E+03 E0= -.49746331E+03  d E =-.366981E-60  mag=     2.0000
  in kB       7.51778     0.04428     0.97896     0.00000     0.00000     0.08811
  largest force 4.2 meV/Å
point 7
DAV:  14    -0.497463312078E+03   -0.17155E-07   -0.14312E-07  1152   0.595E-03
   1 F= -.49746331E+03 E0= -.49746331E+03  d E =-.994204E-58  mag=     2.0000
  in kB       7.50195     0.05678     0.97331     0.00000     0.00000     0.09181
  largest force 3.7 meV/Å
point 8
DAV:  14    -0.497463313756E+03   -0.87894E-08   -0.12804E-07  1152   0.482E-03
   1 F= -.49746331E+03 E0= -.49746331E+03  d E =-.723389E-56  mag=     2.0000
  in kB       7.50222     0.04443     0.97743     0.00000     0.00000     0.09096
  largest force 3.2 meV/Å
point 9
DAV:  14    -0.497463314083E+03   -0.57989E-08   -0.63797E-08  1152   0.417E-03
   1 F= -.49746331E+03 E0= -.49746331E+03  d E =-.117628E-15  mag=     2.0000
  in kB       7.51557     0.05697     0.97992     0.00000     0.00000     0.08878
  largest force 1.6 meV/Å
point 10
DAV:  14    -0.497463314103E+03   -0.21209E-08   -0.10076E-08  1152   0.154E-03
   1 F= -.49746331E+03 E0= -.49746331E+03  d E =-.278208E-15  mag=     2.0000
  in kB       7.51417     0.05583     0.97840     0.00000     0.00000     0.08891
  largest force 1.1 meV/Å
```

The last point's cell, positions and forces are:

```
  volume of cell :      705.94
      direct lattice vectors                 reciprocal lattice vectors
     0.000000000 -6.432773800  0.000000000    -0.000000000 -0.155453935  0.000000000
    -6.587519800  0.000000000 -0.006406600    -0.151794505 -0.000000000 -0.007912576
     0.868337100 -0.000000000-16.658140800     0.000058379  0.000000000 -0.060027666

 POSITION                                       TOTAL-FORCE (eV/Angst)
 -----------------------------------------------------------------------------------
     -4.16985     -3.49578    -14.61521         0.000190      0.000024     -0.000243
     -0.08825     -4.86704     -0.05648        -0.000185      0.000512      0.000182
     -5.63093     -1.65065    -16.60807         0.000185      0.000512     -0.000182
     -1.54933     -0.27939     -2.04934        -0.000190      0.000024      0.000243
     -4.82347     -3.27345    -16.21189         0.000168     -0.000725     -0.000540
     -0.89572     -0.05707     -0.45266        -0.000168     -0.000725      0.000540
     -4.56487     -0.17195     -4.84791        -0.000137     -0.000002     -0.000102
     -4.10624     -3.41689     -1.61999        -0.000029      0.000047     -0.000291
     -1.61295     -0.20050    -15.04456         0.000029      0.000047      0.000291
     -1.15432     -3.38834    -11.81664         0.000137     -0.000002      0.000102
     -1.25272     -0.15439     -8.28570         0.000010      0.000043      0.000030
     -1.14481     -3.35770     -5.25186        -0.000173      0.000032     -0.000277
     -4.46646     -3.37078     -8.37885        -0.000010      0.000043     -0.000030
     -4.57437     -0.14131    -11.41269         0.000173      0.000032      0.000277
     -1.28409     -0.16730    -11.55589        -0.000353      0.000146      0.000579
     -1.18014     -3.37183     -8.46462         0.000019     -0.000066      0.000064
     -4.53905     -0.15544     -8.19993        -0.000019     -0.000066     -0.000064
     -4.43510     -3.38368     -5.10866         0.000353      0.000146     -0.000579
     -4.25564     -0.19536     -1.57441         0.000110      0.000060     -0.001118
     -1.46354     -3.41175    -15.09014        -0.000110      0.000060      0.001118
     -1.25369     -0.12703     -4.80581         0.000021      0.000097     -0.000472
     -0.98708     -3.17305     -2.10288         0.000312     -0.000168     -0.000327
     -4.73210     -6.38944    -14.56167        -0.000312     -0.000168      0.000327
     -4.46550     -3.34342    -11.85874        -0.000021      0.000097      0.000472
 -----------------------------------------------------------------------------------
    total drift:                               -0.000001      0.001615     -0.000000
```

Strain 2 is ε₂ = 1%.

```
point 1
DAV:  27    -0.497453859789E+03   -0.28856E-06   -0.18080E-06  1608   0.142E-02
   1 F= -.49745386E+03 E0= -.49745386E+03  d E =-.155848E-26  mag=     2.0000
  in kB      -3.42094   -14.47664    -3.83510     0.00000     0.00000    -0.57019
  largest force 154.7 meV/Å
point 2
DAV:  10    -0.497457966483E+03    0.94540E-07   -0.41330E-06  1880   0.174E-02
   1 F= -.49745797E+03 E0= -.49745797E+03  d E =-.130831E-14  mag=     2.0000
  in kB      -2.81675   -12.65428    -3.30225     0.00000     0.00000    -0.38562
  largest force 11.1 meV/Å
point 3
DAV:   8    -0.497458048601E+03   -0.73585E-06   -0.24656E-06  1664   0.145E-02
   1 F= -.49745805E+03 E0= -.49745805E+03  d E =-.652757E-60  mag=     2.0000
  in kB      -2.84739   -12.71049    -3.29080     0.00000     0.00000    -0.33791
  largest force 10.3 meV/Å
point 4
DAV:   7    -0.497458050979E+03   -0.64707E-07   -0.86429E-07  1544   0.124E-02
   1 F= -.49745805E+03 E0= -.49745805E+03  d E =-.197486E-15  mag=     2.0000
  in kB      -2.84279   -12.65288    -3.31674     0.00000     0.00000    -0.33959
  largest force 5.0 meV/Å
point 5
DAV:  14    -0.497458055603E+03   -0.11325E-07   -0.10407E-07  1152   0.503E-03
   1 F= -.49745806E+03 E0= -.49745806E+03  d E =-.632536E-13  mag=     2.0000
  in kB      -2.83308   -12.63937    -3.31404     0.00000     0.00000    -0.34310
  largest force 2.9 meV/Å
point 6
DAV:  14    -0.497458049091E+03    0.76343E-08   -0.15851E-07  1208   0.540E-03
   1 F= -.49745805E+03 E0= -.49745805E+03  d E =-.519218E-12  mag=     2.0000
  in kB      -2.84879   -12.67734    -3.31765     0.00000     0.00000    -0.35424
  largest force 6.5 meV/Å
point 7
DAV:  14    -0.497458064321E+03   -0.18425E-07   -0.11728E-07  1152   0.475E-03
   1 F= -.49745806E+03 E0= -.49745806E+03  d E =-.314703E-11  mag=     2.0000
  in kB      -2.84428   -12.66389    -3.30964     0.00000     0.00000    -0.34576
  largest force 2.9 meV/Å
point 8
DAV:  14    -0.497458064394E+03    0.90586E-09   -0.17047E-08  1152   0.166E-03
   1 F= -.49745806E+03 E0= -.49745806E+03  d E =-.117822E-53  mag=     2.0000
  in kB      -2.84502   -12.66459    -3.31013     0.00000     0.00000    -0.34567
  largest force 2.2 meV/Å
```

The last point's cell, positions and forces are:

```
  volume of cell :      720.20
      direct lattice vectors                 reciprocal lattice vectors
     0.000000000 -6.497101500  0.000000000     0.000000000 -0.153914788  0.000000000
    -6.654060400 -0.000000000 -0.006406600    -0.150276560 -0.000000000 -0.007912576
     0.877108200 -0.000000000-16.658140800     0.000057795  0.000000000 -0.060027666

 POSITION                                       TOTAL-FORCE (eV/Angst)
 -----------------------------------------------------------------------------------
     -4.21085     -3.54385    -14.62531         0.000072      0.000121     -0.000192
     -0.09497     -4.91339     -0.05969         0.000445      0.000273      0.000232
     -5.68199     -1.66483    -16.60485        -0.000445      0.000273     -0.000232
     -1.56611     -0.29530     -2.03923        -0.000072      0.000121      0.000192
     -4.88931     -3.30438    -16.21043        -0.000114      0.002009      0.000858
     -0.88764     -0.05583     -0.45412         0.000114      0.002009     -0.000858
     -4.59944     -0.17411     -4.85721         0.000083     -0.000225      0.000103
     -4.15759     -3.45433     -1.60892        -0.000056     -0.000177      0.000039
     -1.61937     -0.20578    -15.05563         0.000056     -0.000177     -0.000039
     -1.17751     -3.42266    -11.80734        -0.000083     -0.000225     -0.000103
     -1.26042     -0.15555     -8.29095        -0.000099     -0.000188      0.000056
     -1.15834     -3.39182     -5.23129        -0.000004     -0.000235      0.000069
     -4.51653     -3.40410     -8.37360         0.000099     -0.000188     -0.000056
     -4.61862     -0.14327    -11.43326         0.000004     -0.000235     -0.000069
     -1.29463     -0.16935    -11.56505        -0.000014     -0.000557      0.000035
     -1.19646     -3.40517     -8.45239        -0.000118     -0.000376      0.000079
     -4.58049     -0.15662     -8.21215         0.000118     -0.000376     -0.000079
     -4.48233     -3.41790     -5.09950         0.000014     -0.000557     -0.000035
     -4.27129     -0.20298     -1.57706        -0.000163      0.000415     -0.000046
     -1.50566     -3.45154    -15.08749         0.000163      0.000415      0.000046
     -1.25667     -0.12686     -4.80208         0.000044     -0.000002     -0.000075
     -1.01571     -3.18770     -2.08347         0.000154     -0.001059      0.000265
     -4.76124     -6.43625    -14.58107        -0.000154     -0.001059     -0.000265
     -4.52029     -3.37541    -11.86247        -0.000044     -0.000002      0.000075
 -----------------------------------------------------------------------------------
    total drift:                               -0.000001      0.005673      0.000003
```

Strain 2 reversed is ε₂ = −1%.

```
point 1
DAV:  27    -0.497450647725E+03   -0.66088E-06   -0.15101E-06  1560   0.135E-02
   1 F= -.49745065E+03 E0= -.49745065E+03  d E =-.164518E-21  mag=     2.0000
  in kB       0.64884    13.13080     1.10804     0.00000     0.00000     0.63404
  largest force 174.3 meV/Å
point 2
DAV:  10    -0.497455276616E+03   -0.38182E-06   -0.80849E-06  2488   0.167E-02
   1 F= -.49745528E+03 E0= -.49745528E+03  d E =-.643092E-12  mag=     2.0000
  in kB      -0.11691    10.78471     0.37971     0.00000     0.00000     0.46818
  largest force 18.5 meV/Å
point 3
DAV:   8    -0.497455451109E+03   -0.82359E-06   -0.37708E-06  1856   0.156E-02
   1 F= -.49745545E+03 E0= -.49745545E+03  d E =-.601884E-61  mag=     2.0000
  in kB      -0.05279    10.93526     0.45272     0.00000     0.00000     0.40646
  largest force 10.0 meV/Å
point 4
DAV:   7    -0.497455450660E+03   -0.35938E-06   -0.58889E-06  2304   0.177E-02
   1 F= -.49745545E+03 E0= -.49745545E+03  d E =-.637630E-61  mag=     2.0000
  in kB      -0.07349    10.85052     0.48595     0.00000     0.00000     0.41268
  largest force 9.9 meV/Å
point 5
DAV:  14    -0.497453739213E+03   -0.61191E-07   -0.65692E-07  1440   0.107E-02
   1 F= -.49745374E+03 E0= -.49745374E+03  d E =-.369261E-58  mag=     2.0000
  in kB      -0.09933    10.36370     0.70004     0.00000     0.00000     0.40270
  largest force 30.0 meV/Å
point 6
DAV:  14    -0.497455390232E+03    0.10374E-05   -0.66588E-07  1448   0.122E-02
   1 F= -.49745539E+03 E0= -.49745539E+03  d E =-.544156E-57  mag=     2.0000
  in kB      -0.03102    10.75490     0.54652     0.00000     0.00000     0.42095
  largest force 8.6 meV/Å
point 7
DAV:  14    -0.497455422580E+03   -0.27210E-07   -0.18151E-07  1224   0.610E-03
   1 F= -.49745542E+03 E0= -.49745542E+03  d E =-.547558E-16  mag=     2.0000
  in kB      -0.03453    10.74631     0.53510     0.00000     0.00000     0.43275
  largest force 6.4 meV/Å
point 8
DAV:  14    -0.497455460297E+03   -0.19385E-07   -0.30895E-07  1336   0.730E-03
   1 F= -.49745546E+03 E0= -.49745546E+03  d E =-.182606E-15  mag=     2.0000
  in kB      -0.02284    10.86026     0.46625     0.00000     0.00000     0.43980
  largest force 7.7 meV/Å
point 9
DAV:  14    -0.497455468854E+03   -0.18474E-07   -0.14380E-07  1152   0.525E-03
   1 F= -.49745547E+03 E0= -.49745547E+03  d E =-.122504E-14  mag=     2.0000
  in kB      -0.03262    10.88746     0.46098     0.00000     0.00000     0.42583
  largest force 5.3 meV/Å
point 10
DAV:  14    -0.497455468867E+03   -0.83655E-08   -0.23046E-08  1152   0.238E-03
   1 F= -.49745547E+03 E0= -.49745547E+03  d E =-.440013E-13  mag=     2.0000
  in kB      -0.03501    10.88492     0.45809     0.00000     0.00000     0.42558
  largest force 5.0 meV/Å
```

The last point's cell, positions and forces are:

```
  volume of cell :      705.94
      direct lattice vectors                 reciprocal lattice vectors
    -0.000000000 -6.368446100  0.000000000     0.000000000 -0.157024176 -0.000000000
    -6.654060400  0.000000000 -0.006406600    -0.150276560  0.000000000 -0.007912576
     0.877108200  0.000000000-16.658140800     0.000057795 -0.000000000 -0.060027666

 POSITION                                       TOTAL-FORCE (eV/Angst)
 -----------------------------------------------------------------------------------
     -4.19769     -3.44434    -14.62136        -0.001827      0.004696      0.000059
     -0.07327     -4.83231     -0.05025        -0.001714     -0.000282     -0.000982
     -5.70368     -1.64809    -16.61429         0.001714     -0.000282      0.000982
     -1.57926     -0.26012     -2.04319         0.001827      0.004696     -0.000059
     -4.86416     -3.25069    -16.21693         0.000348     -0.002115     -0.002329
     -0.91279     -0.06647     -0.44762        -0.000348     -0.002115      0.002329
     -4.62098     -0.16332     -4.83686         0.000136     -0.000174     -0.001089
     -4.14478     -3.37423     -1.61863        -0.000249     -0.001113      0.000126
     -1.63217     -0.19001    -15.04592         0.000249     -0.001113     -0.000126
     -1.15597     -3.34754    -11.82769        -0.000136     -0.000174      0.001089
     -1.27125     -0.14909     -8.28053         0.000094     -0.000321     -0.000094
     -1.15377     -3.32196     -5.25431         0.000057     -0.000684     -0.000256
     -4.50570     -3.33332     -8.38401        -0.000094     -0.000321      0.000094
     -4.62318     -0.13774    -11.41024        -0.000057     -0.000684      0.000256
     -1.29819     -0.15994    -11.55365        -0.000088     -0.000255     -0.000164
     -1.18825     -3.33418     -8.46570         0.000017     -0.000308     -0.000437
     -4.58871     -0.14996     -8.19884        -0.000017     -0.000308      0.000437
     -4.47877     -3.34417     -5.11090         0.000088     -0.000255      0.000164
     -4.29870     -0.18579     -1.56699        -0.000669      0.000444      0.000823
     -1.47825     -3.37001    -15.09755         0.000669      0.000444     -0.000823
     -1.27227     -0.12726     -4.79814        -0.000152      0.000427      0.000522
     -1.00863     -3.17092     -2.09884         0.000432     -0.000315     -0.000479
     -4.76832     -6.35514    -14.56571        -0.000432     -0.000315      0.000479
     -4.50468     -3.31148    -11.86641         0.000152      0.000427     -0.000522
 -----------------------------------------------------------------------------------
    total drift:                               -0.000000      0.002346      0.000004
```

Strain 3 is ε₃ = 1%, ε₄ = 1.5%.

```
point 1
DAV:  27    -0.497447293735E+03   -0.40438E-06   -0.11846E-06  1944   0.153E-02
   1 F= -.49744729E+03 E0= -.49744729E+03  d E =-.437615E-15  mag=     2.0000
  in kB      -4.16625    -3.76096   -12.45797    -0.58273    -3.31969    -1.08642
  largest force 385.0 meV/Å
point 2
DAV:  11    -0.497455572208E+03    0.10997E-05   -0.69871E-06  2872   0.196E-02
   1 F= -.49745557E+03 E0= -.49745557E+03  d E =-.678150E-12  mag=     2.0000
  in kB      -3.64854    -3.19030    -9.44873    -0.38663    -2.66271    -0.22721
  largest force 44.3 meV/Å
point 3
DAV:   7    -0.497455756582E+03    0.48130E-06   -0.96666E-06  3216   0.192E-02
   1 F= -.49745576E+03 E0= -.49745576E+03  d E =-.136170E-11  mag=     2.0000
  in kB      -3.70870    -3.21368    -9.66800    -0.39592    -2.66699    -0.27363
  largest force 6.9 meV/Å
point 4
DAV:   7    -0.497455758309E+03    0.80679E-07   -0.96276E-07  1936   0.109E-02
   1 F= -.49745576E+03 E0= -.49745576E+03  d E =-.107620E-53  mag=     2.0000
  in kB      -3.74065    -3.24556    -9.67080    -0.39213    -2.65740    -0.28849
  largest force 6.4 meV/Å
point 5
DAV:  14    -0.497455764745E+03   -0.15043E-07   -0.17869E-07  1448   0.633E-03
   1 F= -.49745576E+03 E0= -.49745576E+03  d E =-.200768E-49  mag=     2.0000
  in kB      -3.74084    -3.26273    -9.65959    -0.39574    -2.65742    -0.29271
  largest force 5.8 meV/Å
point 6
DAV:  14    -0.497455767739E+03   -0.19725E-07   -0.18377E-07  1440   0.639E-03
   1 F= -.49745577E+03 E0= -.49745577E+03  d E =-.108061E-47  mag=     2.0000
  in kB      -3.71427    -3.25587    -9.63466    -0.39316    -2.65707    -0.28514
  largest force 3.2 meV/Å
point 7
DAV:  14    -0.497455758092E+03   -0.11989E-07   -0.12668E-07  1440   0.507E-03
   1 F= -.49745576E+03 E0= -.49745576E+03  d E =-.386632E-47  mag=     2.0000
  in kB      -3.68206    -3.22648    -9.63054    -0.38981    -2.65528    -0.27130
  largest force 5.5 meV/Å
point 8
DAV:  14    -0.497455768269E+03   -0.88894E-08   -0.16035E-07  1440   0.597E-03
   1 F= -.49745577E+03 E0= -.49745577E+03  d E =-.527122E-47  mag=     2.0000
  in kB      -3.70488    -3.23885    -9.64831    -0.39163    -2.65733    -0.28167
  largest force 2.8 meV/Å
point 9
DAV:  14    -0.497455768335E+03   -0.19809E-08   -0.16124E-08  1432   0.196E-03
   1 F= -.49745577E+03 E0= -.49745577E+03  d E =-.144385E-46  mag=     2.0000
  in kB      -3.70711    -3.24040    -9.64992    -0.39177    -2.65743    -0.28180
  largest force 1.5 meV/Å
```

The last point's cell, positions and forces are:

```
  volume of cell :      720.16
      direct lattice vectors                 reciprocal lattice vectors
    -0.000000000 -6.432773800 -0.048245800    -0.000000001 -0.155462593  0.001154426
    -6.654060400 -0.000048000 -0.006470700    -0.150276560  0.000058760 -0.007834670
     0.877108200 -0.124936100-16.824722200     0.000057796  0.000445775 -0.059436643

 POSITION                                       TOTAL-FORCE (eV/Angst)
 -----------------------------------------------------------------------------------
     -4.21765     -3.61960    -14.80106        -0.000067      0.000026      0.000096
     -0.08206     -4.87415     -0.09071        -0.000017      0.000279      0.000122
     -5.69324     -1.78421    -16.79100         0.000118      0.000437      0.000073
     -1.55835     -0.26434     -2.05756         0.000100     -0.000119      0.000142
     -4.87973     -3.40478    -16.39920         0.000061     -0.000157     -0.001451
     -0.89552     -0.06029     -0.45840        -0.000351      0.000057      0.000790
     -4.60262     -0.20506     -4.90283        -0.000059     -0.000080     -0.000029
     -4.14797     -3.41783     -1.64148        -0.000076      0.000075      0.000400
     -1.62561     -0.31807    -15.21314         0.000080      0.000054     -0.000249
     -1.17672     -3.47104    -11.95371        -0.000005     -0.000123      0.000143
     -1.26418     -0.21257     -8.37687        -0.000023     -0.000090      0.000066
     -1.15554     -3.38650     -5.30843        -0.000012     -0.000046     -0.000124
     -4.51479     -3.43231     -8.47943         0.000002     -0.000107     -0.000033
     -4.62341     -0.23474    -11.54725        -0.000034     -0.000130      0.000144
     -1.29865     -0.25124    -11.66615         0.000001     -0.000123      0.000322
     -1.19519     -3.43185     -8.55605        -0.000070     -0.000183     -0.000130
     -4.58377     -0.21479     -8.30144        -0.000022     -0.000221     -0.000053
     -4.47996     -3.41721     -5.18972         0.000019     -0.000113     -0.000382
     -4.27800     -0.20050     -1.59741         0.000037     -0.000068     -0.000198
     -1.49777     -3.52860    -15.26155         0.000266      0.000016      0.000550
     -1.26023     -0.15493     -4.83743        -0.000044      0.000083     -0.000747
     -1.00348     -3.18775     -2.13107         0.000009      0.000307     -0.000613
     -4.77042     -6.52791    -14.77396         0.000068      0.000350      0.000668
     -4.51858     -3.44309    -12.02505         0.000019     -0.000122      0.000493
 -----------------------------------------------------------------------------------
    total drift:                               -0.000343      0.002565     -0.000440
```

Strain 3 reversed is ε₃ = −1%, ε₄ = −1.5%.

```
point 1
DAV:  27    -0.497444624011E+03   -0.33104E-06   -0.12690E-06  1944   0.141E-02
   1 F= -.49744462E+03 E0= -.49744462E+03  d E =-.197006E-58  mag=     2.0000
  in kB       1.43383     1.16115    10.78850     0.62290     3.30539     1.22783
  largest force 416.8 meV/Å
point 2
DAV:  11    -0.497453188745E+03    0.61420E-06   -0.32531E-06  2216   0.134E-02
   1 F= -.49745319E+03 E0= -.49745319E+03  d E =-.106604E-56  mag=     2.0000
  in kB       0.93031     0.48785     7.74892     0.39452     2.64058     0.30789
  largest force 20.0 meV/Å
point 3
DAV:   7    -0.497453326073E+03    0.10285E-06   -0.22077E-06  2032   0.147E-02
   1 F= -.49745333E+03 E0= -.49745333E+03  d E =-.448157E-14  mag=     2.0000
  in kB       0.96692     0.53897     7.85535     0.39607     2.64734     0.30624
  largest force 11.7 meV/Å
point 4
DAV:   6    -0.497453334414E+03   -0.27685E-06   -0.26508E-06  2112   0.129E-02
   1 F= -.49745333E+03 E0= -.49745333E+03  d E =-.129853E-13  mag=     2.0000
  in kB       0.98515     0.55002     7.87494     0.38410     2.63723     0.31004
  largest force 9.7 meV/Å
point 5
DAV:  14    -0.497453184871E+03   -0.35761E-07   -0.43421E-07  1648   0.103E-02
   1 F= -.49745318E+03 E0= -.49745318E+03  d E =-.310111E-13  mag=     2.0000
  in kB       1.03579     0.60100     7.79624     0.35240     2.60462     0.34485
  largest force 15.8 meV/Å
point 6
DAV:  14    -0.497453334904E+03   -0.31250E-07   -0.43103E-07  1576   0.107E-02
   1 F= -.49745333E+03 E0= -.49745333E+03  d E =-.691381E-13  mag=     2.0000
  in kB       0.99339     0.56542     7.84897     0.38070     2.63024     0.32074
  largest force 3.9 meV/Å
point 7
DAV:  14    -0.497453254879E+03   -0.28122E-07   -0.36742E-07  1568   0.863E-03
   1 F= -.49745325E+03 E0= -.49745325E+03  d E =-.435311E-13  mag=     2.0000
  in kB       0.98927     0.60749     7.77460     0.36395     2.60606     0.33689
  largest force 13.3 meV/Å
point 8
DAV:  14    -0.497453330317E+03   -0.23107E-07   -0.22363E-07  1472   0.570E-03
   1 F= -.49745333E+03 E0= -.49745333E+03  d E =-.118298E-12  mag=     2.0000
  in kB       0.98694     0.57142     7.83206     0.37769     2.62554     0.32170
  largest force 2.1 meV/Å
point 9
DAV:  14    -0.497453330417E+03   -0.42201E-08   -0.24612E-08  1440   0.209E-03
   1 F= -.49745333E+03 E0= -.49745333E+03  d E =-.141990E-12  mag=     2.0000
  in kB       0.98591     0.57087     7.83154     0.37782     2.62550     0.32121
  largest force 2.3 meV/Å
```

The last point's cell, positions and forces are:

```
  volume of cell :      705.90
      direct lattice vectors                 reciprocal lattice vectors
    -0.000000000 -6.432773800  0.048245800     0.000000001 -0.155462768 -0.001177749
    -6.654060400  0.000048000 -0.006342500    -0.150276560 -0.000059947 -0.007992955
     0.877108200  0.124936100-16.491559400     0.000057795 -0.000454781 -0.060637451

 POSITION                                       TOTAL-FORCE (eV/Angst)
 -----------------------------------------------------------------------------------
     -4.19070     -3.36788    -14.44532        -0.000225      0.000477     -0.000167
     -0.08724     -4.86979     -0.01914        -0.000217     -0.000018     -0.000507
     -5.69205     -1.52668    -16.42807         0.000155     -0.000045     -0.000151
     -1.58750     -0.29000     -2.02530         0.000214      0.000516     -0.000165
     -4.87506     -3.14904    -16.02716        -0.000313      0.001632     -0.000262
     -0.90429     -0.06105     -0.44432         0.000679      0.000489      0.000482
     -4.61719     -0.13265     -4.79082        -0.000071     -0.000074     -0.000559
     -4.15368     -3.41163     -1.58074        -0.000482     -0.000322      0.000162
     -1.62783     -0.07846    -14.89358         0.000480     -0.000078     -0.000315
     -1.15633     -3.29995    -11.68190         0.000075     -0.000085      0.000403
     -1.26554     -0.09363     -8.20016         0.000195     -0.000016      0.000772
     -1.15869     -3.32745     -5.17442         0.000045     -0.000182     -0.000490
     -4.50848     -3.30482     -8.27236        -0.000079     -0.000049      0.000209
     -4.61543     -0.04654    -11.29916        -0.000105     -0.000124      0.000570
     -1.29160     -0.07903    -11.45461        -0.000040     -0.000285      0.001255
     -1.19020     -3.30879     -8.36057         0.000014     -0.000128      0.000471
     -4.58382     -0.09166     -8.11129         0.000073      0.000061      0.000503
     -4.48323     -3.34500     -5.01877         0.000226      0.000105     -0.001491
     -4.29098     -0.18856     -1.54471        -0.000451      0.000279     -0.001780
     -1.48808     -3.29290    -14.92566         0.000453      0.000312      0.001906
     -1.26844     -0.09973     -4.76012         0.000567      0.000626     -0.000934
     -1.02170     -3.17311     -2.04918        -0.000016     -0.000453     -0.001040
     -4.75956     -6.26171    -14.37452        -0.000511     -0.002065      0.000931
     -4.50579     -3.24364    -11.70636        -0.000665     -0.000572      0.000195
 -----------------------------------------------------------------------------------
    total drift:                                0.000158      0.000255      0.000170
```

Strain 4 is ε₅ = 1.5%, ε₆ = 1.5%.

```
point 1
DAV:  26    -0.497458418270E+03   -0.57860E-06   -0.19332E-06  2000   0.134E-02
   1 F= -.49745842E+03 E0= -.49745842E+03  d E =-.175051E-13  mag=     2.0000
  in kB      -1.51729    -2.23066    -3.08913    -3.34821    -0.66518    -3.96724
  largest force 247.0 meV/Å
point 2
DAV:  12    -0.497465489144E+03   -0.13897E-06   -0.20578E-06  2304   0.151E-02
   1 F= -.49746549E+03 E0= -.49746549E+03  d E =-.131161E-13  mag=     2.0000
  in kB      -1.55261    -2.06946    -1.82543    -2.79102    -0.50136    -2.33056
  largest force 13.1 meV/Å
point 3
DAV:   7    -0.497465577976E+03   -0.72337E-06   -0.38616E-06  2488   0.151E-02
   1 F= -.49746558E+03 E0= -.49746558E+03  d E =-.328229E-12  mag=     2.0000
  in kB      -1.52981    -2.01167    -1.89470    -2.79099    -0.49959    -2.41122
  largest force 8.1 meV/Å
point 4
DAV:   6    -0.497465585253E+03   -0.50968E-06   -0.53993E-06  2824   0.138E-02
   1 F= -.49746559E+03 E0= -.49746559E+03  d E =-.198379E-11  mag=     2.0000
  in kB      -1.55477    -2.02758    -1.91680    -2.78168    -0.49903    -2.41161
  largest force 5.3 meV/Å
point 5
DAV:  14    -0.497465575369E+03   -0.13131E-07   -0.15865E-07  1456   0.579E-03
   1 F= -.49746558E+03 E0= -.49746558E+03  d E =-.128613E-10  mag=     2.0000
  in kB      -1.58080    -2.02454    -1.91707    -2.77203    -0.48572    -2.38821
  largest force 7.8 meV/Å
point 6
DAV:  14    -0.497465589061E+03   -0.10723E-07   -0.13097E-07  1440   0.540E-03
   1 F= -.49746559E+03 E0= -.49746559E+03  d E =-.717645E-53  mag=     2.0000
  in kB      -1.57078    -2.02631    -1.90267    -2.77490    -0.48981    -2.38702
  largest force 7.7 meV/Å
point 7
DAV:  14    -0.497465579177E+03   -0.84165E-08   -0.15794E-07  1472   0.616E-03
   1 F= -.49746558E+03 E0= -.49746558E+03  d E =-.307969E-52  mag=     2.0000
  in kB      -1.56484    -2.02053    -1.89114    -2.77604    -0.49822    -2.38281
  largest force 11.4 meV/Å
point 8
DAV:  14    -0.497465592072E+03   -0.18097E-07   -0.13112E-07  1440   0.541E-03
   1 F= -.49746559E+03 E0= -.49746559E+03  d E =-.186583E-51  mag=     2.0000
  in kB      -1.57352    -2.02208    -1.90164    -2.77510    -0.49246    -2.38500
  largest force 1.3 meV/Å
point 9
DAV:  14    -0.497465592134E+03   -0.79308E-09   -0.17354E-08  1440   0.202E-03
   1 F= -.49746559E+03 E0= -.49746559E+03  d E =-.830057E-51  mag=     2.0000
  in kB      -1.57401    -2.02214    -1.90210    -2.77456    -0.49237    -2.38488
  largest force 0.9 meV/Å
```

The last point's cell, positions and forces are:

```
  volume of cell :      712.99
      direct lattice vectors                 reciprocal lattice vectors
    -0.048245800 -6.432773800  0.000000000     0.001166037 -0.155462680 -0.000008745
    -6.654108400 -0.049905500 -0.056312100    -0.150234118  0.001126756 -0.006785820
     0.752172100  0.006578300-16.651562500     0.000508060 -0.000003810 -0.060031476

 POSITION                                       TOTAL-FORCE (eV/Angst)
 -----------------------------------------------------------------------------------
     -4.35296     -3.52558    -14.66275         0.000011     -0.000212     -0.000032
     -0.11867     -4.87472     -0.05694        -0.000136      0.000384     -0.000220
     -5.82632     -1.69451    -16.65313        -0.000026      0.000282     -0.000044
     -1.57835     -0.28947     -2.04197        -0.000050      0.000424     -0.000008
     -5.02476     -3.31915    -16.25525         0.000072      0.000001      0.000031
     -0.90330     -0.05930     -0.45372         0.000358     -0.000784     -0.000146
     -4.64532     -0.19886     -4.87567        -0.000006     -0.000033      0.000118
     -4.16931     -3.44533     -1.65866        -0.000119      0.000055     -0.000071
     -1.75252     -0.21137    -15.05424        -0.000017      0.000136     -0.000042
     -1.28588     -3.40157    -11.83139         0.000022     -0.000146     -0.000004
     -1.33771     -0.16234     -8.29181        -0.000017     -0.000123     -0.000025
     -1.20640     -3.35912     -5.25181         0.000023     -0.000115      0.000144
     -4.59180     -3.40398     -8.41523         0.000042     -0.000105     -0.000124
     -4.72088     -0.18185    -11.45557         0.000002      0.000031      0.000009
     -1.40024     -0.18069    -11.56652         0.000221      0.000150      0.000080
     -1.27397     -3.37987     -8.46930        -0.000129     -0.000126      0.000113
     -4.65584     -0.18854     -8.23763         0.000099     -0.000062     -0.000075
     -4.52785     -3.41105     -5.14040        -0.000373     -0.000075     -0.000016
     -4.29440     -0.21903     -1.60055         0.000118      0.000106      0.000032
     -1.64187     -3.42934    -15.10654        -0.000045      0.000129     -0.000010
     -1.29784     -0.12906     -4.80665         0.000049     -0.000413     -0.000049
     -1.02687     -3.17118     -2.09939        -0.000141     -0.000004      0.000060
     -4.94355     -6.44268    -14.60891        -0.000051      0.000465      0.000055
     -4.63319     -3.38486    -11.90046         0.000092      0.000036      0.000225
 -----------------------------------------------------------------------------------
    total drift:                               -0.000154      0.002037     -0.000678
```

Strain 4 reversed is ε₅ = −1.5%, ε₆ = −1.5%.

```
point 1
DAV:  26    -0.497458216010E+03   -0.89867E-06   -0.32016E-06  2112   0.167E-02
   1 F= -.49745822E+03 E0= -.49745822E+03  d E =-.102334E-56  mag=     2.0000
  in kB      -1.25283    -0.44405     0.35518     3.35264     0.54068     3.97422
  largest force 259.3 meV/Å
point 2
DAV:  12    -0.497465443275E+03   -0.21189E-06   -0.21752E-06  2368   0.137E-02
   1 F= -.49746544E+03 E0= -.49746544E+03  d E =-.164309E-12  mag=     2.0000
  in kB      -1.22834    -0.80852    -1.03005     2.72562     0.28557     2.29132
  largest force 20.3 meV/Å
point 3
DAV:   7    -0.497465539124E+03   -0.68674E-06   -0.25734E-06  2232   0.142E-02
   1 F= -.49746554E+03 E0= -.49746554E+03  d E =-.320700E-11  mag=     2.0000
  in kB      -1.32674    -0.87145    -1.02542     2.73328     0.28727     2.41222
  largest force 10.7 meV/Å
point 4
DAV:   6    -0.497465544808E+03   -0.49042E-06   -0.25708E-06  2112   0.137E-02
   1 F= -.49746554E+03 E0= -.49746554E+03  d E =-.104688E-10  mag=     2.0000
  in kB      -1.31408    -0.86543    -1.00478     2.72418     0.28442     2.40936
  largest force 5.9 meV/Å
point 5
DAV:  14    -0.497465530377E+03   -0.13941E-07   -0.12810E-07  1440   0.503E-03
   1 F= -.49746553E+03 E0= -.49746553E+03  d E =-.853008E-53  mag=     2.0000
  in kB      -1.27963    -0.86489    -0.99516     2.71059     0.27276     2.38758
  largest force 4.6 meV/Å
point 6
DAV:  14    -0.497465547339E+03   -0.98898E-08   -0.10579E-07  1440   0.484E-03
   1 F= -.49746555E+03 E0= -.49746555E+03  d E =-.995348E-53  mag=     2.0000
  in kB      -1.28798    -0.86347    -1.00413     2.71555     0.27911     2.39455
  largest force 4.2 meV/Å
point 7
DAV:  14    -0.497465545198E+03   -0.15845E-07   -0.14751E-07  1440   0.557E-03
   1 F= -.49746555E+03 E0= -.49746555E+03  d E =-.161703E-52  mag=     2.0000
  in kB      -1.29839    -0.87968    -1.01103     2.71846     0.28404     2.40095
  largest force 5.0 meV/Å
point 8
DAV:  14    -0.497465545140E+03   -0.15250E-07   -0.15243E-07  1440   0.586E-03
   1 F= -.49746555E+03 E0= -.49746555E+03  d E =-.164590E-52  mag=     2.0000
  in kB      -1.30221    -0.87534    -1.02034     2.71860     0.28352     2.40012
  largest force 4.9 meV/Å
point 9
DAV:  14    -0.497465546807E+03   -0.14648E-07   -0.14493E-07  1440   0.528E-03
   1 F= -.49746555E+03 E0= -.49746555E+03  d E =-.179465E-52  mag=     2.0000
  in kB      -1.29140    -0.86826    -1.01227     2.71913     0.28134     2.39662
  largest force 4.1 meV/Å
point 10
DAV:  14    -0.497465546881E+03   -0.28376E-08   -0.19037E-08  1440   0.221E-03
   1 F= -.49746555E+03 E0= -.49746555E+03  d E =-.187221E-52  mag=     2.0000
  in kB      -1.29315    -0.86881    -1.01355     2.71907     0.28121     2.39643
  largest force 2.0 meV/Å
```

The last point's cell, positions and forces are:

```
  volume of cell :      712.99
      direct lattice vectors                 reciprocal lattice vectors
     0.048245800 -6.432773800 -0.000000000    -0.001166037 -0.155462680 -0.000008745
    -6.654012400  0.049905500  0.043498900    -0.150352818 -0.001127646 -0.009040222
     1.002044300 -0.006578300-16.664719100    -0.000392457 -0.000002943 -0.060030609

 POSITION                                       TOTAL-FORCE (eV/Angst)
 -----------------------------------------------------------------------------------
     -4.05687     -3.45652    -14.58207         0.000098     -0.000246     -0.000008
     -0.04996     -4.86969     -0.05201         0.000337      0.000248     -0.000309
     -5.55913     -1.61709    -16.56721        -0.000149     -0.000101      0.000257
     -1.56615     -0.26241     -2.04232         0.000043      0.000039     -0.000084
     -4.72975     -3.23433    -16.17105         0.000476      0.001426     -0.001322
     -0.89624     -0.06200     -0.44939        -0.000706      0.000575      0.000833
     -4.57260     -0.13989     -4.82148        -0.000057     -0.000123      0.000115
     -4.13337     -3.38527     -1.56764        -0.000087     -0.000127      0.000268
     -1.49785     -0.18337    -15.04739        -0.000164     -0.000231     -0.000080
     -1.05021     -3.36857    -11.80066         0.000025     -0.000054      0.000052
     -1.19345     -0.14325     -8.28122         0.000089     -0.000127      0.000038
     -1.10422     -3.35595     -5.23236         0.000037     -0.000085      0.000181
     -4.43124     -3.33388     -8.34072         0.000037     -0.000109     -0.000100
     -4.52206     -0.09861    -11.38950         0.000025     -0.000121     -0.000064
     -1.19368     -0.14846    -11.55303        -0.000243     -0.000141      0.000361
     -1.11132     -3.36025     -8.44740         0.000127     -0.000336     -0.000423
     -4.51311     -0.11856     -8.17472        -0.000107     -0.000419      0.000249
     -4.43192     -3.35264     -5.06945         0.000106     -0.000300     -0.000105
     -4.27406     -0.17128     -1.54613        -0.000196      0.000198      0.000615
     -1.34359     -3.39001    -15.07630        -0.000156      0.000094     -0.000385
     -1.22915     -0.12660     -4.79504         0.000305      0.000151      0.000951
     -0.99765     -3.19207     -2.08225         0.000183      0.000056     -0.000149
     -4.58564     -6.35097    -14.53871         0.000053     -0.000209      0.000056
     -4.39381     -3.30194    -11.82661        -0.000076     -0.000058     -0.000948
 -----------------------------------------------------------------------------------
    total drift:                               -0.000410      0.003721     -0.000125
```

### From the stresses to their changes

With a finite basis, VASP's normal stresses carry an offset, which its energies don't, and which falls as one over the volume. It can be read from any strain that changes the volume, provided that both its cells settled and stayed in the same state. Between the two signs, Simpson's rule gives the work per volume as (σ₊ + 4σ₀ + σ₋)·ε/3, and the excess of that over the rise in energy per volume, divided by the change in relative volume, is the offset.

| strain | work (MPa) | rise in energy (MPa) | change in relative volume | offset (GPa) |
| --- | --- | --- | --- | --- |
| 1 | 2.56 | -0.32 | 0.020 | 0.144 |
| 2 | 2.44 | -0.58 | 0.020 | 0.151 |
| 3 | 2.52 | -0.55 | 0.020 | 0.154 |

Their median, 0.151 GPa, times the unstrained volume over the cell's own, is taken off every normal stress from here on. The values span 0.010 GPa. That leaves the unstrained cell with a stress of -0.007 -0.013 -0.009 0.000 -0.001 0.000 GPa.

Strain 1. Less the offset, the relaxed stress is 0.793 0.124 0.223 0.000 0.011 0.000 GPa, and the opposite strain's -0.904 -0.159 -0.251 0.000 -0.009 0.000. Half their difference is 0.849 0.141 0.237 0.000 0.010 0.000 GPa. From the first points, with the atoms clamped, it is 0.980 0.204 0.281 0.000 0.010 0.000 GPa. The atoms relaxed away from where the strain put them. Taking half the difference between the two signs, the root mean square and the largest shift of each element are, in mÅ: N 8.4 and 10.0; V 5.9 and 5.9; Se 6.8 and 9.7; Ba 12.2 and 20.4.

Strain 2. Less the offset, the relaxed stress is 0.135 1.117 0.181 0.000 0.035 0.000 GPa, and the opposite strain's -0.149 -1.241 -0.199 0.000 -0.043 0.000. Half their difference is 0.142 1.179 0.190 0.000 0.039 0.000 GPa. From the first points, with the atoms clamped, it is 0.205 1.382 0.249 0.000 0.060 0.000 GPa. The atoms relaxed away from where the strain put them. Taking half the difference between the two signs, the root mean square and the largest shift of each element are, in mÅ: N 15.4 and 16.3; V 14.3 and 14.3; Se 11.5 and 15.3; Ba 14.5 and 24.9.

Strain 3. Less the offset, the relaxed stress is 0.221 0.174 0.815 0.266 0.028 0.039 GPa, and the opposite strain's -0.252 -0.210 -0.936 -0.263 -0.032 -0.038. Half their difference is 0.236 0.192 0.876 0.264 0.030 0.038 GPa. From the first points, with the atoms clamped, it is 0.282 0.248 1.164 0.331 0.116 0.060 GPa. The atoms relaxed away from where the strain put them. Taking half the difference between the two signs, the root mean square and the largest shift of each element are, in mÅ: N 19.7 and 32.3; V 6.4 and 6.7; Se 11.4 and 14.8; Ba 14.8 and 25.1.

Strain 4. Less the offset, the relaxed stress is 0.006 0.051 0.039 0.049 0.238 0.277 GPa, and the opposite strain's -0.022 -0.065 -0.050 -0.028 -0.240 -0.272. Half their difference is 0.014 0.058 0.044 0.039 0.239 0.275 GPa. From the first points, with the atoms clamped, it is 0.013 0.089 0.172 0.060 0.397 0.335 GPa. The atoms relaxed away from where the strain put them. Taking half the difference between the two signs, the root mean square and the largest shift of each element are, in mÅ: N 11.7 and 16.5; V 8.7 and 9.3; Se 14.4 and 24.4; Ba 16.4 and 30.8.

### Checks

The energies give a second estimate of each strain's stiffness, ε·Cε/|ε|², which owes nothing to the stresses. It can be much noisier, since the number of plane waves changes in steps with the cell, and so is only a check against gross errors. The sag is the work done on a cell, by the trapezoid rule, less its rise in energy, as a mean over the two signs. It is near zero if the response is linear, and large if the atoms or electrons fell into another state.

| strain | stiffness from the stresses (GPa) | from the energies (GPa) | mean sag (meV/atom) | largest shift of an atom (mÅ) | largest stress that the fit misses (GPa) |
| --- | --- | --- | --- | --- | --- |
| 1 | 84.9 | 85.6 | -0.006 | 20.9 | 0.000 |
| 2 | 117.9 | 118.2 | -0.003 | 25.7 | 0.001 |
| 3 | 39.1 | 39.4 | -0.009 | 33.6 | 0.001 |
| 4 | 17.1 | 17.5 | -0.014 | 31.3 | 0.000 |

To test the k-mesh, strain 1's relaxed cells were calculated again on a 4×4×2 mesh, without relaxing further. Less the offset, the stress came out, in GPa, as:

```
strain 1          0.8138 0.1590 0.2520 0.0000 -0.0069 0.0000
strain 1 reversed -0.8763 -0.1264 -0.2256 0.0000 -0.0265 0.0000
```

Divided by the strain's smallest component, 1%, the change in half their difference moves a constant by at most 0.37 GPa.

To test the strain's size, strain 4 was repeated at half of it.

For ε₅ = 0.75%, ε₆ = 0.75%, the points were:

```
point 1
DAV:  26    -0.497476782694E+03   -0.41052E-06   -0.23330E-06  2024   0.142E-02
   1 F= -.49747678E+03 E0= -.49747678E+03  d E =-.119132E-15  mag=     2.0000
  in kB      -1.48819    -1.81607    -2.26027    -1.67563    -0.31638    -1.97787
  largest force 124.0 meV/Å
point 2
DAV:  11    -0.497478559549E+03   -0.28124E-06   -0.72118E-06  3080   0.153E-02
   1 F= -.49747856E+03 E0= -.49747856E+03  d E =-.712207E-15  mag=     2.0000
  in kB      -1.52419    -1.71161    -1.63369    -1.38971    -0.22315    -1.15112
  largest force 7.4 meV/Å
point 3
DAV:   7    -0.497478559319E+03    0.53422E-07   -0.92198E-07  1880   0.140E-02
   1 F= -.49747856E+03 E0= -.49747856E+03  d E =-.117894E-12  mag=     2.0000
  in kB      -1.48309    -1.68360    -1.65345    -1.40187    -0.23095    -1.21605
  largest force 3.8 meV/Å
point 4
DAV:   6    -0.497478570873E+03   -0.18526E-06   -0.13427E-06  1736   0.124E-02
   1 F= -.49747857E+03 E0= -.49747857E+03  d E =-.977691E-12  mag=     2.0000
  in kB      -1.49141    -1.69024    -1.66740    -1.39308    -0.22593    -1.21454
  largest force 6.2 meV/Å
point 5
DAV:  14    -0.497473534540E+03    0.16407E-07   -0.54906E-07  1856   0.101E-02
   1 F= -.49747353E+03 E0= -.49747353E+03  d E =-.188010E-11  mag=     2.0000
  in kB      -1.68144    -1.85032    -2.01968    -1.22236    -0.04549    -1.02280
  largest force 58.7 meV/Å
point 6
DAV:  14    -0.497478567811E+03   -0.38037E-07   -0.48313E-07  1832   0.104E-02
   1 F= -.49747857E+03 E0= -.49747857E+03  d E =-.274915E-53  mag=     2.0000
  in kB      -1.51380    -1.70463    -1.67783    -1.37598    -0.21304    -1.18130
  largest force 6.4 meV/Å
point 7
DAV:  14    -0.497478576451E+03   -0.11290E-07   -0.11783E-07  1464   0.512E-03
   1 F= -.49747858E+03 E0= -.49747858E+03  d E =-.117893E-52  mag=     2.0000
  in kB      -1.51277    -1.69687    -1.67274    -1.38103    -0.21883    -1.18687
  largest force 1.5 meV/Å
point 8
DAV:  14    -0.497478576508E+03   -0.11114E-08   -0.13342E-08  1440   0.165E-03
   1 F= -.49747858E+03 E0= -.49747858E+03  d E =-.452375E-52  mag=     2.0000
  in kB      -1.51323    -1.69733    -1.67310    -1.38105    -0.21903    -1.18718
  largest force 1.4 meV/Å
```

For ε₅ = −0.75%, ε₆ = −0.75%, the points were:

```
point 1
DAV:  26    -0.497476699030E+03   -0.95330E-06   -0.25911E-06  2048   0.140E-02
   1 F= -.49747670E+03 E0= -.49747670E+03  d E =-.494134E-13  mag=     2.0000
  in kB      -1.34061    -0.90811    -0.52425     1.67682     0.28549     1.99331
  largest force 129.0 meV/Å
point 2
DAV:  11    -0.497478508875E+03   -0.18478E-06   -0.75793E-06  3136   0.149E-02
   1 F= -.49747851E+03 E0= -.49747851E+03  d E =-.978843E-16  mag=     2.0000
  in kB      -1.36405    -1.09772    -1.25203     1.37555     0.17122     1.15644
  largest force 7.5 meV/Å
point 3
DAV:   7    -0.497478512124E+03   -0.15871E-06   -0.10355E-06  1920   0.149E-02
   1 F= -.49747851E+03 E0= -.49747851E+03  d E =-.817558E-14  mag=     2.0000
  in kB      -1.39760    -1.11831    -1.22785     1.38731     0.17923     1.22486
  largest force 5.8 meV/Å
point 4
DAV:   5    -0.497478520719E+03   -0.15307E-06   -0.88494E-06  3352   0.196E-02
   1 F= -.49747852E+03 E0= -.49747852E+03  d E =-.439537E-13  mag=     2.0000
  in kB      -1.38699    -1.10314    -1.21346     1.37820     0.17465     1.22445
  largest force 3.5 meV/Å
point 5
DAV:  14    -0.497478522658E+03   -0.19552E-07   -0.16572E-07  1440   0.574E-03
   1 F= -.49747852E+03 E0= -.49747852E+03  d E =-.840093E-12  mag=     2.0000
  in kB      -1.35851    -1.09793    -1.19294     1.36471     0.16137     1.20634
  largest force 7.2 meV/Å
point 6
DAV:  14    -0.497478525816E+03   -0.11885E-07   -0.15266E-07  1440   0.572E-03
   1 F= -.49747853E+03 E0= -.49747853E+03  d E =-.472101E-11  mag=     2.0000
  in kB      -1.36816    -1.10655    -1.21300     1.37263     0.16911     1.20870
  largest force 4.4 meV/Å
point 7
DAV:  14    -0.497478525857E+03   -0.11496E-07   -0.12410E-07  1440   0.455E-03
   1 F= -.49747853E+03 E0= -.49747853E+03  d E =-.108221E-53  mag=     2.0000
  in kB      -1.37691    -1.11895    -1.22140     1.37086     0.16973     1.20549
  largest force 3.1 meV/Å
point 8
DAV:  14    -0.497478528034E+03   -0.15234E-07   -0.11416E-07  1432   0.618E-03
   1 F= -.49747853E+03 E0= -.49747853E+03  d E =-.473860E-53  mag=     2.0000
  in kB      -1.37291    -1.11555    -1.22131     1.36949     0.16807     1.20218
  largest force 3.2 meV/Å
point 9
DAV:  14    -0.497478527616E+03   -0.82000E-08   -0.61179E-08  1440   0.373E-03
   1 F= -.49747853E+03 E0= -.49747853E+03  d E =-.108011E-52  mag=     2.0000
  in kB      -1.36283    -1.10890    -1.21730     1.36969     0.16808     1.20302
  largest force 2.7 meV/Å
point 10
DAV:  14    -0.497478527627E+03   -0.12078E-08   -0.97662E-09  1440   0.159E-03
   1 F= -.49747853E+03 E0= -.49747853E+03  d E =-.193758E-52  mag=     2.0000
  in kB      -1.36737    -1.11332    -1.22194     1.36960     0.16804     1.20297
  largest force 2.0 meV/Å
```

Less the offset, the relaxed stress is 0.000 0.018 0.016 0.022 0.119 0.138 GPa, and the opposite strain's -0.015 -0.040 -0.029 -0.017 -0.120 -0.137. Half their difference is 0.007 0.029 0.023 0.019 0.120 0.138 GPa. Doubled, that is 0.015 0.058 0.045 0.039 0.239 0.275 GPa, against the whole strain's 0.014 0.058 0.044 0.039 0.239 0.275. The difference has a part of 0.0007 GPa that is common to the three normal stresses, and at most 0.0004 GPa besides. The first is read as noise in the pressure, which any strain would have, and over a normal strain of 1% it is 0.07 GPa in a constant. The second holds noise as well as any curvature, and over the whole strain's smallest component, 1.5%, it is 0.03 GPa.

### The tensor

A least-squares fit of a tensor with the crystal's symmetry to all these stresses has 7 to spare. It leaves at most 0.11 GPa unexplained in a constant, and a standard deviation of 0.07 GPa. With the atoms relaxed it is, in GPa:

```
    84.9     14.2     23.7      0.0      1.0      0.0
    14.2    117.9     19.1      0.0      3.8      0.0
    23.7     19.1     87.6      0.0      3.0      0.0
     0.0      0.0      0.0     17.6      0.0      2.6
     1.0      3.8      3.0      0.0     15.9      0.0
     0.0      0.0      0.0      2.6      0.0     18.3
```

With the atoms clamped it is:

```
    98.0     20.5     28.1      0.0      0.9      0.0
    20.5    138.2     24.8      0.0      6.0      0.0
    28.1     24.8    116.4      0.0     11.5      0.0
     0.0      0.0      0.0     22.1      0.0      4.0
     0.9      6.0     11.5      0.0     26.5      0.0
     0.0      0.0      0.0      4.0      0.0     22.3
```

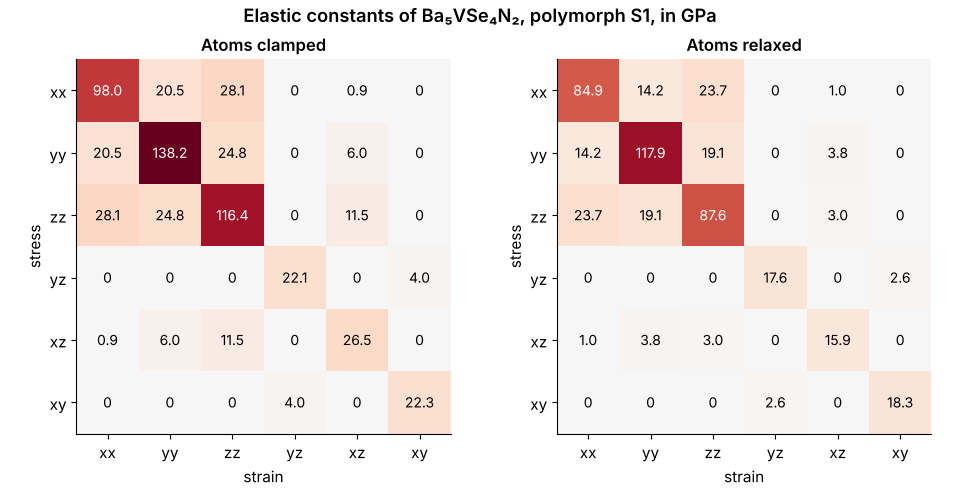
The elastic constants of polymorph S1 in GPa, with the atoms carried along by the strain (left) and after they relax (right). The atoms' own relaxation lowers the six diagonal constants by 13 to 40%.

The error bar of a constant is taken as the root of the summed squares of the fit's scatter, the change with the mesh and the change with the size of the strain, which is √(0.07² + 0.37² + 0.03²) = 0.38 GPa. A constant with an index of 1, 2 or 3 also has the noise in the pressure, which makes √(0.38² + 0.07²) = 0.38 GPa. It covers those alone, as far as the runs here test them. It leaves out the cutoff, the Fourier grids, the limit on forces, the stress left in the unstrained cell, the functional's error and the effect of temperature.

A crystal is mechanically stable if every strain costs energy, which needs all six eigenvalues to be positive in Kelvin's form, where each shear's row and column is multiplied by √2. They are 30.7, 31.3, 41.1, 62.4, 90.1 and 138.3 GPa. It is mechanically stable, since the tensor's least eigenvalue is 30.7 GPa, for a strain in the proportions ε₄ = 1, ε₆ = −0.87. This tests uniform strains only. The atoms relax within each strained cell's own size and symmetry, so an unstable vibration need not show.

### A polycrystal's moduli

The compliance is the tensor's inverse. In 1/TPa it is:

```
   12.86    -1.02    -3.25     0.00     0.09     0.00
   -1.02     8.92    -1.61     0.00    -1.79     0.00
   -3.25    -1.61    12.71     0.00    -1.79     0.00
    0.00     0.00     0.00    57.98     0.00    -8.14
    0.09    -1.79    -1.79     0.00    63.51     0.00
    0.00     0.00     0.00    -8.14     0.00    55.75
```

Voigt's bound gives every grain the same strain. With A = C₁₁ + C₂₂ + C₃₃ = 290.3, B = C₁₂ + C₁₃ + C₂₃ = 56.9 and D = C₄₄ + C₅₅ + C₆₆ = 51.9 GPa, the bulk modulus is (A + 2B)/9 = 44.9 GPa and the shear modulus (A − B + 3D)/15 = 25.9 GPa. Reuss's bound gives every grain the same stress. The same sums of the compliance are A′ = 34.49, B′ = -5.88 and D′ = 177.24 per TPa, so the bulk modulus is 1/(A′ + 2B′) = 44.0 GPa and the shear modulus 15/(4A′ − 4B′ + 3D′) = 21.6 GPa.

Hill's means of the two bounds are K = 44.5 GPa and G = 23.8 GPa. Young's modulus is then 9KG/(3K + G) = 60.6 GPa, and Poisson's ratio (3K − 2G)/(6K + 2G) = 0.273. The universal index of anisotropy comes from the ratios of the bounds, as 5 × 25.933/21.638 + 44.909/44.005 − 6 = 1.01, where an isotropic solid has 0.

Pugh's ratio K/G is 1.87. The larger it is, the more easily the crystal shears for its resistance to compression.

### How it depends on direction

Written with four indices, C_ijkl is the entry of Voigt's matrix, and S_ijkl is that of the compliance above, halved for each of its two pairs of indices that is a shear. Along a unit vector n, Young's modulus is 1/(S_ijkl n_i n_j n_k n_l), and the linear compressibility, by which a pressure shortens that direction, is S_ijkk n_i n_j. The shear modulus and Poisson's ratio also depend on a second direction at right angles, so the table has their ranges. The squares of the three sound speeds are the eigenvalues of C_ijkl n_j n_l over the density. The directions are those of the conventional cell.

| direction | Young's modulus (GPa) | linear compressibility (1/TPa) | shear modulus (GPa) | Poisson's ratio | sound speeds (km/s) |
| --- | --- | --- | --- | --- | --- |
| [1 0 0] | 77.8 | 8.58 | 15.7 to 17.9 | 0.08 to 0.25 | 1.78, 1.91, 4.11 |
| [0 1 0] | 112.1 | 6.29 | 15.4 to 20.6 | 0.04 to 0.25 | 1.75, 2.02, 4.84 |
| [0 0 1] | 77.0 | 8.03 | 15.9 to 17.0 | 0.12 to 0.26 | 1.78, 1.86, 4.16 |
| [1 1 0] | 52.8 | 7.48 | 16.4 to 42.0 | 0.12 to 0.49 | 1.81, 2.89, 3.92 |
| [1 0 1] | 67.8 | 6.84 | 18.8 to 19.0 | 0.14 to 0.39 | 1.96, 2.01, 4.12 |
| [1 0 −1] | 54.7 | 9.29 | 15.7 to 22.8 | 0.05 to 0.45 | 1.77, 2.18, 3.89 |
| [0 1 1] | 61.4 | 7.81 | 16.2 to 23.0 | 0.18 to 0.34 | 1.79, 2.34, 4.01 |
| [1 1 1] | 60.1 | 6.78 | 17.5 to 25.3 | 0.17 to 0.42 | 1.96, 2.37, 4.01 |
| [1 1 −1] | 48.4 | 8.96 | 19.5 to 23.0 | 0.20 to 0.37 | 2.16, 2.22, 3.78 |

Over all directions, given as Cartesian unit vectors, Young's modulus runs from 40.3 GPa along (-0.57, -0.56, 0.60) to 112.1 GPa along (0.00, 1.00, 0.00), and the linear compressibility runs from 6.29 per TPa along (0.00, 1.00, 0.00) to 10.00 per TPa along (0.78, 0.00, -0.63). The shear modulus runs from 15.4 to 42.1 GPa, and Poisson's ratio from 0.02 to 0.56.

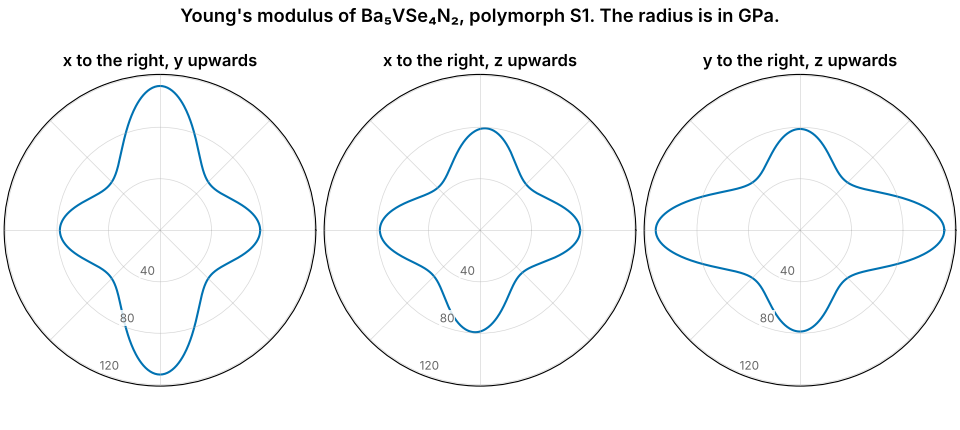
Young's modulus of polymorph S1 along each direction in the three Cartesian planes. An isotropic solid would give three equal circles. Over all directions, in these planes or not, it runs from 40.3 to 112.1 GPa.

### Sound and the Debye temperature

With the standard atomic masses, the cell's 2162.95 u in 713.07 Å³ make a density ρ of 5.037 g/cm³. In a polycrystal the longitudinal speed is √((K + 4G/3)/ρ) = 3.889 km/s and the transverse √(G/ρ) = 2.173 km/s. With these as v_l and v_t, Debye's mean speed is v = [(2/v_t³ + 1/v_l³)/3]^(−1/3) = 2.419 km/s. Averaging the single crystal's own 1/v³ over directions gives 2.368 km/s instead. With 24 atoms in the cell, Debye's wave number is k_D = (6π² N/V)^(1/3) = 1.2585 per Å, and the Debye temperature is ħ k_D v/k_B = 233 K. It governs the lattice's heat capacity at low temperatures, and ignores the optical branches.

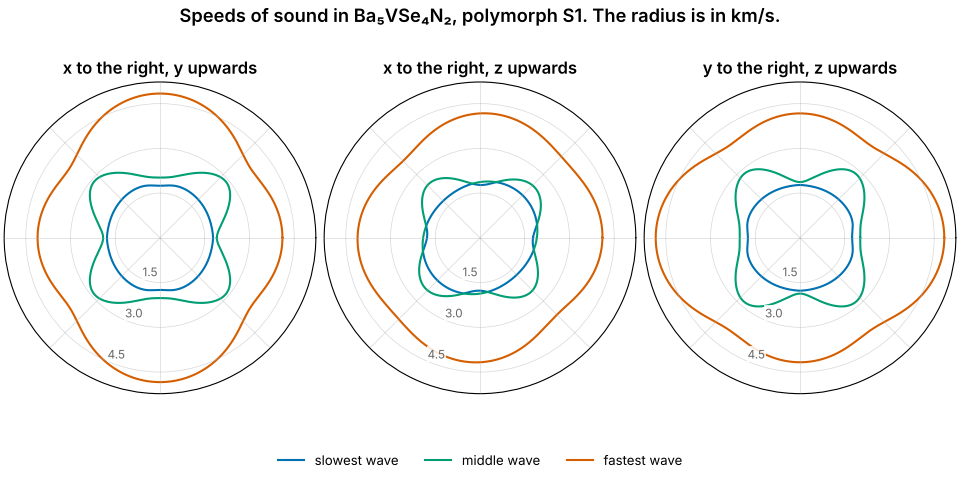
The phase speeds of the three sound waves of polymorph S1 along each direction in the three Cartesian planes. In these planes the slowest falls to 1.75 km/s, and the fastest reaches 4.84 km/s.

For error bars, the working above was repeated on 1,000 tensors. In each, every independent constant was shifted by a Gaussian draw with a standard deviation of 0.38 GPa. The noise in the pressure, 0.07 GPa, was drawn once for all the constants whose indices are both at most 3, and separately for each that has one such index. Half the range that holds the middle 68% of the results gives K = 44.5 ± 0.2 GPa, G = 23.8 ± 0.2 GPa, a Young's modulus of 60.6 ± 0.4 GPa, a Poisson's ratio of 0.273 ± 0.002, a longitudinal speed of 3.89 ± 0.01 km/s, a transverse speed of 2.17 ± 0.01 km/s and a Debye temperature of 233 ± 1 K. These leave out the uncertainty of Hill's mean itself, which the bounds put within ±0.5 GPa for K and ±2.1 GPa for G.

### Films

A film that is held to a substrate has an equal strain e in its plane and no stress on its faces. Its energy per volume is M e², where M is the plane's biaxial modulus, and its strain along the normal is proportional to e. The tensor gives these for the low-index planes:

| plane | biaxial modulus (GPa) | normal strain over e | energy at a misfit of 2% (meV/atom) |
| --- | --- | --- | --- |
| (1 0 0) | 109.8 | -0.46 | 8.1 |
| (0 1 0) | 105.2 | -0.28 | 7.8 |
| (0 0 1) | 104.8 | -0.48 | 7.8 |
| (1 1 0) | 78.9 | -0.79 | 5.9 |
| (1 0 1) | 88.9 | -0.70 | 6.6 |
| (1 0 −1) | 109.6 | -0.57 | 8.1 |
| (0 1 1) | 88.8 | -0.56 | 6.6 |
| (1 1 1) | 74.1 | -0.83 | 5.5 |
| (1 1 −1) | 73.8 | -0.92 | 5.5 |

### How far to trust it

These are the constants of a perfect crystal at 0 K without vibrations. Warming usually softens a crystal, and pores soften a polycrystal much more. No error bar here covers the functional's own error. The cell has no centre of inversion, so a strain may polarise it. These constants are at zero electric field, and the sound speeds leave out the stiffening that such a polarisation would bring.

## Compression and biaxial strain of Ba5VSe4N2, polymorph S1

The elastic constants hold for small strains. These calculations go further, to see how the crystal stiffens under pressure, which of its bonds give way, and what it would cost to hold it to a substrate. They also follow its gap.

### The set-up

The settings and the unstrained structure are those of the elastic constants: VASP with plane waves up to 600 eV and r²SCAN+rVV10 with a Hubbard U of 1.8 eV on V's d shell (fitted to HSE06's moment), in a cell of 24 atoms with a 3×3×1 k-mesh. There is no spin–orbit coupling. The spins are in the lowest collinear order that was found for this structure. Normal stresses first have the finite basis's offset taken off, which the strained cells put at 0.151 GPa, with tension positive, times the unstrained volume over the cell's own. The unstrained cell keeps a stress of -0.007 -0.013 -0.009 0.000 -0.001 0.000 GPa, with tension positive and in the order xx, yy, zz, yz, xz, xy. All pressures, stresses and energies here are counted from the unstrained cell's. A gap is the least over the k-mesh and the two k-points at which an earlier k-mesh had its band edges, so an edge that moved elsewhere, or to another k-point that was equivalent before the strain, would be missed. That earlier run had no U, so the true gap may be smaller even at rest. The k-points are in the calculated cell's reciprocal vectors. A relaxation starts from a guess in the open learned potential PET-OMat, as far as that stays near the start, and DFT takes it to forces under 10 meV/Å, or 20 after eight points. One that doesn't get there may end by repeating its best geometry. For each point the listings have VASP's last cycle, its energy in eV and its stress, and then the largest force. The stress is in kbar, in the order xx, yy, zz, xy, yz, zx, and is positive in compression, so a tenth of the mean of the first three is a pressure in GPa. The unstrained cell's last point was:

```
DAV:  14    -0.497483063967E+03   -0.88949E-09   -0.12028E-08  1152   0.162E-03
   1 F= -.49748306E+03 E0= -.49748306E+03  d E =-.654726E-51  mag=     2.0000
  in kB      -1.43937    -1.38873    -1.42662     0.00000     0.00000     0.00682
```

The levels, in eV, are:

```
on the mesh  k = 0.3333 0.0000 0.0000  spin 1  highest filled 4.4878  lowest empty 5.5380
on the mesh  k = 0.0000 0.0000 0.0000  spin 1  highest filled 4.3653  lowest empty 5.2298
at an edge   k = -0.5000 0.5000 0.0000  spin 1  highest filled 4.4537  lowest empty 6.3332
at an edge   k = 0.0000 0.0000 0.0000  spin 1  highest filled 4.3655  lowest empty 5.2298
at an edge   k = -0.5000 0.5000 0.0000  spin 2  highest filled 2.8351  lowest empty 6.4842
at an edge   k = 0.0000 0.0000 0.0000  spin 2  highest filled 2.9946  lowest empty 5.2887
```

The gap is 5.2298 − 4.4878 = 0.7420 eV.

### Under pressure

At each pressure the cell and the atoms relax to the least enthalpy, E + PV. The cell keeps its atoms and whatever symmetry it has, so a transition that needs a larger or less symmetric one would not show. Space groups are those found within 0.01 Å.

At a target of -0.50 GPa the points were:

```
point 1
DAV:  27    -0.497470215346E+03   -0.56963E-06   -0.16300E-06  1560   0.153E-02
   1 F= -.49747022E+03 E0= -.49747022E+03  d E =-.145648E-55  mag=     2.0000
  in kB      -6.34451    -6.35567    -6.43055     0.00000     0.00000    -0.01282
  largest force 14.6 meV/Å
point 2
DAV:   8    -0.497470157293E+03   -0.16790E-06   -0.21372E-06  1624   0.119E-02
   1 F= -.49747016E+03 E0= -.49747016E+03  d E =-.297937E-13  mag=     2.0000
  in kB      -6.40141    -6.35635    -6.37356     0.00000     0.00000     0.00756
  largest force 6.6 meV/Å
```

The last point's cell, positions and forces are:

```
  volume of cell :      721.37
      direct lattice vectors                 reciprocal lattice vectors
     0.000000000 -6.453128443  0.000000000    -0.000000000 -0.154963598  0.000000000
    -6.683418443  0.000000000 -0.000685071    -0.149623209 -0.000000000 -0.008009626
     0.895370427 -0.000000000-16.725898900     0.000006128  0.000000000 -0.059787191

 POSITION                                       TOTAL-FORCE (eV/Angst)
 -----------------------------------------------------------------------------------
     -4.21396     -3.50505    -14.68303         0.000698      0.000264      0.000916
     -0.08530     -4.88815     -0.05507        -0.000214     -0.000615      0.000854
     -5.70275     -1.66158    -16.67152         0.000214     -0.000615     -0.000854
     -1.57409     -0.27848     -2.04355        -0.000698      0.000264     -0.000916
     -4.89175     -3.28736    -16.27279        -0.004337      0.003066      0.004002
     -0.89630     -0.06079     -0.45379         0.004337      0.003066     -0.004002
     -4.61820     -0.16883     -4.87035        -0.000052     -0.000455      0.000632
     -4.17285     -3.42536     -1.60541         0.000105     -0.000205     -0.003097
     -1.61519     -0.19880    -15.12118        -0.000105     -0.000205      0.003097
     -1.16985     -3.39539    -11.85623         0.000052     -0.000455     -0.000632
     -1.26010     -0.15280     -8.32423         0.000368     -0.000210      0.000163
     -1.15841     -3.36768     -5.25013        -0.000331     -0.000189      0.000470
     -4.52795     -3.37936     -8.40236        -0.000368     -0.000210     -0.000163
     -4.62964     -0.14112    -11.47646         0.000331     -0.000189     -0.000470
     -1.28982     -0.16501    -11.60579         0.000386     -0.000423      0.000189
     -1.19392     -3.38031     -8.48151         0.000059     -0.000264      0.000257
     -4.59413     -0.15375     -8.24508        -0.000059     -0.000264     -0.000257
     -4.49823     -3.39158     -5.12079        -0.000386     -0.000423     -0.000189
     -4.29004     -0.19584     -1.57977         0.002116     -0.002224     -0.002403
     -1.49801     -3.42241    -15.14681        -0.002116     -0.002224      0.002403
     -1.26017     -0.12802     -4.81266        -0.000209     -0.000535      0.001101
     -1.02227     -3.18891     -2.08838         0.000244      0.001790     -0.001065
     -4.76577     -6.41548    -14.63820        -0.000244      0.001790      0.001065
     -4.52788     -3.35458    -11.91392         0.000209     -0.000535     -0.001101
 -----------------------------------------------------------------------------------
    total drift:                               -0.000000      0.001851     -0.000000
```

The levels, in eV, are:

```
on the mesh  k = 0.3333 0.0000 0.0000  spin 1  highest filled 4.4090  lowest empty 5.4670
on the mesh  k = 0.0000 0.0000 0.0000  spin 1  highest filled 4.2913  lowest empty 5.1604
at an edge   k = -0.5000 0.5000 0.0000  spin 1  highest filled 4.3661  lowest empty 6.2509
at an edge   k = 0.0000 0.0000 0.0000  spin 1  highest filled 4.2914  lowest empty 5.1605
at an edge   k = -0.5000 0.5000 0.0000  spin 2  highest filled 2.7637  lowest empty 6.4034
at an edge   k = 0.0000 0.0000 0.0000  spin 2  highest filled 2.9151  lowest empty 5.2221
```

The gap is 5.1604 − 4.4090 = 0.7514 eV.

At a target of 0.50 GPa the points were:

```
point 1
DAV:  27    -0.497470545874E+03   -0.59734E-06   -0.26968E-06  1608   0.148E-02
   1 F= -.49747055E+03 E0= -.49747055E+03  d E =-.100358E-15  mag=     2.0000
  in kB       3.50156     3.54547     3.64309     0.00000     0.00000     0.02573
  largest force 13.8 meV/Å
point 2
DAV:   7    -0.497470651640E+03   -0.75481E-06   -0.37545E-06  1928   0.151E-02
   1 F= -.49747065E+03 E0= -.49747065E+03  d E =-.113790E-14  mag=     2.0000
  in kB       3.52510     3.58925     3.51842     0.00000     0.00000     0.00603
  largest force 4.2 meV/Å
```

The last point's cell, positions and forces are:

```
  volume of cell :      705.23
      direct lattice vectors                 reciprocal lattice vectors
    -0.000000000 -6.412782312  0.000000000     0.000000000 -0.155938554  0.000000000
    -6.626371815 -0.000000000 -0.012063135    -0.150897924  0.000000000 -0.007813253
     0.859239970  0.000000000-16.594564260     0.000109693 -0.000000000 -0.060255017

 POSITION                                       TOTAL-FORCE (eV/Angst)
 -----------------------------------------------------------------------------------
     -4.19675     -3.47990    -14.56569        -0.001995      0.000658     -0.001728
     -0.08284     -4.85678     -0.05427        -0.001216      0.000917     -0.000650
     -5.68429     -1.65039    -16.55236         0.001216      0.000917      0.000650
     -1.57038     -0.27351     -2.04093         0.001995      0.000658      0.001728
     -4.86386     -3.26690    -16.15736         0.000744     -0.000500     -0.004049
     -0.90327     -0.06051     -0.44927        -0.000744     -0.000500      0.004049
     -4.60101     -0.16902     -4.82749         0.000022      0.000093      0.000375
     -4.13073     -3.40354     -1.62028        -0.000566      0.000306      0.002477
     -1.63640     -0.19715    -14.98635         0.000566      0.000306     -0.002477
     -1.16612     -3.37541    -11.77914        -0.000022      0.000093     -0.000375
     -1.27044     -0.15257     -8.25251        -0.000216     -0.000144      0.000157
     -1.15460     -3.34659     -5.23488         0.000027     -0.000007      0.000256
     -4.49669     -3.35897     -8.35411         0.000216     -0.000144     -0.000157
     -4.61253     -0.14020    -11.37175        -0.000027     -0.000007     -0.000256
     -1.30270     -0.16485    -11.51741         0.000083     -0.000140      0.000369
     -1.19207     -3.35995     -8.43698         0.000298     -0.000298      0.000099
     -4.57507     -0.15356     -8.16965        -0.000298     -0.000298     -0.000099
     -4.46443     -3.37124     -5.08922        -0.000083     -0.000140     -0.000369
     -4.27877     -0.19247     -1.56580        -0.001265      0.000474     -0.001245
     -1.48837     -3.39886    -15.04083         0.001265      0.000474      0.001245
     -1.26743     -0.12675     -4.79008         0.000158     -0.000092      0.000305
     -1.00225     -3.17235     -2.09319         0.000120     -0.001265     -0.001149
     -4.76488     -6.37874    -14.51344        -0.000120     -0.001265      0.001149
     -4.49971     -3.33314    -11.81655        -0.000158     -0.000092     -0.000305
 -----------------------------------------------------------------------------------
    total drift:                               -0.000000      0.004870      0.000001
```

The levels, in eV, are:

```
on the mesh  k = 0.3333 0.0000 0.0000  spin 1  highest filled 4.5643  lowest empty 5.6064
on the mesh  k = 0.0000 0.0000 0.0000  spin 1  highest filled 4.4370  lowest empty 5.2972
at an edge   k = -0.5000 0.5000 0.0000  spin 1  highest filled 4.5382  lowest empty 6.4107
at an edge   k = 0.0000 0.0000 0.0000  spin 1  highest filled 4.4364  lowest empty 5.2972
at an edge   k = -0.5000 0.5000 0.0000  spin 2  highest filled 2.9028  lowest empty 6.5609
at an edge   k = 0.0000 0.0000 0.0000  spin 2  highest filled 3.0742  lowest empty 5.3542
```

The gap is 5.2972 − 4.5643 = 0.7329 eV.

At a target of 1.00 GPa the points were:

```
point 1
DAV:  27    -0.497436213174E+03   -0.70709E-06   -0.16442E-06  1584   0.131E-02
   1 F= -.49743621E+03 E0= -.49743621E+03  d E =-.634122E-21  mag=     2.0000
  in kB       8.39652     8.45408     8.66833     0.00000     0.00000     0.06385
  largest force 27.0 meV/Å
point 2
DAV:   9    -0.497435927002E+03   -0.61662E-06   -0.56515E-06  2032   0.161E-02
   1 F= -.49743593E+03 E0= -.49743593E+03  d E =-.226737E-14  mag=     2.0000
  in kB       8.51158     8.56824     8.45698     0.00000     0.00000     0.00298
  largest force 6.7 meV/Å
```

The last point's cell, positions and forces are:

```
  volume of cell :      697.81
      direct lattice vectors                 reciprocal lattice vectors
     0.000000000 -6.393114842  0.000000000    -0.000000000 -0.156418276  0.000000000
    -6.600275810  0.000000000 -0.017972075    -0.151487841 -0.000000000 -0.007704636
     0.840959481 -0.000000000-16.534867775     0.000164655  0.000000000 -0.060469884

 POSITION                                       TOTAL-FORCE (eV/Angst)
 -----------------------------------------------------------------------------------
     -4.19058     -3.46812    -14.51313        -0.002599     -0.000794     -0.005906
     -0.08088     -4.84249     -0.05415        -0.000761     -0.000736     -0.001788
     -5.67844     -1.64593    -16.49869         0.000761     -0.000736      0.001788
     -1.56874     -0.27156     -2.03971         0.002599     -0.000794      0.005906
     -4.85246     -3.25763    -16.10574         0.005508     -0.001257     -0.003584
     -0.90686     -0.06107     -0.44710        -0.005508     -0.001257      0.003584
     -4.59406     -0.16876     -4.80687         0.000153     -0.000117      0.000314
     -4.11009     -3.39237     -1.62685        -0.000379     -0.000289      0.005436
     -1.64922     -0.19581    -14.92599         0.000379     -0.000289     -0.005436
     -1.16526     -3.36532    -11.74597        -0.000153     -0.000117     -0.000314
     -1.27699     -0.15226     -8.22050        -0.000364     -0.000286     -0.000263
     -1.15231     -3.33611     -5.22869        -0.000260     -0.000035      0.000459
     -4.48233     -3.34882     -8.33234         0.000364     -0.000286      0.000263
     -4.60700     -0.13955    -11.32415         0.000260     -0.000035     -0.000459
     -1.31081     -0.16444    -11.47722        -0.000429      0.000375      0.003167
     -1.19130     -3.34984     -8.41782        -0.001482     -0.000427      0.000655
     -4.56801     -0.15328     -8.13502         0.001482     -0.000427     -0.000655
     -4.44851     -3.36100     -5.07562         0.000429      0.000375     -0.003167
     -4.27323     -0.19028     -1.55890        -0.001682      0.005709      0.000314
     -1.48609     -3.38683    -14.99394         0.001682      0.005709     -0.000314
     -1.27155     -0.12601     -4.77898        -0.000178      0.000360     -0.001815
     -0.99199     -3.16458     -2.09573        -0.004440     -0.002502      0.000678
     -4.76732     -6.36113    -14.45711         0.004440     -0.002502     -0.000678
     -4.48777     -3.32257    -11.77386         0.000178      0.000360      0.001815
 -----------------------------------------------------------------------------------
    total drift:                               -0.000000      0.005558      0.000001
```

The levels, in eV, are:

```
on the mesh  k = 0.3333 0.0000 0.0000  spin 1  highest filled 4.6384  lowest empty 5.6725
on the mesh  k = 0.0000 0.0000 0.0000  spin 1  highest filled 4.5130  lowest empty 5.3627
at an edge   k = -0.5000 0.5000 0.0000  spin 1  highest filled 4.6216  lowest empty 6.4864
at an edge   k = 0.0000 0.0000 0.0000  spin 1  highest filled 4.5130  lowest empty 5.3627
at an edge   k = -0.5000 0.5000 0.0000  spin 2  highest filled 2.9691  lowest empty 6.6354
at an edge   k = 0.0000 0.0000 0.0000  spin 2  highest filled 3.1531  lowest empty 5.4180
```

The gap is 5.3627 − 4.6384 = 0.7243 eV.

At a target of 2.00 GPa the points were:

```
point 1
DAV:  26    -0.497307679093E+03   -0.74052E-06   -0.67208E-06  2176   0.169E-02
   1 F= -.49730768E+03 E0= -.49730768E+03  d E =-.256084E-19  mag=     2.0001
  in kB      18.25816    18.30737    18.81678     0.00000     0.00000     0.12339
  largest force 51.3 meV/Å
point 2
DAV:  10    -0.497307166228E+03    0.19257E-06   -0.25512E-06  1600   0.136E-02
   1 F= -.49730717E+03 E0= -.49730717E+03  d E =-.176710E-16  mag=     2.0000
  in kB      18.47519    18.51709    18.36101     0.00000     0.00000     0.02294
  largest force 11.1 meV/Å
point 3
DAV:   6    -0.497305841542E+03   -0.10537E-05   -0.39034E-06  1824   0.176E-02
   1 F= -.49730584E+03 E0= -.49730584E+03  d E =-.667367E-14  mag=     2.0000
  in kB      18.48754    18.52504    18.47812     0.00000     0.00000     0.02196
  largest force 5.4 meV/Å
```

The last point's cell, positions and forces are:

```
  volume of cell :      683.91
      direct lattice vectors                 reciprocal lattice vectors
     0.000000000 -6.354309915  0.000000000    -0.000000000 -0.157373501  0.000000000
    -6.551783633  0.000000000 -0.030045355    -0.152595925 -0.000000000 -0.007472641
     0.804273814 -0.000000000-16.423765809     0.000279156  0.000000000 -0.060873705

 POSITION                                       TOTAL-FORCE (eV/Angst)
 -----------------------------------------------------------------------------------
     -4.18207     -3.44539    -14.41687         0.000146     -0.001153     -0.002126
     -0.07634     -4.81530     -0.05471         0.000132     -0.000939     -0.000578
     -5.67117     -1.63814    -16.39910        -0.000132     -0.000939      0.000578
     -1.56544     -0.26824     -2.03694        -0.000146     -0.001153      0.002126
     -4.83255     -3.24003    -16.01148        -0.001912      0.003814      0.003256
     -0.91496     -0.06288     -0.44233         0.001912      0.003814     -0.003256
     -4.58485     -0.16806     -4.76660         0.000659     -0.000127      0.000673
     -4.06812     -3.36883     -1.63688         0.000032     -0.000917      0.000861
     -1.67939     -0.19168    -14.81693        -0.000032     -0.000917     -0.000861
     -1.16266     -3.34522    -11.68721        -0.000659     -0.000127     -0.000673
     -1.29206     -0.15185     -8.16184        -0.000095      0.000401     -0.000045
     -1.14816     -3.31545     -5.21877         0.000433      0.000199      0.000608
     -4.45545     -3.32901     -8.29197         0.000095      0.000401      0.000045
     -4.59935     -0.13829    -11.23504        -0.000433      0.000199     -0.000608
     -1.32839     -0.16343    -11.40225         0.000240     -0.000326     -0.000402
     -1.18988     -3.33010     -8.38367         0.000375      0.000483      0.000357
     -4.55763     -0.15294     -8.07014        -0.000375      0.000483     -0.000357
     -4.41912     -3.34059     -5.05157        -0.000240     -0.000326      0.000402
     -4.26430     -0.18427     -1.54513        -0.001131     -0.001016      0.001645
     -1.48321     -3.36143    -14.90868         0.001131     -0.001016     -0.001645
     -1.28258     -0.12479     -4.75791         0.000444     -0.000045      0.000103
     -0.97056     -3.14991     -2.10193        -0.000186     -0.000373      0.001193
     -4.77695     -6.32707    -14.35188         0.000186     -0.000373     -0.001193
     -4.46493     -3.30194    -11.69590        -0.000444     -0.000045     -0.000103
 -----------------------------------------------------------------------------------
    total drift:                                0.000000     -0.001106      0.000002
```

The levels, in eV, are:

```
on the mesh  k = 0.3333 0.0000 0.0000  spin 1  highest filled 4.7883  lowest empty 5.8004
on the mesh  k = 0.0000 0.0000 0.0000  spin 1  highest filled 4.6697  lowest empty 5.4913
at an edge   k = -0.5000 0.5000 0.0000  spin 1  highest filled 4.7899  lowest empty 6.6362
at an edge   k = 0.0000 0.0000 0.0000  spin 1  highest filled 4.6701  lowest empty 5.4913
at an edge   k = -0.5000 0.5000 0.0000  spin 2  highest filled 3.1006  lowest empty 6.7816
at an edge   k = 0.0000 0.0000 0.0000  spin 2  highest filled 3.3094  lowest empty 5.5422
```

The gap is 5.4913 − 4.7899 = 0.7014 eV.

At a target of 3.00 GPa the points were:

```
point 1
DAV:  26    -0.497113483868E+03   -0.81602E-06   -0.22172E-06  1608   0.145E-02
   1 F= -.49711348E+03 E0= -.49711348E+03  d E =-.475734E-26  mag=     2.0000
  in kB      28.05040    28.14870    28.82787     0.00000     0.00000     0.22819
  largest force 72.7 meV/Å
point 2
DAV:  10    -0.497111040656E+03    0.68542E-06   -0.64749E-06  2256   0.183E-02
   1 F= -.49711104E+03 E0= -.49711104E+03  d E =-.170959E-23  mag=     2.0000
  in kB      28.42762    28.47441    28.28182     0.00000     0.00000     0.02719
  largest force 14.1 meV/Å
point 3
DAV:   9    -0.497108018304E+03   -0.87564E-06   -0.11273E-06  1472   0.163E-02
   1 F= -.49710802E+03 E0= -.49710802E+03  d E =-.397510E-19  mag=     2.0000
  in kB      28.44307    28.52150    28.45662     0.00000     0.00000     0.03065
  largest force 8.2 meV/Å
```

The last point's cell, positions and forces are:

```
  volume of cell :      671.24
      direct lattice vectors                 reciprocal lattice vectors
     0.000000000 -6.316886758  0.000000000    -0.000000000 -0.158305830  0.000000000
    -6.507693607  0.000000000 -0.044034091    -0.153615661 -0.000000000 -0.007184164
     0.763393871 -0.000000000-16.323299021     0.000414397  0.000000000 -0.061242746

 POSITION                                       TOTAL-FORCE (eV/Angst)
 -----------------------------------------------------------------------------------
     -4.18275     -3.42460    -14.33179         0.000193     -0.001107      0.000103
     -0.07118     -4.79000     -0.05549        -0.000457     -0.001376     -0.000687
     -5.67312     -1.63156    -16.31184         0.000457     -0.001376      0.000687
     -1.56155     -0.26615     -2.03554        -0.000193     -0.001107     -0.000103
     -4.82225     -3.22374    -15.92834        -0.002440      0.005876      0.005129
     -0.92205     -0.06530     -0.43899         0.002440      0.005876     -0.005129
     -4.58055     -0.16722     -4.72951         0.000167     -0.000378      0.000873
     -4.02629     -3.34617     -1.64688         0.000229     -0.000598      0.000219
     -1.71801     -0.18773    -14.72045        -0.000229     -0.000598     -0.000219
     -1.16375     -3.32566    -11.63782        -0.000167     -0.000378     -0.000873
     -1.31206     -0.15058     -8.11030         0.000114     -0.000311      0.000021
     -1.14378     -3.29506     -5.21285        -0.000025     -0.000014      0.000646
     -4.43224     -3.30902     -8.25704        -0.000114     -0.000311     -0.000021
     -4.60052     -0.13662    -11.15448         0.000025     -0.000014     -0.000646
     -1.35210     -0.16225    -11.33525         0.000181     -0.000922     -0.001678
     -1.19023     -3.31013     -8.35573         0.000496     -0.000391      0.000269
     -4.55407     -0.15169     -8.01160        -0.000496     -0.000391     -0.000269
     -4.39220     -3.32070     -5.03208        -0.000181     -0.000922      0.001678
     -4.25352     -0.17896     -1.53270        -0.000067     -0.001410      0.001774
     -1.49078     -3.33740    -14.83463         0.000067     -0.001410     -0.001774
     -1.29649     -0.12326     -4.73912        -0.000048     -0.000584      0.000832
     -0.94643     -3.13551     -2.10969        -0.000296      0.001216      0.002150
     -4.79787     -6.29395    -14.25765         0.000296      0.001216     -0.002150
     -4.44781     -3.28171    -11.62822         0.000048     -0.000584     -0.000832
 -----------------------------------------------------------------------------------
    total drift:                               -0.000000      0.004742      0.000001
```

The levels, in eV, are:

```
on the mesh  k = 0.3333 0.3333 0.0000  spin 1  highest filled 4.9371  lowest empty 6.4345
on the mesh  k = 0.0000 0.0000 0.0000  spin 1  highest filled 4.8182  lowest empty 5.6144
at an edge   k = -0.5000 0.5000 0.0000  spin 1  highest filled 4.9497  lowest empty 6.7754
at an edge   k = 0.0000 0.0000 0.0000  spin 1  highest filled 4.8180  lowest empty 5.6144
at an edge   k = -0.5000 0.5000 0.0000  spin 2  highest filled 3.2240  lowest empty 6.9181
at an edge   k = 0.0000 0.0000 0.0000  spin 2  highest filled 3.4621  lowest empty 5.6636
```

The gap is 5.6144 − 4.9497 = 0.6647 eV.

Together, the points are:

| pressure (GPa) | volume (Å³/atom) | energy (meV/atom) | a, b, c (Å) | space group | gap (eV) | cell's moment (μB) | largest atom's moment (μB) | Ba–N (Å) | Ba–Se (Å) | V–N (Å) | V–Se (Å) |
| --- | --- | --- | --- | --- | --- | --- | --- | --- | --- | --- | --- |
| -0.498 | 30.057 | 0.54 | 6.6834, 6.4531, 16.7498 | P21 | 0.751 | 2.00 | 0.75 | 2.8936 | 3.3248 | 1.8491 | 2.6196 |
| 0.000 | 29.711 | 0.00 | 6.6541, 6.4328, 16.6812 | P21 | 0.742 | 2.00 | 0.74 | 2.8849 | 3.3119 | 1.8464 | 2.6123 |
| 0.498 | 29.384 | 0.52 | 6.6264, 6.4128, 16.6168 | P21 | 0.733 | 2.00 | 0.74 | 2.8765 | 3.2996 | 1.8439 | 2.6053 |
| 0.996 | 29.075 | 1.96 | 6.6003, 6.3931, 16.5562 | P21 | 0.724 | 2.00 | 0.74 | 2.8685 | 3.2880 | 1.8414 | 2.5985 |
| 1.998 | 28.496 | 7.38 | 6.5519, 6.3543, 16.4434 | P21 | 0.701 | 2.00 | 0.73 | 2.8541 | 3.2664 | 1.8367 | 2.5839 |
| 2.999 | 27.968 | 15.63 | 6.5078, 6.3169, 16.3411 | P21 | 0.665 | 2.00 | 0.72 | 2.8406 | 3.2467 | 1.8322 | 2.5721 |

By 3.00 GPa the crystal's lengths have changed by -2.00% on average, and its mean bond lengths by -1.53% for Ba–N, -1.97% for Ba–Se, -0.77% for V–N and -1.54% for V–Se. The columns of bonds follow the same pairs of atoms at every pressure, those that at rest are within 1.2 times an atom's nearest distance and under 1 Å longer than the sum of the covalent radii, or else under 1.1 times that sum, counting only a cation's distances to anions.

The Birch–Murnaghan equation of third order is P = (3K/2)(x⁷ − x⁵)[1 + (3/4)(K′ − 4)(x² − 1)], with x = (V₀/V)^(1/3). With V₀ held at 29.711 Å³/atom, a fit to 6 points gives K = 44.10 ± 0.05 GPa and K′ = 3.89 ± 0.04, where the error bars are the standard errors of the fit. It returns the pressures -0.499 0.000 0.498 0.995 1.997 2.999 GPa, and misses none by more than 0.001. The same equation fitted to the energies, with V₀ free, gives V₀ = 29.714 Å³/atom, K = 44.3 GPa and K′ = 3.77. A single crystal under pressure has the same stress everywhere, so K should equal Reuss's bound from the elastic tensor, which is 44.0 GPa.

The parabola through the three points nearest to zero pressure gives the gap a slope of -18.6 ± 3.4 meV/GPa. Against the logarithm of the volume the slope, which is the gap's deformation potential, is +0.82 ± 0.16 eV. The error bar is the largest change as further points join the fit.

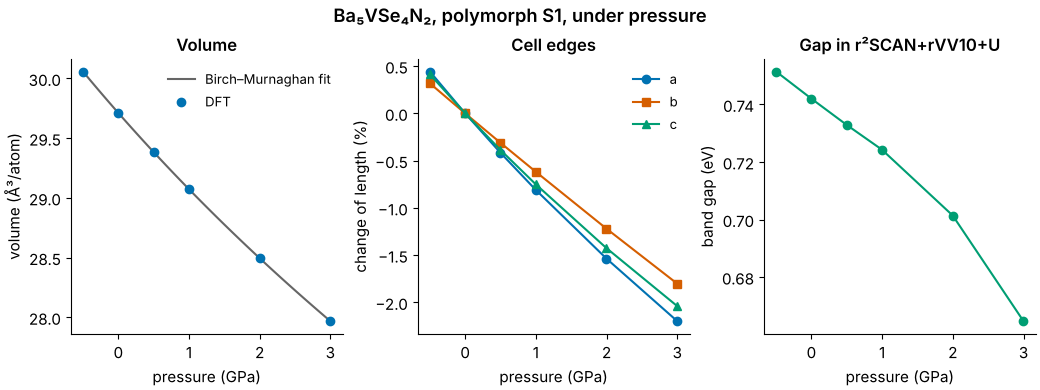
The volume of polymorph S1 against pressure (left), and the change in its cell's edges (middle) and its gap in DFT (right). That is the conventional P21 cell of these runs, whose a, b and c at rest are 6.65, 6.43 and 16.68 Å. At 3.00 GPa the volume is 5.9% smaller than at rest.

### As a strained film

The (0 0 1) planes are the lattice's most widely spaced, with the normal (0.00, 0.00, 1.00), and are the one orientation tried for a film. That plane is stretched or squeezed equally in all directions, as a substrate would hold it, with a positive misfit for a stretch, while the atoms, the thickness and the tilt of the cell's third axis relax. The cell is bulk crystal, with no surface or interface.

At a misfit of -3.0% the points were:

```
point 1
DAV:  26    -0.497026619935E+03   -0.70714E-06   -0.85816E-06  2192   0.173E-02
   1 F= -.49702662E+03 E0= -.49702662E+03  d E =-.136480E-11  mag=     2.0001
  in kB      29.14048    37.45283    -2.30648     0.00000     0.00000     0.29597
  largest force 55.0 meV/Å
point 2
DAV:  11    -0.497029212709E+03    0.13334E-06   -0.25767E-06  1792   0.133E-02
   1 F= -.49702921E+03 E0= -.49702921E+03  d E =-.290853E-11  mag=     2.0000
  in kB      29.43276    38.93025    -1.37098     0.00000     0.00000    -0.06843
  largest force 14.4 meV/Å
point 3
DAV:   8    -0.497029472782E+03    0.99326E-07   -0.16949E-06  1576   0.135E-02
   1 F= -.49702947E+03 E0= -.49702947E+03  d E =-.998041E-47  mag=     2.0000
  in kB      29.33972    38.52773    -1.53853     0.00000     0.00000     0.02201
  largest force 7.6 meV/Å
```

The last point's cell, positions and forces are:

```
  volume of cell :      681.17
      direct lattice vectors                 reciprocal lattice vectors
    -0.000000000 -6.239790600  0.000000000    -0.000000000 -0.160261788  0.000000000
    -6.454405624  0.000000000 -0.032980244    -0.154896310  0.000000000 -0.007167410
     0.782431483 -0.000000000-16.909279862     0.000302113 -0.000000000 -0.059125145

 POSITION                                       TOTAL-FORCE (eV/Angst)
 -----------------------------------------------------------------------------------
     -4.18224     -3.34276    -14.84461         0.001367      0.002713     -0.004455
     -0.05960     -4.74507     -0.04323         0.003256      0.001839     -0.000741
     -5.61237     -1.62518    -16.89903        -0.003256      0.001839      0.000741
     -1.48974     -0.22287     -2.09765        -0.001367      0.002713      0.004455
     -4.74758     -3.19026    -16.48440         0.001024     -0.001075      0.007506
     -0.92439     -0.07036     -0.45786        -0.001024     -0.001075     -0.007506
     -4.51658     -0.15829     -4.89743         0.000106     -0.000909      0.003509
     -3.96756     -3.29914     -1.66007         0.000373     -0.000168      0.000838
     -1.70442     -0.17925    -15.28219        -0.000373     -0.000168     -0.000838
     -1.15539     -3.27819    -12.04483        -0.000106     -0.000909     -0.003509
     -1.29152     -0.14635     -8.38642         0.000390      0.000701      0.000253
     -1.10665     -3.25309     -5.39464         0.000167     -0.000479      0.003031
     -4.38046     -3.26625     -8.55584        -0.000390      0.000701     -0.000253
     -4.56532     -0.13319    -11.54762        -0.000167     -0.000479     -0.003031
     -1.33835     -0.15476    -11.67538        -0.000509     -0.001056     -0.001395
     -1.16471     -3.26701     -8.63216         0.000334      0.000863      0.000604
     -4.50726     -0.14711     -8.31010        -0.000334      0.000863     -0.000604
     -4.33362     -3.27466     -5.26688         0.000509     -0.001056      0.001395
     -4.23184     -0.17260     -1.60916         0.000002     -0.000167     -0.000004
     -1.44013     -3.29250    -15.33310        -0.000002     -0.000167      0.000004
     -1.26736     -0.12660     -4.85514         0.000188     -0.000164     -0.000872
     -0.89583     -3.14268     -2.18494        -0.000471     -0.002098      0.001581
     -4.77615     -0.02278    -14.75732         0.000471     -0.002098     -0.001581
     -4.40461     -3.24649    -12.08712        -0.000188     -0.000164      0.000872
 -----------------------------------------------------------------------------------
    total drift:                               -0.000000      0.002210      0.000001
```

The levels, in eV, are:

```
on the mesh  k = 0.3333 0.3333 0.0000  spin 1  highest filled 4.8549  lowest empty 6.3553
on the mesh  k = 0.0000 0.0000 0.0000  spin 1  highest filled 4.7996  lowest empty 5.5123
at an edge   k = -0.5000 0.5000 0.0000  spin 1  highest filled 4.8825  lowest empty 6.6674
at an edge   k = 0.0000 0.0000 0.0000  spin 1  highest filled 4.7995  lowest empty 5.5123
at an edge   k = -0.5000 0.5000 0.0000  spin 2  highest filled 3.1037  lowest empty 6.7888
at an edge   k = 0.0000 0.0000 0.0000  spin 2  highest filled 3.4083  lowest empty 5.5858
```

The gap is 5.5123 − 4.8825 = 0.6298 eV.

At a misfit of -1.5% the points were:

```
point 1
DAV:  27    -0.497372390897E+03   -0.10355E-05   -0.19118E-06  1536   0.141E-02
   1 F= -.49737239E+03 E0= -.49737239E+03  d E =-.342618E-14  mag=     2.0000
  in kB      12.69869    17.63590    -1.82925     0.00000     0.00000     0.08603
  largest force 22.5 meV/Å
point 2
DAV:  10    -0.497372793960E+03   -0.57350E-06   -0.22198E-06  1584   0.169E-02
   1 F= -.49737279E+03 E0= -.49737279E+03  d E =-.161586E-64  mag=     2.0000
  in kB      12.82307    17.99322    -1.40093     0.00000     0.00000     0.01363
  largest force 8.5 meV/Å
```

The last point's cell, positions and forces are:

```
  volume of cell :      696.86
      direct lattice vectors                 reciprocal lattice vectors
    -0.000000000 -6.336282200  0.000000000     0.000000000 -0.157821254  0.000000000
    -6.554236515 -0.000000000 -0.017711662    -0.152552547  0.000000000 -0.007595380
     0.835333333  0.000000000-16.777597511     0.000161046 -0.000000000 -0.059595271

 POSITION                                       TOTAL-FORCE (eV/Angst)
 -----------------------------------------------------------------------------------
     -4.18239     -3.41916    -14.72811        -0.000379      0.000085     -0.001378
     -0.07336     -4.80724     -0.04895         0.003450      0.004179     -0.001472
     -5.64554     -1.63910    -16.74636        -0.003450      0.004179      0.001472
     -1.53651     -0.25102     -2.06720         0.000379      0.000085      0.001378
     -4.80709     -3.23307    -16.34223         0.002379     -0.007738     -0.002510
     -0.91182     -0.06492     -0.45308        -0.002379     -0.007738      0.002510
     -4.56105     -0.16361     -4.87609        -0.000442     -0.000543      0.000917
     -4.06892     -3.35830     -1.64351        -0.000187      0.000230      0.001546
     -1.64998     -0.19016    -15.15180         0.000187      0.000230     -0.001546
     -1.15786     -3.33175    -11.91922         0.000442     -0.000543     -0.000917
     -1.27185     -0.14884     -8.33922         0.000397     -0.000169      0.000279
     -1.13617     -3.30496     -5.31046         0.000246     -0.000085     -0.000200
     -4.44705     -3.31698     -8.45608        -0.000397     -0.000169     -0.000279
     -4.58274     -0.13682    -11.48485        -0.000246     -0.000085      0.000200
     -1.30839     -0.15972    -11.62051         0.000420     -0.001272      0.006055
     -1.17915     -3.31787     -8.53608         0.000124     -0.000777      0.000459
     -4.53975     -0.14973     -8.25923        -0.000124     -0.000777     -0.000459
     -4.41051     -3.32786     -5.17480        -0.000420     -0.001272     -0.006055
     -4.25934     -0.18435     -1.59114        -0.001495      0.004602      0.002119
     -1.45956     -3.35250    -15.20417         0.001495      0.004602     -0.002119
     -1.26423     -0.12731     -4.83022        -0.002283      0.000772      0.001286
     -0.96058     -3.16076     -2.13476         0.003611      0.000715      0.000392
     -4.75832     -6.32890    -14.66055        -0.003611      0.000715     -0.000392
     -4.45467     -3.29545    -11.96509         0.002283      0.000772     -0.001286
 -----------------------------------------------------------------------------------
    total drift:                               -0.000000      0.002221      0.000006
```

The levels, in eV, are:

```
on the mesh  k = 0.3333 0.0000 0.0000  spin 1  highest filled 4.6455  lowest empty 5.6754
on the mesh  k = 0.0000 0.0000 0.0000  spin 1  highest filled 4.5613  lowest empty 5.3654
at an edge   k = -0.5000 0.5000 0.0000  spin 1  highest filled 4.6587  lowest empty 6.4970
at an edge   k = 0.0000 0.0000 0.0000  spin 1  highest filled 4.5614  lowest empty 5.3654
at an edge   k = -0.5000 0.5000 0.0000  spin 2  highest filled 2.9627  lowest empty 6.6369
at an edge   k = 0.0000 0.0000 0.0000  spin 2  highest filled 3.1945  lowest empty 5.4334
```

The gap is 5.3654 − 4.6587 = 0.7067 eV.

At a misfit of +1.5% the points were:

```
point 1
DAV:  27    -0.497382534180E+03   -0.59535E-06   -0.15509E-06  1560   0.150E-02
   1 F= -.49738253E+03 E0= -.49738253E+03  d E =-.481541E-16  mag=     2.0000
  in kB     -13.52982   -18.41062    -1.21188     0.00000     0.00000     0.03352
  largest force 32.8 meV/Å
point 2
DAV:   9    -0.497383076735E+03    0.63968E-06   -0.10239E-05  2472   0.192E-02
   1 F= -.49738308E+03 E0= -.49738308E+03  d E =-.141000E-14  mag=     2.0000
  in kB     -13.43712   -18.59000    -1.36104     0.00000     0.00000    -0.00724
  largest force 13.5 meV/Å
point 3
DAV:   7    -0.497383108808E+03    0.40554E-07   -0.14151E-06  1560   0.160E-02
   1 F= -.49738311E+03 E0= -.49738311E+03  d E =-.729188E-54  mag=     2.0000
  in kB     -13.40362   -18.49924    -1.38836     0.00000     0.00000    -0.00414
  largest force 7.9 meV/Å
```

The last point's cell, positions and forces are:

```
  volume of cell :      729.44
      direct lattice vectors                 reciprocal lattice vectors
    -0.000000000 -6.529265400  0.000000000     0.000000000 -0.153156586  0.000000000
    -6.753880193  0.000000000  0.003289062    -0.148067020  0.000000000 -0.008181814
     0.914066434 -0.000000000-16.541942024    -0.000029440  0.000000000 -0.060454021

 POSITION                                       TOTAL-FORCE (eV/Angst)
 -----------------------------------------------------------------------------------
     -4.23764     -3.56494    -14.51984        -0.000542      0.001028      0.001791
     -0.09540     -4.93728     -0.06002        -0.001401      0.001275      0.000632
     -5.74442     -1.67265    -16.47864         0.001401      0.001275     -0.000632
     -1.60217     -0.30031     -2.01881         0.000542      0.001028     -0.001791
     -4.95086     -3.31965    -16.08803         0.001888     -0.006682     -0.003850
     -0.88895     -0.05502     -0.45062        -0.001888     -0.006682      0.003850
     -4.65788     -0.17494     -4.81674         0.000419      0.000199     -0.000502
     -4.22622     -3.47127     -1.57920        -0.000053     -0.000066      0.000092
     -1.61359     -0.20664    -14.95945         0.000053     -0.000066     -0.000092
     -1.18193     -3.43957    -11.72192        -0.000419      0.000199      0.000502
     -1.26503     -0.15681     -8.23247        -0.000242      0.000148     -0.000028
     -1.17023     -3.40966     -5.17992        -0.000047      0.000390     -0.000580
     -4.57479     -3.42144     -8.30619         0.000242      0.000148      0.000028
     -4.66958     -0.14502    -11.35873         0.000047      0.000390      0.000580
     -1.29272     -0.17093    -11.49769         0.000135      0.000956      0.000840
     -1.20574     -3.42255     -8.38774         0.000248      0.000590      0.000243
     -4.63407     -0.15792     -8.15092        -0.000248      0.000590     -0.000243
     -4.54710     -3.43556     -5.04096        -0.000135      0.000956     -0.000840
     -4.30716     -0.20660     -1.55576         0.001631      0.001225      0.000106
     -1.53266     -3.47124    -14.98290        -0.001631      0.001225     -0.000106
     -1.26252     -0.12637     -4.76843        -0.000121     -0.000520      0.000359
     -1.06107     -3.19735     -2.04856        -0.000748      0.001456      0.000192
     -4.77874     -6.46198    -14.49009         0.000748      0.001456     -0.000192
     -4.57730     -3.39100    -11.77023         0.000121     -0.000520     -0.000359
 -----------------------------------------------------------------------------------
    total drift:                               -0.000001      0.000707      0.000006
```

The levels, in eV, are:

```
on the mesh  k = 0.3333 0.0000 0.0000  spin 1  highest filled 4.3291  lowest empty 5.4034
on the mesh  k = 0.0000 0.0000 0.0000  spin 1  highest filled 4.2351  lowest empty 5.1024
at an edge   k = -0.5000 0.5000 0.0000  spin 1  highest filled 4.2510  lowest empty 6.1722
at an edge   k = 0.0000 0.0000 0.0000  spin 1  highest filled 4.2352  lowest empty 5.1024
at an edge   k = -0.5000 0.5000 0.0000  spin 2  highest filled 2.7161  lowest empty 6.3279
at an edge   k = 0.0000 0.0000 0.0000  spin 2  highest filled 2.8225  lowest empty 5.1525
```

The gap is 5.1024 − 4.3291 = 0.7733 eV.

At a misfit of +3.0% the points were:

```
point 1
DAV:  27    -0.497098836066E+03   -0.51590E-06   -0.14113E-06  1536   0.143E-02
   1 F= -.49709884E+03 E0= -.49709884E+03  d E =-.169840E-14  mag=     2.0000
  in kB     -23.53820   -33.09226    -1.00978     0.00000     0.00000    -0.00613
  largest force 67.3 meV/Å
point 2
DAV:  10    -0.497100513735E+03   -0.64466E-06   -0.75834E-06  2144   0.155E-02
   1 F= -.49710051E+03 E0= -.49710051E+03  d E =-.381478E-43  mag=     2.0000
  in kB     -23.30732   -33.47352    -1.30162     0.00000     0.00000    -0.03730
  largest force 23.4 meV/Å
point 3
DAV:   7    -0.497100591040E+03   -0.41617E-06   -0.34571E-06  1904   0.185E-02
   1 F= -.49710059E+03 E0= -.49710059E+03  d E =-.850154E-40  mag=     2.0000
  in kB     -23.29033   -33.35077    -1.37984     0.00000     0.00000    -0.00777
  largest force 10.7 meV/Å
point 4
DAV:   7    -0.497100565555E+03   -0.81758E-06   -0.12659E-06  1544   0.153E-02
   1 F= -.49710057E+03 E0= -.49710057E+03  d E =-.126504E-36  mag=     2.0000
  in kB     -23.29346   -33.35850    -1.37275     0.00000     0.00000    -0.01387
  largest force 5.5 meV/Å
```

The last point's cell, positions and forces are:

```
  volume of cell :      746.04
      direct lattice vectors                 reciprocal lattice vectors
    -0.000000000 -6.625757000  0.000000000     0.000000000 -0.150926151  0.000000000
    -6.853700283  0.000000000  0.012783456    -0.145922318  0.000000000 -0.008435558
     0.949820104 -0.000000000-16.430442864    -0.000113533  0.000000000 -0.060869195

 POSITION                                       TOTAL-FORCE (eV/Angst)
 -----------------------------------------------------------------------------------
     -4.27708     -3.63639    -14.41994        -0.000598     -0.002331     -0.001090
     -0.10336     -5.00856     -0.06546         0.001905     -0.001249     -0.000671
     -5.80052     -1.69568    -16.35220        -0.001905     -0.001249      0.000671
     -1.62680     -0.32351     -1.99772         0.000598     -0.002331      0.001090
     -5.02451     -3.36616    -15.96789         0.002021      0.005028     -0.000809
     -0.87937     -0.05329     -0.44977        -0.002021      0.005028      0.000809
     -4.70576     -0.17894     -4.78345         0.000158     -0.000274     -0.000586
     -4.29467     -3.52525     -1.54348        -0.000225     -0.000268      0.000516
     -1.60921     -0.21237    -14.87418         0.000225     -0.000268     -0.000516
     -1.19812     -3.49182    -11.63421        -0.000158     -0.000274      0.000586
     -1.26820     -0.16013     -8.17835        -0.000010     -0.000369     -0.000083
     -1.17844     -3.46221     -5.12296        -0.000028     -0.000444     -0.000366
     -4.63568     -3.47300     -8.23931         0.000010     -0.000369      0.000083
     -4.72544     -0.14933    -11.29470         0.000028     -0.000444      0.000366
     -1.29207     -0.17520    -11.43422        -0.000295     -0.000312      0.000444
     -1.21833     -3.47412     -8.32238        -0.000369      0.000861      0.000402
     -4.68555     -0.16124     -8.09528         0.000369      0.000861     -0.000402
     -4.61181     -3.48808     -4.98344         0.000295     -0.000312     -0.000444
     -4.32579     -0.21706     -1.54027        -0.000434      0.001567     -0.001089
     -1.57809     -3.52994    -14.87739         0.000434      0.001567      0.001089
     -1.25965     -0.12446     -4.73470         0.000486     -0.000862     -0.000468
     -1.10746     -3.21643     -2.00752        -0.000062     -0.001347     -0.000940
     -4.79642     -6.52931    -14.41014         0.000062     -0.001347      0.000940
     -4.64423     -3.43734    -11.68296        -0.000486     -0.000862      0.000468
 -----------------------------------------------------------------------------------
    total drift:                                0.000000      0.016444      0.000019
```

The levels, in eV, are:

```
on the mesh  k = 0.3333 0.0000 0.0000  spin 1  highest filled 4.1715  lowest empty 5.2720
on the mesh  k = 0.0000 0.0000 0.0000  spin 1  highest filled 4.1044  lowest empty 4.9793
at an edge   k = -0.5000 0.5000 0.0000  spin 1  highest filled 4.0538  lowest empty 6.0098
at an edge   k = 0.0000 0.0000 0.0000  spin 1  highest filled 4.1041  lowest empty 4.9793
at an edge   k = -0.5000 0.5000 0.0000  spin 2  highest filled 2.6022  lowest empty 6.1686
at an edge   k = 0.0000 0.0000 0.0000  spin 2  highest filled 2.6722  lowest empty 5.0218
```

The gap is 4.9793 − 4.1715 = 0.8078 eV.

The stress that the unstrained cell keeps does work on any strain, which would favour one sign. So the strain energy is the energy less V₀ σ₀:ε, where ε is the whole strain of the relaxed cell. Together, the points are:

| misfit (%) | energy (meV/atom) | strain energy (meV/atom) | from the elastic tensor (meV/atom) | mean tension in the plane (GPa) | strain along the normal (%) | space group | gap (eV) | cell's moment (μB) | largest atom's moment (μB) |
| --- | --- | --- | --- | --- | --- | --- | --- | --- | --- |
| -3.0 | 18.90 | 18.81 | 17.49 | -3.542 | 1.53 | P21 | 0.630 | 2.00 | 0.73 |
| -1.5 | 4.59 | 4.55 | 4.37 | -1.686 | 0.73 | P21 | 0.707 | 2.00 | 0.74 |
| 0.0 | 0.00 | 0.00 | 0.00 | 0.000 | 0.00 | P21 | 0.742 | 2.00 | 0.74 |
| 1.5 | 4.16 | 4.21 | 4.37 | 1.457 | -0.71 | P21 | 0.773 | 2.00 | 0.75 |
| 3.0 | 15.94 | 16.03 | 17.49 | 2.698 | -1.38 | P21 | 0.808 | 2.00 | 0.76 |

The elastic tensor gives this plane a biaxial modulus M of 104.8 GPa, an energy of M e² per volume, and a strain along the normal of -0.48 e. The strain energies depart from that as the response stops being linear.

A strain can split a band edge or change which band it is, so the gap's slope is given for each side, from the unstrained point and the nearest other. For each 1% by which the misfit rises it is +24 ± 14 meV when squeezed and +21 ± 1 meV when stretched. The error bar is the change when the further point is used instead.

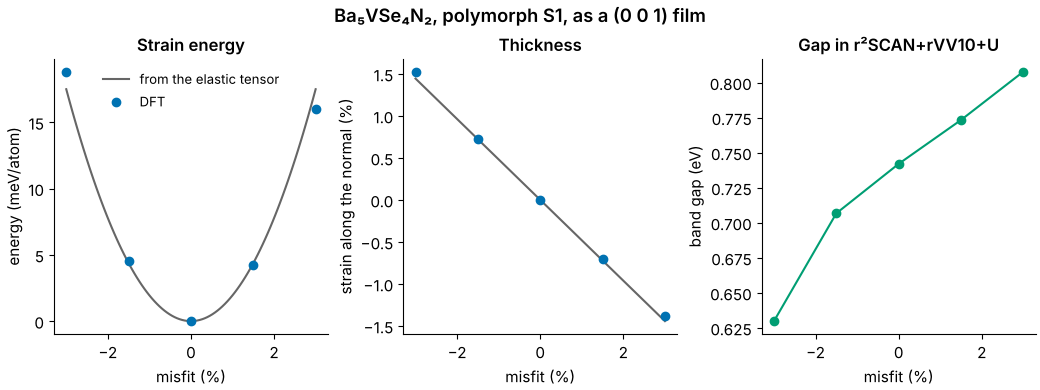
The strain energy of polymorph S1 when its (0 0 1) plane is stretched or squeezed equally in all directions (left), and its strain along the normal (middle) and its gap in DFT (right). The grey lines are what the elastic tensor predicts.

### How far to trust it

The error bars are those of the fits, and leave out the functional's error and the effect of temperature. These runs follow this polymorph alone, in its own cell and symmetry, so they would miss most transitions. These gaps are those of r²SCAN+rVV10+U, which are usually too small, so their changes mean more than their sizes.

## Ideal strength of Ba5VSe4N2, polymorph S1

The ideal strength is the highest stress that a perfect crystal bears before it gives way. A real one fails at its flaws far sooner, but the ideal strength sets the limit, and shows which bonds go first and whether shear or tension is the easier way to fail.

The settings and the unstrained structure are those of the elastic constants: VASP with plane waves up to 600 eV and r²SCAN+rVV10 with a Hubbard U of 1.8 eV on V's d shell (fitted to HSE06's moment), in a cell of 24 atoms with a 3×3×1 k-mesh. There is no spin–orbit coupling. The spins are in the lowest collinear order that was found for this structure. A load is applied in steps, each to the last one's relaxed cell. One strain is imposed, and the other five and the atoms relax until those stresses match the unstrained cell's, to forces under 10 meV/Å, or 20 after eight points. A relaxation starts from a guess in the open learned potential PET-OMat, where that stays near the start. That guess could break a bond too soon, so where the stress falls by over 3% straight after its highest, the step is done again without it. A load ends once its stress has fallen by about 2% from its highest, or after twelve steps, or at a step that doesn't settle. So only the first peak is found, which may be a slip or a change of structure rather than a fracture. The first pull is across the most widely spaced planes. The shear slides the most widely spaced planes along their shortest repeat, in one sense only. The cell keeps whatever symmetry the load leaves it, so a weaker way of failing that breaks that symmetry, or needs a larger cell, would be missed. The numbers of k-points and of points in the Fourier grids stay as they were, so along a stretch the k-mesh gets finer and the grids coarser.

For each point the listings have VASP's last cycle, its energy in eV and its stress, and then the largest force. The stress is in kbar, in the order xx, yy, zz, xy, yz, zx, and is positive in compression. In the tables it is multiplied by −0.1 and resolved on the load. It is the true stress, and the strain is the engineering one. Normal stresses first have the finite basis's offset taken off, which is 0.151 GPa, with tension positive, times the unstrained volume over the cell's own. The unstrained cell keeps a stress of -0.007 -0.013 -0.009 0.000 -0.001 0.000 GPa, with tension positive and in the order xx, yy, zz, yz, xz, xy. Indices are the conventional cell's, and Cartesian directions refer to the frame that has x along a and y along b. The unstrained cell's last point was:

```
DAV:  14    -0.497483063967E+03   -0.88949E-09   -0.12028E-08  1152   0.162E-03
   1 F= -.49748306E+03 E0= -.49748306E+03  d E =-.654726E-51  mag=     2.0000
  in kB      -1.43937    -1.38873    -1.42662     0.00000     0.00000     0.00682
```

Gaps are followed on the k-mesh alone, whose points are in the calculated cell's reciprocal vectors, so the true one may be smaller.

The levels, in eV, are:

```
on the mesh  k = 0.3333 0.0000 0.0000  spin 1  highest filled 4.4878  lowest empty 5.5380
on the mesh  k = 0.0000 0.0000 0.0000  spin 1  highest filled 4.3653  lowest empty 5.2298
```

The gap is 5.2298 − 4.4878 = 0.7420 eV.

### The pull across (0 0 1)

In Cartesian axes the pull is along (0.00, 0.00, 1.00). Each step adds a strain of 3% to the last cell. At step 3 the stress fell when the relaxation started from the guess, so that run is set aside, and from that step on the listings are of runs without one.

Step 1:

```
point 1
DAV:  27    -0.497343341810E+03   -0.23333E-06   -0.21607E-06  1632   0.167E-02
   1 F= -.49734334E+03 E0= -.49734334E+03  d E =-.178008E-20  mag=     2.0000
  in kB      -1.36303    -1.31167   -20.94757     0.00000     0.00000     0.04083
  largest force 53.9 meV/Å
point 2
DAV:   8    -0.497344240531E+03   -0.41063E-06   -0.54165E-06  2104   0.207E-02
   1 F= -.49734424E+03 E0= -.49734424E+03  d E =-.257704E-63  mag=     2.0000
  in kB      -1.37944    -1.35861   -20.79934     0.00000     0.00000    -0.01377
  largest force 14.8 meV/Å
point 3
DAV:   7    -0.497344275869E+03   -0.25124E-06   -0.41475E-06  1872   0.187E-02
   1 F= -.49734428E+03 E0= -.49734428E+03  d E =-.343319E-16  mag=     2.0000
  in kB      -1.43102    -1.36633   -20.90386     0.00000     0.00000     0.00304
  largest force 8.4 meV/Å
```

The last point's cell, positions and forces are:

```
  volume of cell :      726.75
      direct lattice vectors                 reciprocal lattice vectors
     0.000000000 -6.408645321  0.000000000     0.000000000 -0.156039217  0.000000000
    -6.609009182 -0.000000000  0.007053849    -0.151317142 -0.000000000 -0.007993056
     0.906426743  0.000000000-17.159631651    -0.000062202 -0.000000000 -0.058279595

 POSITION                                       TOTAL-FORCE (eV/Angst)
 -----------------------------------------------------------------------------------
     -4.18683     -3.46075    -15.06236         0.000182      0.002175      0.001307
     -0.07909     -4.86067     -0.04983         0.001346      0.002942      0.000598
     -5.62349     -1.65634    -17.10275        -0.001346      0.002942     -0.000598
     -1.51575     -0.25643     -2.09022        -0.000182      0.002175     -0.001307
     -4.81223     -3.26744    -16.68285        -0.003600     -0.006535     -0.003800
     -0.89035     -0.06312     -0.46972         0.003600     -0.006535      0.003800
     -4.55228     -0.16419     -4.99250        -0.000485      0.000167      0.000242
     -4.10611     -3.39951     -1.60552        -0.000440      0.000243     -0.000690
     -1.59647     -0.19518    -15.54706         0.000440      0.000243      0.000690
     -1.15030     -3.36851    -12.16008         0.000485      0.000167     -0.000242
     -1.23272     -0.15035     -8.55987        -0.000568      0.000448      0.000343
     -1.13644     -3.34250     -5.37560         0.000133      0.000340      0.000096
     -4.46986     -3.35468     -8.59271         0.000568      0.000448     -0.000343
     -4.56614     -0.13818    -11.77697        -0.000133      0.000340     -0.000096
     -1.26318     -0.16060    -11.86387        -0.000323      0.000333     -0.000405
     -1.17141     -3.35538     -8.67859        -0.000191      0.000199      0.000864
     -4.53117     -0.15106     -8.47399         0.000191      0.000199     -0.000864
     -4.43940     -3.36492     -5.28871         0.000323      0.000333      0.000405
     -4.25153     -0.19177     -1.62677         0.000354      0.000222     -0.002498
     -1.45105     -3.39609    -15.52581        -0.000354      0.000222      0.002498
     -1.23801     -0.12940     -4.88936         0.000861      0.000597      0.000619
     -0.97282     -3.19255     -2.14333         0.001458     -0.001133     -0.002173
     -4.72976     -6.39687    -15.00924        -0.001458     -0.001133      0.002173
     -4.46457     -3.33372    -12.26322        -0.000861      0.000597     -0.000619
 -----------------------------------------------------------------------------------
    total drift:                               -0.000001      0.000097      0.000007
```

The levels, in eV, are:

```
on the mesh  k = 0.3333 0.0000 0.0000  spin 1  highest filled 4.3402  lowest empty 5.4192
on the mesh  k = 0.0000 0.0000 0.0000  spin 1  highest filled 4.2754  lowest empty 5.1148
```

The gap is 5.1148 − 4.3402 = 0.7746 eV.

Step 2:

```
point 1
DAV:  27    -0.496998554803E+03   -0.38523E-06   -0.18843E-06  1600   0.160E-02
   1 F= -.49699855E+03 E0= -.49699855E+03  d E =-.750911E-37  mag=     2.0000
  in kB      -0.74949    -1.39859   -29.96433     0.00000     0.00000     0.25358
  largest force 53.1 meV/Å
point 2
DAV:  11    -0.497001474060E+03   -0.42357E-06   -0.41678E-06  1840   0.149E-02
   1 F= -.49700147E+03 E0= -.49700147E+03  d E =-.632255E-26  mag=     2.0000
  in kB      -1.37317    -1.35980   -30.82607     0.00000     0.00000     0.03858
  largest force 16.1 meV/Å
point 3
DAV:   7    -0.497001562406E+03    0.70057E-06   -0.48104E-06  2080   0.181E-02
   1 F= -.49700156E+03 E0= -.49700156E+03  d E =-.888066E-26  mag=     2.0000
  in kB      -1.41746    -1.38323   -30.67931     0.00000     0.00000     0.05997
  largest force 5.2 meV/Å
```

The last point's cell, positions and forces are:

```
  volume of cell :      741.43
      direct lattice vectors                 reciprocal lattice vectors
     0.000000000 -6.380069658  0.000000000     0.000000000 -0.156738101  0.000000000
    -6.575470583  0.000000000  0.019794799    -0.152104598 -0.000000000 -0.008048144
     0.935273232 -0.000000000-17.676046232    -0.000170337 -0.000000000 -0.056582750

 POSITION                                       TOTAL-FORCE (eV/Angst)
 -----------------------------------------------------------------------------------
     -4.17637     -3.42835    -15.52042         0.001327      0.001892     -0.002297
     -0.07054     -4.84745     -0.04472         0.001224      0.000520      0.000551
     -5.56965     -1.65741    -17.61153        -0.001224      0.000520     -0.000551
     -1.46382     -0.23831     -2.13583        -0.001327      0.001892      0.002297
     -4.75889     -3.25736    -17.16619         0.000937     -0.005048      0.000911
     -0.88131     -0.06733     -0.49006        -0.000937     -0.005048     -0.000911
     -4.51123     -0.15859     -5.09699         0.000916      0.000344     -0.000743
     -4.04018     -3.38280     -1.53786         0.000076      0.000247      0.000436
     -1.60002     -0.19277    -16.11839        -0.000076      0.000247     -0.000436
     -1.12897     -3.34862    -12.55926        -0.000916      0.000344      0.000743
     -1.20336     -0.14759     -8.90473         0.000394      0.000833     -0.001494
     -1.12459     -3.32483     -5.49468         0.000552      0.000007     -0.000065
     -4.43684     -3.33763     -8.75152        -0.000394      0.000833      0.001494
     -4.51561     -0.13480    -12.16157        -0.000552      0.000007      0.000065
     -1.22850     -0.15516    -12.18020         0.002090      0.000094      0.004242
     -1.15431     -3.33791     -8.87593         0.000052      0.000925      0.000329
     -4.48589     -0.14787     -8.78032        -0.000052      0.000925     -0.000329
     -4.41170     -3.34520     -5.47605        -0.002090      0.000094     -0.004242
     -4.22543     -0.18989     -1.65545         0.002942      0.000116     -0.001927
     -1.41477     -3.37993    -16.00080        -0.002942      0.000116      0.001927
     -1.21836     -0.12854     -4.91574        -0.000315      0.000765      0.002663
     -0.93167     -3.20215     -2.18282         0.000641     -0.000694     -0.002236
     -4.70853     -0.01211    -15.47344        -0.000641     -0.000694      0.002236
     -4.42183     -3.31858    -12.74051         0.000315      0.000765     -0.002663
 -----------------------------------------------------------------------------------
    total drift:                               -0.000001      0.000684      0.000005
```

The levels, in eV, are:

```
on the mesh  k = 0.0000 0.0000 0.0000  spin 1  highest filled 4.2209  lowest empty 5.0368
```

The gap is 5.0368 − 4.2209 = 0.8159 eV.

Step 3:

```
point 1
DAV:  27    -0.496441944386E+03   -0.59944E-06   -0.24849E-06  1584   0.162E-02
   1 F= -.49644194E+03 E0= -.49644194E+03  d E =-.128034E-36  mag=     2.0000
  in kB      -8.24654    -7.97008   -51.61696     0.00000     0.00000    -2.49423
  largest force 903.0 meV/Å
point 2
DAV:  16    -0.496582793857E+03   -0.12197E-06   -0.11089E-05  2472   0.186E-02
   1 F= -.49658279E+03 E0= -.49658279E+03  d E =-.527329E-44  mag=     2.0000
  in kB      -1.14479    -2.98977   -31.04927     0.00000     0.00000    -0.02525
  largest force 145.6 meV/Å
point 3
DAV:  14    -0.496605271465E+03    0.52552E-06   -0.11705E-05  2608   0.186E-02
   1 F= -.49660527E+03 E0= -.49660527E+03  d E =-.970190E-54  mag=     2.0000
  in kB      -0.75250    -2.59982   -24.52934     0.00000     0.00000     0.34957
  largest force 135.9 meV/Å
point 4
DAV:  14    -0.496608702232E+03    0.75623E-06   -0.70561E-06  2400   0.165E-02
   1 F= -.49660870E+03 E0= -.49660870E+03  d E =-.832663E-46  mag=     2.0000
  in kB      -1.10274    -0.60320   -26.44027     0.00000     0.00000     0.29649
  largest force 103.2 meV/Å
point 5
DAV:  11    -0.496611814944E+03    0.45514E-06   -0.26144E-06  1752   0.142E-02
   1 F= -.49661181E+03 E0= -.49661181E+03  d E =-.521572E-53  mag=     2.0000
  in kB      -1.82521    -1.71396   -25.66940     0.00000     0.00000    -0.16852
  largest force 52.4 meV/Å
point 6
DAV:  11    -0.496612885458E+03   -0.25387E-06   -0.20659E-06  1744   0.117E-02
   1 F= -.49661289E+03 E0= -.49661289E+03  d E =-.423921E-52  mag=     2.0000
  in kB      -1.17737    -1.19008   -25.12416     0.00000     0.00000    -0.03195
  largest force 24.1 meV/Å
point 7
DAV:   8    -0.496613219866E+03    0.11388E-05   -0.36443E-06  1832   0.154E-02
   1 F= -.49661322E+03 E0= -.49661322E+03  d E =-.608125E-51  mag=     2.0000
  in kB      -1.30751    -1.30697   -25.18598     0.00000     0.00000     0.07086
  largest force 9.3 meV/Å
```

The last point's cell, positions and forces are:

```
  volume of cell :      756.07
      direct lattice vectors                 reciprocal lattice vectors
     0.000000000 -6.319896850  0.000000000     0.000000000 -0.158230431  0.000000000
    -6.572005115  0.000000000  0.012913825    -0.152175577 -0.000000000 -0.007640594
     0.914071334 -0.000000000-18.205304162    -0.000107945 -0.000000000 -0.054934466

 POSITION                                       TOTAL-FORCE (eV/Angst)
 -----------------------------------------------------------------------------------
     -4.19652     -3.38705    -16.05132         0.004541     -0.002560      0.007661
     -0.06071     -4.80996     -0.04135         0.000345     -0.000164     -0.000418
     -5.59722     -1.65001    -18.15104        -0.000345     -0.000164      0.000418
     -1.46141     -0.22710     -2.14107        -0.004541     -0.002560     -0.007661
     -4.76137     -3.23214    -17.70471         0.000231      0.002537     -0.000450
     -0.89656     -0.07219     -0.48768        -0.000231      0.002537      0.000450
     -4.55123     -0.15488     -5.00871        -0.000390      0.000060      0.000963
     -3.99941     -3.34773     -1.50252         0.000623      0.000004     -0.001411
     -1.65853     -0.18778    -16.68987        -0.000623      0.000004      0.001411
     -1.10670     -3.31482    -13.18368         0.000390      0.000060     -0.000963
     -1.20503     -0.14461     -9.39311         0.000341     -0.000063     -0.005334
     -1.16034     -3.29036     -5.56767         0.000567      0.000068      0.007042
     -4.45290     -3.30456     -8.79928        -0.000341     -0.000063      0.005334
     -4.49760     -0.13041    -12.62472        -0.000567      0.000068     -0.007042
     -1.21375     -0.15090    -12.63132        -0.000258     -0.000183      0.007971
     -1.17094     -3.30381     -8.90414         0.000568      0.000171     -0.006019
     -4.48700     -0.14387     -9.28825        -0.000568      0.000171      0.006019
     -4.44418     -3.31085     -5.56107         0.000258     -0.000183     -0.007971
     -4.25187     -0.18456     -1.63926         0.000431     -0.000240      0.004018
     -1.40607     -3.34450    -16.55313        -0.000431     -0.000240     -0.004018
     -1.25632     -0.12500     -4.84162         0.000295      0.000042      0.000985
     -0.91076     -3.18855     -2.19939        -0.000959      0.000327     -0.001085
     -4.74717     -0.02860    -15.99300         0.000959      0.000327      0.001085
     -4.40162     -3.28495    -13.35077        -0.000295      0.000042     -0.000985
 -----------------------------------------------------------------------------------
    total drift:                               -0.000001      0.001253      0.000001
```

The levels, in eV, are:

```
on the mesh  k = 0.0000 0.0000 0.0000  spin 1  highest filled 4.1724  lowest empty 5.0068
```

The gap is 5.0068 − 4.1724 = 0.8344 eV.

The table follows the longest of each kind of bond that the unstrained crystal has, which are the contacts within 1.2 times an atom's nearest distance and under 1 Å longer than the sum of the covalent radii, or else under 1.1 times that sum, counting only a cation's distances to anions. Together, the steps are:

| strain (%) | stress (GPa) | energy (meV/atom) | volume (Å³/atom) | space group | gap on the mesh (eV) | cell's moment (μB) | largest atom's moment (μB) | longest Ba–N (Å) | longest Ba–Se (Å) | longest V–N (Å) | longest V–Se (Å) |
| --- | --- | --- | --- | --- | --- | --- | --- | --- | --- | --- | --- |
| 0.00 | -0.009 | 0.00 | 29.711 | P21 | 0.742 | 2.00 | 0.74 | 3.161 | 3.645 | 1.941 | 2.612 |
| 3.00 | 1.942 | 5.78 | 30.281 | P21 | 0.775 | 2.00 | 0.75 | 3.189 | 3.698 | 1.936 | 2.637 |
| 6.09 | 2.922 | 20.06 | 30.893 | P21 | 0.816 | 2.00 | 0.76 | 3.211 | 3.989 | 1.929 | 2.635 |
| 9.27 | 2.376 | 36.24 | 31.503 | P21 | 0.834 | 2.00 | 0.75 | 3.181 | 4.552 | 1.920 | 2.614 |

In the relaxed steps the other five stresses stay within 0.005 GPa of the unstrained cell's. The first step's rise in stress over its strain is 65.0 GPa, where the elastic tensor, calculated separately, gives 78.6 for a very small one. The work of a step is the mean of stress times volume at its two ends, times its logarithmic strain, summed over the components. Up to step 2 that comes to 19.2 meV per atom, against a rise in energy of 20.1.

The highest stress is 2.92 GPa, at step 2, so the peak lies at a strain between 3.0 and 9.3%. If the curve bends downwards, no step rises by more than the one before it, so the peak is at most 2 × 2.922 − 1.942 = 3.90 GPa. The strength is then 2.92 to 3.90 GPa. At step 3 the bond that has stretched most in proportion, which need not be the longest, is Ba–Se, from 3.49 Å at rest to 4.55.

### The pull along [0 1 0]

In Cartesian axes the pull is along (0.00, 1.00, 0.00). Each step adds a strain of 3% to the last cell. At step 5 the stress fell when the relaxation started from the guess, so that run is set aside, and from that step on the listings are of runs without one.

Step 1:

```
point 1
DAV:  27    -0.497276971059E+03   -0.78206E-06   -0.93721E-07  1536   0.137E-02
   1 F= -.49727697E+03 E0= -.49727697E+03  d E =-.234380E-24  mag=     2.0000
  in kB      -0.77698   -30.86546    -1.50423     0.00000     0.00000     0.03195
  largest force 78.4 meV/Å
point 2
DAV:  10    -0.497278312146E+03    0.46552E-06   -0.28323E-06  1640   0.125E-02
   1 F= -.49727831E+03 E0= -.49727831E+03  d E =-.237818E-63  mag=     2.0000
  in kB      -1.40780   -31.21211    -1.30246     0.00000     0.00000     0.00947
  largest force 19.2 meV/Å
point 3
DAV:   7    -0.497278420917E+03   -0.51237E-06   -0.42858E-06  1952   0.163E-02
   1 F= -.49727842E+03 E0= -.49727842E+03  d E =-.164706E-56  mag=     2.0000
  in kB      -1.43438   -31.10115    -1.43331     0.00000     0.00000     0.01602
  largest force 5.4 meV/Å
```

The last point's cell, positions and forces are:

```
  volume of cell :      728.05
      direct lattice vectors                 reciprocal lattice vectors
     0.000000000 -6.625757000  0.000000000     0.000000000 -0.150926151  0.000000000
    -6.630987541 -0.000000000  0.008669423    -0.150817948 -0.000000000 -0.008297763
     0.911774930  0.000000000-16.572181052    -0.000078898 -0.000000000 -0.060346428

 POSITION                                       TOTAL-FORCE (eV/Angst)
 -----------------------------------------------------------------------------------
     -4.16697     -3.64175    -14.53563        -0.001490     -0.000320      0.001619
     -0.11412     -4.99708     -0.06922        -0.002554      0.001791     -0.000812
     -5.60509     -1.68420    -16.49429         0.002554      0.001791      0.000812
     -1.55224     -0.32887     -2.02788         0.001490     -0.000320     -0.001619
     -4.85429     -3.35756    -16.10776         0.002050     -0.003488     -0.003551
     -0.86492     -0.04468     -0.45576        -0.002050     -0.003488      0.003551
     -4.56175     -0.18692     -4.83066        -0.000190      0.000406     -0.001335
     -4.15188     -3.53192     -1.58492        -0.000194      0.000401     -0.000343
     -1.56734     -0.21904    -14.97859         0.000194      0.000401      0.000343
     -1.15746     -3.49980    -11.73285         0.000190      0.000406      0.001335
     -1.23077     -0.16375     -8.24752        -0.000017      0.000047     -0.000351
     -1.14614     -3.46409     -5.19088        -0.000110      0.000222     -0.002103
     -4.48845     -3.47663     -8.31600         0.000017      0.000047      0.000351
     -4.57307     -0.15121    -11.37263         0.000110      0.000222      0.002103
     -1.26013     -0.17994    -11.51265         0.000037     -0.000153      0.000760
     -1.17849     -3.47803     -8.40398        -0.000009     -0.000403      0.000208
     -4.54072     -0.16515     -8.15953         0.000009     -0.000403     -0.000208
     -4.45908     -3.49282     -5.05086        -0.000037     -0.000153     -0.000760
     -4.23996     -0.21918     -1.56099        -0.001801      0.000097     -0.000397
     -1.47925     -3.53206    -15.00252         0.001801      0.000097      0.000397
     -1.23305     -0.12418     -4.78111        -0.000365     -0.000339     -0.000045
     -1.01703     -3.20053     -2.06346        -0.000177      0.001739     -0.000931
     -4.70218     -6.51340    -14.50005         0.000177      0.001739      0.000931
     -4.48616     -3.43706    -11.78241         0.000365     -0.000339      0.000045
 -----------------------------------------------------------------------------------
    total drift:                                0.000000      0.003201      0.000015
```

The levels, in eV, are:

```
on the mesh  k = 0.3333 0.0000 0.0000  spin 1  highest filled 4.2514  lowest empty 5.4090
on the mesh  k = 0.0000 0.0000 0.0000  spin 1  highest filled 4.1719  lowest empty 5.1137
```

The gap is 5.1137 − 4.2514 = 0.8623 eV.

Step 2:

```
point 1
DAV:  27    -0.496709417002E+03   -0.21901E-06   -0.70398E-07  1536   0.124E-02
   1 F= -.49670942E+03 E0= -.49670942E+03  d E =-.852627E-45  mag=     2.0000
  in kB      -0.83773   -53.80369    -1.45288     0.00000     0.00000     0.07567
  largest force 83.8 meV/Å
point 2
DAV:  10    -0.496710845611E+03    0.19165E-06   -0.52353E-06  2008   0.140E-02
   1 F= -.49671085E+03 E0= -.49671085E+03  d E =-.239238E-22  mag=     2.0000
  in kB      -1.39702   -54.32776    -1.29497     0.00000     0.00000     0.00417
  largest force 22.4 meV/Å
point 3
DAV:   8    -0.496710930937E+03    0.34460E-06   -0.24532E-06  1672   0.125E-02
   1 F= -.49671093E+03 E0= -.49671093E+03  d E =-.261236E-17  mag=     2.0000
  in kB      -1.39562   -54.19408    -1.41755     0.00000     0.00000     0.00678
  largest force 5.9 meV/Å
```

The last point's cell, positions and forces are:

```
  volume of cell :      743.15
      direct lattice vectors                 reciprocal lattice vectors
    -0.000000000 -6.824529700  0.000000000     0.000000000 -0.146530244  0.000000000
    -6.606530523  0.000000000  0.018044759    -0.151388756  0.000000000 -0.008558599
     0.931984305 -0.000000000-16.485401636    -0.000165709  0.000000000 -0.060669097

 POSITION                                       TOTAL-FORCE (eV/Angst)
 -----------------------------------------------------------------------------------
     -4.14095     -3.78392    -14.45648        -0.001409      0.000566      0.000196
     -0.13840     -5.13814     -0.08332        -0.001887      0.000774     -0.001003
     -5.53615     -1.72588    -16.38404         0.001887      0.000774      0.001003
     -1.53360     -0.37165     -2.01088         0.001409      0.000566     -0.000196
     -4.83720     -3.44312    -16.01132         0.001409     -0.005024     -0.002656
     -0.83734     -0.03085     -0.45604        -0.001409     -0.005024      0.002656
     -4.52431     -0.20763     -4.80422        -0.000292      0.000768     -0.001499
     -4.14461     -3.64686     -1.56375        -0.000172     -0.000065     -0.000190
     -1.52994     -0.23459    -14.90361         0.000172     -0.000065      0.000190
     -1.15024     -3.61990    -11.66314         0.000292      0.000768      0.001499
     -1.20999     -0.17642     -8.20173        -0.000150      0.000288      0.000040
     -1.13262     -3.58043     -5.14899        -0.000194      0.000486     -0.001574
     -4.46456     -3.58869     -8.26562         0.000150      0.000288     -0.000040
     -4.54193     -0.16816    -11.31836         0.000194      0.000486      0.001574
     -1.24065     -0.19393    -11.45895        -0.000272      0.000190      0.001374
     -1.16561     -3.59067     -8.35724        -0.000077      0.000390      0.000020
     -4.50893     -0.17841     -8.11012         0.000077      0.000390     -0.000020
     -4.43389     -3.60619     -5.00841         0.000272      0.000190     -0.001374
     -4.20540     -0.24556     -1.54442        -0.001916      0.003353     -0.000189
     -1.46915     -3.65782    -14.92294         0.001916      0.003353      0.000189
     -1.21004     -0.11354     -4.75300         0.000154     -0.000589     -0.000915
     -1.01704     -3.22105     -2.04229        -0.000184     -0.001137     -0.000325
     -4.65750     -6.63331    -14.42507         0.000184     -0.001137      0.000325
     -4.46451     -3.52581    -11.71436        -0.000154     -0.000589      0.000915
 -----------------------------------------------------------------------------------
    total drift:                                0.000000      0.000773     -0.000006
```

The levels, in eV, are:

```
on the mesh  k = 0.3333 0.0000 0.0000  spin 1  highest filled 4.0161  lowest empty 5.2808
on the mesh  k = 0.0000 0.0000 0.0000  spin 1  highest filled 3.9756  lowest empty 4.9993
```

The gap is 4.9993 − 4.0161 = 0.9832 eV.

Step 3:

```
point 1
DAV:  27    -0.495854720097E+03   -0.11093E-06   -0.80224E-07  1536   0.125E-02
   1 F= -.49585472E+03 E0= -.49585472E+03  d E =-.551082E-36  mag=     2.0000
  in kB      -0.87829   -69.93148    -1.62707     0.00000     0.00000     0.07251
  largest force 126.0 meV/Å
point 2
DAV:  10    -0.495857691110E+03    0.18802E-06   -0.10270E-05  2528   0.188E-02
   1 F= -.49585769E+03 E0= -.49585769E+03  d E =-.281916E-20  mag=     2.0000
  in kB      -1.34069   -70.86833    -1.21597     0.00000     0.00000     0.00806
  largest force 39.8 meV/Å
point 3
DAV:   8    -0.495857915995E+03   -0.61837E-06   -0.37169E-06  1872   0.156E-02
   1 F= -.49585792E+03 E0= -.49585792E+03  d E =-.379752E-19  mag=     2.0000
  in kB      -1.36790   -70.63152    -1.39941     0.00000     0.00000     0.00187
  largest force 8.4 meV/Å
```

The last point's cell, positions and forces are:

```
  volume of cell :      758.32
      direct lattice vectors                 reciprocal lattice vectors
     0.000000000 -7.029265600  0.000000000     0.000000000 -0.142262372  0.000000000
    -6.581373369 -0.000000000  0.023383927    -0.151974996 -0.000000000 -0.008732079
     0.942021174  0.000000000-16.395140399    -0.000216758 -0.000000000 -0.061006138

 POSITION                                       TOTAL-FORCE (eV/Angst)
 -----------------------------------------------------------------------------------
     -4.12124     -3.91817    -14.38016        -0.000652      0.002152     -0.000047
     -0.16245     -5.28869     -0.09736        -0.003228     -0.000639     -0.000770
     -5.47690     -1.77406    -16.27440         0.003228     -0.000639      0.000770
     -1.51811     -0.40353     -1.99160         0.000652      0.002152      0.000047
     -4.82121     -3.52542    -15.91878        -0.002699     -0.007303     -0.003121
     -0.81815     -0.01079     -0.45298         0.002699     -0.007303      0.003121
     -4.49555     -0.24423     -4.77134        -0.000144      0.000849     -0.001555
     -4.13325     -3.75764     -1.54817         0.000000      0.000299     -0.000714
     -1.50610     -0.24301    -14.82359        -0.000000      0.000299      0.000714
     -1.14381     -3.75887    -11.60042         0.000144      0.000849      0.001555
     -1.19719     -0.19245     -8.15055         0.000143      0.000207      0.000185
     -1.12013     -3.72233     -5.11030        -0.000096      0.000372     -0.001439
     -4.44216     -3.70708     -8.22121        -0.000143      0.000207     -0.000185
     -4.51922     -0.20770    -11.26146         0.000096      0.000372      0.001439
     -1.22984     -0.20556    -11.39969        -0.000534      0.001786      0.000382
     -1.15508     -3.70787     -8.31325         0.000201      0.000429     -0.000322
     -4.48428     -0.19323     -8.05851        -0.000201      0.000429      0.000322
     -4.40951     -3.72019     -4.97207         0.000534      0.001786     -0.000382
     -4.18099     -0.28322     -1.52227        -0.001101      0.001747     -0.000473
     -1.45836     -3.79786    -14.84949         0.001101      0.001747      0.000473
     -1.19449     -0.08396     -4.71768         0.000066      0.000618     -0.000335
     -1.01533     -3.23197     -2.02736         0.000334     -0.000516      0.000242
     -4.62402     -6.74660    -14.34440        -0.000334     -0.000516     -0.000242
     -4.44486     -3.59859    -11.65408        -0.000066      0.000618      0.000335
 -----------------------------------------------------------------------------------
    total drift:                               -0.000007     -0.006836      0.000054
```

The levels, in eV, are:

```
on the mesh  k = 0.0000 0.0000 0.0000  spin 1  highest filled 3.7783  lowest empty 4.8920
```

The gap is 4.8920 − 3.7783 = 1.1137 eV.

Step 4:

```
point 1
DAV:  27    -0.494804940792E+03   -0.38488E-06   -0.88756E-07  1536   0.132E-02
   1 F= -.49480494E+03 E0= -.49480494E+03  d E =-.433459E-15  mag=     2.0000
  in kB      -1.23913   -76.23257    -1.97079     0.00000     0.00000     0.00313
  largest force 195.2 meV/Å
point 2
DAV:  12    -0.494811607205E+03   -0.92684E-06   -0.65001E-06  1832   0.183E-02
   1 F= -.49481161E+03 E0= -.49481161E+03  d E =-.218852E-14  mag=     2.0000
  in kB      -1.31036   -78.66750    -1.11301     0.00000     0.00000     0.01607
  largest force 43.6 meV/Å
point 3
DAV:  10    -0.494812525972E+03   -0.71741E-06   -0.24658E-06  1728   0.123E-02
   1 F= -.49481253E+03 E0= -.49481253E+03  d E =-.679768E-55  mag=     2.0000
  in kB      -1.34117   -77.97202    -1.32632     0.00000     0.00000    -0.00086
  largest force 5.3 meV/Å
```

The last point's cell, positions and forces are:

```
  volume of cell :      772.19
      direct lattice vectors                 reciprocal lattice vectors
     0.000000000 -7.240143600  0.000000000     0.000000000 -0.138118807  0.000000000
    -6.549354618 -0.000000000  0.022748229    -0.152717290 -0.000000000 -0.008778229
     0.936229570  0.000000000-16.287846923    -0.000213291 -0.000000000 -0.061407729

 POSITION                                       TOTAL-FORCE (eV/Angst)
 -----------------------------------------------------------------------------------
     -4.10535     -4.04601    -14.29623        -0.001164     -0.000812     -0.000404
     -0.18855     -5.45245     -0.11177         0.000140     -0.005329      0.000359
     -5.42457     -1.83238    -16.15333        -0.000140     -0.005329     -0.000359
     -1.50777     -0.42594     -1.96887         0.001164     -0.000812      0.000404
     -4.80253     -3.60095    -15.81994        -0.003809      0.001896     -0.002024
     -0.81060     -7.22102     -0.44516         0.003809      0.001896      0.002024
     -4.47859     -0.35418     -4.72923         0.000158      0.000988     -0.001341
     -4.11195     -3.85791     -1.54118         0.000651     -0.000104     -0.001096
     -1.50117     -0.23784    -14.72392        -0.000651     -0.000104      0.001096
     -1.13454     -3.97425    -11.53587        -0.000158      0.000988      0.001341
     -1.19408     -0.24247     -8.08471         0.000011      0.000881      0.000397
     -1.11037     -3.92857     -5.07215        -0.000229     -0.000060     -0.002196
     -4.41905     -3.86254     -8.18039        -0.000011      0.000881     -0.000397
     -4.50276     -0.30850    -11.19295         0.000229     -0.000060      0.002196
     -1.22905     -0.16831    -11.32238         0.000112     -0.000113      0.001287
     -1.14695     -3.76948     -8.26643        -0.000261     -0.000019      0.000065
     -4.46618     -0.14941     -7.99867         0.000261     -0.000019     -0.000065
     -4.38408     -3.78838     -4.94271        -0.000112     -0.000113     -0.001287
     -4.16946     -0.35365     -1.48944        -0.002220      0.004687     -0.000596
     -1.44367     -3.97372    -14.77565         0.002220      0.004687      0.000596
     -1.19191     -0.01179     -4.66928         0.000882     -0.000928     -0.001045
     -1.00901     -3.22056     -2.02779         0.000246     -0.001086     -0.000604
     -4.60411     -6.84063    -14.23731        -0.000246     -0.001086      0.000604
     -4.42122     -3.63187    -11.59582        -0.000882     -0.000928      0.001045
 -----------------------------------------------------------------------------------
    total drift:                               -0.000012     -0.014028      0.000097
```

The levels, in eV, are:

```
on the mesh  k = 0.0000 0.0000 0.0000  spin 1  highest filled 3.5938  lowest empty 4.8323
```

The gap is 4.8323 − 3.5938 = 1.2385 eV.

Step 5:

```
point 1
DAV:  26    -0.493600262053E+03   -0.10226E-05   -0.95019E-06  2208   0.178E-02
   1 F= -.49360026E+03 E0= -.49360026E+03  d E =-.199095E-11  mag=     2.0000
  in kB      -5.60100   -91.29575    -7.23227     0.00000     0.00000    -1.00665
  largest force 439.4 meV/Å
point 2
DAV:  17    -0.493437514511E+03   -0.10886E-05   -0.10276E-05  2048   0.198E-02
   1 F= -.49343751E+03 E0= -.49343751E+03  d E =-.882575E-11  mag=     2.0000
  in kB      -1.24606   -62.94770    -1.15886     0.00000     0.00000     1.20128
  largest force 2218.5 meV/Å
point 3
DAV:  15    -0.493664035884E+03   -0.85655E-06   -0.64874E-06  1864   0.198E-02
   1 F= -.49366404E+03 E0= -.49366404E+03  d E =-.482304E-49  mag=     2.0000
  in kB      -2.37066   -86.49885    -2.53941     0.00000     0.00000    -0.06243
  largest force 257.0 meV/Å
point 4
DAV:  13    -0.493719811585E+03    0.32906E-07   -0.20555E-06  1624   0.184E-02
   1 F= -.49371981E+03 E0= -.49371981E+03  d E =-.177106E-48  mag=     2.0000
  in kB      -1.41742   -78.06104    -1.21379     0.00000     0.00000     0.25797
  largest force 62.7 meV/Å
point 5
DAV:  14    -0.493738150179E+03   -0.66651E-07   -0.12589E-06  1536   0.183E-02
   1 F= -.49373815E+03 E0= -.49373815E+03  d E =-.275496E-48  mag=     2.0000
  in kB      -1.83856   -70.93943    -1.64937     0.00000     0.00000     0.14937
  largest force 64.5 meV/Å
point 6
DAV:  14    -0.493722567478E+03    0.17957E-06   -0.12294E-06  1544   0.167E-02
   1 F= -.49372257E+03 E0= -.49372257E+03  d E =-.725975E-48  mag=     2.0000
  in kB      -1.13394   -70.00076    -1.13868     0.00000     0.00000     0.11502
  largest force 116.8 meV/Å
point 7
DAV:  12    -0.493741538084E+03    0.27120E-06   -0.40013E-06  1816   0.152E-02
   1 F= -.49374154E+03 E0= -.49374154E+03  d E =-.814586E-45  mag=     2.0000
  in kB      -1.46568   -73.04330    -1.52401     0.00000     0.00000     0.00452
  largest force 29.8 meV/Å
point 8
DAV:  11    -0.493741153083E+03   -0.91680E-06   -0.14220E-06  1560   0.145E-02
   1 F= -.49374115E+03 E0= -.49374115E+03  d E =-.253887E-42  mag=     2.0000
  in kB      -1.16222   -72.67111    -1.00072     0.00000     0.00000     0.05899
  largest force 28.4 meV/Å
point 9
DAV:  10    -0.493741863920E+03    0.54930E-07   -0.41590E-06  1920   0.158E-02
   1 F= -.49374186E+03 E0= -.49374186E+03  d E =-.713214E-44  mag=     2.0000
  in kB      -1.14781   -72.61250    -1.05479     0.00000     0.00000     0.01801
  largest force 30.3 meV/Å
point 10
DAV:   9    -0.493741772247E+03    0.98050E-06   -0.10081E-05  2608   0.197E-02
   1 F= -.49374177E+03 E0= -.49374177E+03  d E =-.565812E-42  mag=     2.0000
  in kB      -1.37437   -72.32409    -1.36596     0.00000     0.00000    -0.00621
  largest force 17.2 meV/Å
```

The last point's cell, positions and forces are:

```
  volume of cell :      782.70
      direct lattice vectors                 reciprocal lattice vectors
    -0.000000000 -7.457347900  0.000000000     0.000000000 -0.134095930  0.000000000
    -6.498656382 -0.000000000  0.013985838    -0.153896573  0.000000000 -0.008647992
     0.907661239  0.000000000-16.152414119    -0.000133254  0.000000000 -0.061917738

 POSITION                                       TOTAL-FORCE (eV/Angst)
 -----------------------------------------------------------------------------------
     -4.09038     -4.18050    -14.19417         0.003183      0.003015      0.001713
     -0.20924     -5.65426     -0.12543         0.000682     -0.005237     -0.003492
     -5.38176     -1.92559    -16.01300        -0.000682     -0.005237      0.003492
     -1.50062     -0.45182     -1.94426        -0.003183      0.003015     -0.001713
     -4.77427     -3.68222    -15.70792         0.005998      0.015701      0.003459
     -0.81673     -7.41089     -0.43051        -0.005998      0.015701     -0.003459
     -4.47147     -0.49877     -4.67859         0.000943      0.002404     -0.001595
     -4.06874     -3.94205     -1.55207        -0.000787      0.000045      0.001497
     -1.52225     -0.21337    -14.58636         0.000787      0.000045     -0.001497
     -1.11952     -4.22745    -11.45984        -0.000943      0.002404      0.001595
     -1.20670     -0.36941     -7.98651         0.000801      0.005344     -0.000946
     -1.09903     -4.15119     -5.04943        -0.000074      0.011990      0.000862
     -4.38429     -4.09809     -8.15192        -0.000801      0.005344      0.000946
     -4.49197     -0.42252    -11.08900         0.000074      0.011990     -0.000862
     -1.24370     -0.08752    -11.20306         0.000698     -0.001784      0.001608
     -1.13681     -3.73175     -8.21809        -0.000634     -0.008250      0.002821
     -4.45418     -0.00308     -7.92034         0.000634     -0.008250     -0.002821
     -4.34730     -3.81620     -4.93537        -0.000698     -0.001784     -0.001608
     -4.16682     -0.46874     -1.44244         0.000336     -0.008825      0.000133
     -1.42417     -4.19741    -14.69599        -0.000336     -0.008825     -0.000133
     -1.20533     -7.37847     -4.60739         0.001593     -0.012111      0.000126
     -0.99115     -3.18901     -2.05831        -0.000552     -0.002293     -0.001178
     -4.59984     -6.91769    -14.08012         0.000552     -0.002293      0.001178
     -4.38566     -3.64979    -11.53104        -0.001593     -0.012111     -0.000126
 -----------------------------------------------------------------------------------
    total drift:                               -0.000002      0.030297      0.000089
```

The levels, in eV, are:

```
on the mesh  k = 0.0000 0.0000 0.0000  spin 1  highest filled 3.4406  lowest empty 4.7988
```

The gap is 4.7988 − 3.4406 = 1.3582 eV.

The table follows the longest of each kind of bond that the unstrained crystal has, which are the contacts within 1.2 times an atom's nearest distance and under 1 Å longer than the sum of the covalent radii, or else under 1.1 times that sum, counting only a cation's distances to anions. Together, the steps are:

| strain (%) | stress (GPa) | energy (meV/atom) | volume (Å³/atom) | space group | gap on the mesh (eV) | cell's moment (μB) | largest atom's moment (μB) | longest Ba–N (Å) | longest Ba–Se (Å) | longest V–N (Å) | longest V–Se (Å) |
| --- | --- | --- | --- | --- | --- | --- | --- | --- | --- | --- | --- |
| 0.00 | -0.013 | 0.00 | 29.711 | P21 | 0.742 | 2.00 | 0.74 | 3.161 | 3.645 | 1.941 | 2.612 |
| 3.00 | 2.962 | 8.53 | 30.335 | P21 | 0.862 | 2.00 | 0.75 | 3.165 | 3.613 | 1.980 | 2.615 |
| 6.09 | 5.274 | 32.17 | 30.965 | P21 | 0.983 | 2.00 | 0.76 | 3.165 | 3.580 | 2.029 | 2.614 |
| 9.27 | 6.921 | 67.71 | 31.597 | P21 | 1.114 | 2.00 | 0.77 | 3.151 | 3.660 | 2.091 | 2.609 |
| 12.55 | 7.657 | 111.27 | 32.174 | P21 | 1.238 | 2.00 | 0.77 | 3.103 | 3.938 | 2.176 | 2.598 |
| 15.93 | 7.094 | 155.89 | 32.612 | P21 | 1.358 | 2.00 | 0.76 | 3.229 | 4.254 | 2.291 | 2.580 |

In the relaxed steps the other five stresses stay within 0.007 GPa of the unstrained cell's. The first step's rise in stress over its strain is 99.1 GPa, where the elastic tensor, calculated separately, gives 112.1 for a very small one. The work of a step is the mean of stress times volume at its two ends, times its logarithmic strain, summed over the components. Up to step 4 that comes to 109.8 meV per atom, against a rise in energy of 111.3.

The highest stress is 7.66 GPa, at step 4, so the peak lies at a strain between 9.3 and 15.9%. If the curve bends downwards, no step rises by more than the one before it, so the peak is at most 2 × 6.921 − 5.274 = 8.57 GPa. The strength is then 7.66 to 8.57 GPa. At step 5 the bond that has stretched most in proportion, which need not be the longest, is Ba–Se, from 3.26 Å at rest to 4.25.

### The pull along [1 0 0]

In Cartesian axes the pull is along (1.00, 0.00, 0.00). Each step adds a strain of 3% to the last cell. At step 4 the stress fell when the relaxation started from the guess, so that run is set aside, and from that step on the listings are of runs without one.

Step 1:

```
point 1
DAV:  27    -0.497342960589E+03   -0.54424E-06   -0.19997E-06  1600   0.160E-02
   1 F= -.49734296E+03 E0= -.49734296E+03  d E =-.435881E-40  mag=     2.0000
  in kB     -21.35028    -0.57794    -1.02398     0.00000     0.00000     0.04122
  largest force 44.0 meV/Å
point 2
DAV:  10    -0.497344106343E+03   -0.22962E-06   -0.45027E-06  1688   0.140E-02
   1 F= -.49734411E+03 E0= -.49734411E+03  d E =-.309711E-32  mag=     2.0000
  in kB     -21.27962    -1.44313    -1.42809     0.00000     0.00000    -0.04099
  largest force 9.2 meV/Å
```

The last point's cell, positions and forces are:

```
  volume of cell :      727.51
      direct lattice vectors                 reciprocal lattice vectors
    -0.000000000 -6.418842886  0.000000000     0.000000000 -0.155791319  0.000000000
    -6.853684071 -0.000000000 -0.004787877    -0.145901338  0.000000000 -0.008004373
     0.907213587  0.000000000-16.536419857     0.000042244 -0.000000000 -0.060470264

 POSITION                                       TOTAL-FORCE (eV/Angst)
 -----------------------------------------------------------------------------------
     -4.30272     -3.47600    -14.52814         0.001689      0.006820     -0.004929
     -0.07386     -4.87210     -0.04998         0.004414      0.002446      0.001124
     -5.87261     -1.66268    -16.49123        -0.004414      0.002446     -0.001124
     -1.64375     -0.26658     -2.01307        -0.001689      0.006820      0.004929
     -5.03040     -3.27680    -16.09755        -0.004963     -0.007167     -0.002811
     -0.91607     -0.06737     -0.44366         0.004963     -0.007167      0.002811
     -4.74570     -0.16334     -4.80755        -0.000002      0.000210      0.001221
     -4.27951     -3.40126     -1.58026         0.000230      0.001312      0.002544
     -1.66696     -0.19183    -14.96095        -0.000230      0.001312     -0.002544
     -1.20077     -3.37276    -11.73366         0.000002      0.000210     -0.001221
     -1.30270     -0.14943     -8.22873        -0.000998     -0.000092      0.001128
     -1.18765     -3.34870     -5.18374        -0.000173     -0.000077      0.001625
     -4.64377     -3.35885     -8.31248         0.000998     -0.000092     -0.001128
     -4.75882     -0.13928    -11.35747         0.000173     -0.000077     -0.001625
     -1.32883     -0.16077    -11.49564         0.000529     -0.000975      0.001724
     -1.22900     -3.35959     -8.38810        -0.000610     -0.001088      0.000108
     -4.71747     -0.15017     -8.15310         0.000610     -0.001088     -0.000108
     -4.61764     -3.37019     -5.04557        -0.000529     -0.000975     -0.001724
     -4.37042     -0.18988     -1.55188         0.004668     -0.003526     -0.003174
     -1.57605     -3.39930    -14.98933        -0.004668     -0.003526      0.003174
     -1.29279     -0.12752     -4.76040        -0.000651     -0.000647     -0.002734
     -1.09371     -3.19057     -2.04337        -0.000124      0.002785     -0.004847
     -4.85276     -6.40000    -14.49784         0.000124      0.002785      0.004847
     -4.65368     -3.33694    -11.78081         0.000651     -0.000647      0.002734
 -----------------------------------------------------------------------------------
    total drift:                                0.000000     -0.000047      0.000003
```

The levels, in eV, are:

```
on the mesh  k = 0.3333 0.0000 0.0000  spin 1  highest filled 4.4348  lowest empty 5.4254
on the mesh  k = 0.0000 0.0000 0.0000  spin 1  highest filled 4.3191  lowest empty 5.1171
```

The gap is 5.1171 − 4.4348 = 0.6823 eV.

Step 2:

```
point 1
DAV:  27    -0.496974406908E+03   -0.81502E-07   -0.30094E-06  1592   0.166E-02
   1 F= -.49697441E+03 E0= -.49697441E+03  d E =-.256267E-28  mag=     2.0000
  in kB     -35.19413    -0.55750    -0.90457     0.00000     0.00000    -0.00775
  largest force 69.7 meV/Å
point 2
DAV:  13    -0.496975805980E+03   -0.10252E-05   -0.27251E-06  1616   0.147E-02
   1 F= -.49697581E+03 E0= -.49697581E+03  d E =-.479514E-17  mag=     2.0000
  in kB     -35.10884    -1.34286    -1.39604     0.00000     0.00000    -0.07706
  largest force 22.6 meV/Å
point 3
DAV:  10    -0.496976127904E+03   -0.87530E-06   -0.38885E-06  1760   0.161E-02
   1 F= -.49697613E+03 E0= -.49697613E+03  d E =-.460607E-11  mag=     2.0000
  in kB     -34.91770    -1.41850    -1.40421     0.00000     0.00000    -0.00416
  largest force 4.7 meV/Å
```

The last point's cell, positions and forces are:

```
  volume of cell :      742.75
      direct lattice vectors                 reciprocal lattice vectors
     0.000000000 -6.406738293  0.000000000     0.000000000 -0.156085664  0.000000000
    -7.059312226  0.000000000  0.007266825    -0.141665406 -0.000000000 -0.008302594
     0.962537012 -0.000000000-16.423565847    -0.000062682 -0.000000000 -0.060891791

 POSITION                                       TOTAL-FORCE (eV/Angst)
 -----------------------------------------------------------------------------------
     -4.39219     -3.44833    -14.42861        -0.003103      0.000825     -0.000774
     -0.05487     -4.88310     -0.04304        -0.000802      0.003724      0.001984
     -6.04191     -1.67973    -16.37326         0.000802      0.003724     -0.001984
     -1.70458     -0.24496     -1.98769         0.003103      0.000825      0.000774
     -5.16974     -3.28372    -15.98058        -0.001019     -0.002011      0.002441
     -0.92703     -0.08035     -0.43572         0.001019     -0.002011     -0.002441
     -4.86880     -0.15575     -4.76954         0.000706     -0.000886     -0.001125
     -4.40422     -3.38591     -1.52881        -0.002503      0.000414     -0.002213
     -1.69256     -0.18254    -14.88749         0.002503      0.000414      0.002213
     -1.22798     -3.35911    -11.64676        -0.000706     -0.000886      0.001125
     -1.33472     -0.14467     -8.17523         0.002771     -0.000359      0.001395
     -1.19224     -3.34007     -5.12211        -0.001083      0.000670      0.000551
     -4.76205     -3.34804     -8.24107        -0.002771     -0.000359     -0.001395
     -4.90454     -0.13670    -11.29418         0.001083      0.000670     -0.000551
     -1.33779     -0.15460    -11.43389        -0.004287      0.000191     -0.001927
     -1.26094     -3.34852     -8.31747         0.002441     -0.001492      0.000550
     -4.83584     -0.14515     -8.09883        -0.002441     -0.001492     -0.000550
     -4.75898     -3.35797     -4.98241         0.004287      0.000191      0.001927
     -4.43378     -0.18194     -1.54029        -0.002389      0.000463      0.001177
     -1.66299     -3.38531    -14.87601         0.002389      0.000463     -0.001177
     -1.30391     -0.12747     -4.72152         0.003096     -0.001765      0.001710
     -1.18510     -3.21338     -1.98997         0.002125      0.000226     -0.000983
     -4.91167     -0.01001    -14.42633        -0.002125      0.000226      0.000983
     -4.79287     -3.33084    -11.69478        -0.003096     -0.001765     -0.001710
 -----------------------------------------------------------------------------------
    total drift:                               -0.000002      0.002445      0.000005
```

The levels, in eV, are:

```
on the mesh  k = 0.3333 0.0000 0.0000  spin 1  highest filled 4.3896  lowest empty 5.3182
on the mesh  k = 0.0000 0.0000 0.0000  spin 1  highest filled 4.2811  lowest empty 5.0102
```

The gap is 5.0102 − 4.3896 = 0.6206 eV.

Step 3:

```
point 1
DAV:  27    -0.496451598600E+03   -0.34067E-06   -0.44521E-06  1624   0.189E-02
   1 F= -.49645160E+03 E0= -.49645160E+03  d E =-.141237E-34  mag=     1.9999
  in kB     -41.51247    -0.66561    -0.70532     0.00000     0.00000    -0.22881
  largest force 67.8 meV/Å
point 2
DAV:  12    -0.496455617978E+03   -0.77391E-06   -0.69267E-06  1920   0.187E-02
   1 F= -.49645562E+03 E0= -.49645562E+03  d E =-.574927E-23  mag=     2.0000
  in kB     -41.18459    -1.38268    -1.34993     0.00000     0.00000    -0.08050
  largest force 28.4 meV/Å
point 3
DAV:  11    -0.496455960172E+03   -0.96096E-06   -0.42854E-06  1648   0.164E-02
   1 F= -.49645596E+03 E0= -.49645596E+03  d E =-.232369E-17  mag=     2.0000
  in kB     -40.99809    -1.34602    -1.35223     0.00000     0.00000     0.01042
  largest force 12.8 meV/Å
point 4
DAV:  11    -0.496456102081E+03   -0.48577E-06   -0.29586E-06  1664   0.138E-02
   1 F= -.49645610E+03 E0= -.49645610E+03  d E =-.132228E-15  mag=     2.0000
  in kB     -41.04550    -1.27634    -1.37814     0.00000     0.00000     0.03271
  largest force 8.1 meV/Å
```

The last point's cell, positions and forces are:

```
  volume of cell :      758.22
      direct lattice vectors                 reciprocal lattice vectors
    -0.000000000 -6.394184663  0.000000000     0.000000000 -0.156392105  0.000000000
    -7.271211197  0.000000000  0.037497288    -0.137574747  0.000000000 -0.008935006
     1.059512536 -0.000000000-16.313605471    -0.000316219  0.000000000 -0.061319065

 POSITION                                       TOTAL-FORCE (eV/Angst)
 -----------------------------------------------------------------------------------
     -4.45920     -3.40894    -14.31086        -0.002368      0.000099     -0.001314
     -0.03067     -4.89869     -0.03428         0.000802      0.004920      0.000751
     -6.18103     -1.70160    -16.24182        -0.000802      0.004920     -0.000751
     -1.75250     -0.21185     -1.96525         0.002368      0.000099      0.001314
     -5.27768     -3.29220    -15.84976        -0.001311     -0.007819      0.001782
     -0.93401     -0.09511     -0.42635         0.001311     -0.007819     -0.001782
     -4.89778     -0.14840     -4.73946        -0.000076      0.000015     -0.000064
     -4.53567     -3.36370     -1.46229        -0.001083      0.000642     -0.001245
     -1.67603     -0.16661    -14.81382         0.001083      0.000642      0.001245
     -1.31392     -3.34549    -11.53665         0.000076      0.000015      0.000064
     -1.36892     -0.14214     -8.11671        -0.004160      0.000168     -0.001377
     -1.06186     -3.33240     -5.04500         0.000721      0.000093     -0.001220
     -4.84278     -3.33923     -8.15940         0.004160      0.000168      0.001377
     -5.14984     -0.13531    -11.23111        -0.000721      0.000093      0.001220
     -1.25761     -0.14819    -11.37108         0.003375      0.000705      0.000431
     -1.30302     -3.33956     -8.23472         0.000440      0.000932     -0.000125
     -4.90868     -0.14247     -8.04139        -0.000440      0.000932      0.000125
     -4.95409     -3.34529     -4.90503        -0.003375      0.000705     -0.000431
     -4.46711     -0.16536     -1.53452        -0.001490     -0.000148     -0.000679
     -1.74459     -3.36245    -14.74159         0.001490     -0.000148      0.000679
     -1.31295     -0.12966     -4.68326        -0.004907      0.000391     -0.001229
     -1.28741     -3.24793     -1.92657         0.001147      0.000001     -0.000695
     -4.92429     -0.05084    -14.34954        -0.001147      0.000001      0.000695
     -4.89875     -3.32675    -11.59285         0.004907      0.000391      0.001229
 -----------------------------------------------------------------------------------
    total drift:                               -0.000000      0.005188     -0.000001
```

The levels, in eV, are:

```
on the mesh  k = 0.3333 0.0000 0.0000  spin 1  highest filled 4.3271  lowest empty 5.2504
on the mesh  k = 0.0000 0.0000 0.0000  spin 1  highest filled 4.2244  lowest empty 4.9574
```

The gap is 4.9574 − 4.3271 = 0.6303 eV.

Step 4:

```
point 1
DAV:  28    -0.495798713603E+03    0.46799E-06   -0.92994E-06  1632   0.241E-02
   1 F= -.49579871E+03 E0= -.49579871E+03  d E =-.576137E-20  mag=     1.9999
  in kB     -53.46920    -6.61381    -8.48890     0.00000     0.00000    -1.67585
  largest force 269.6 meV/Å
point 2
DAV:  13    -0.495887777813E+03   -0.74992E-06   -0.38590E-06  1624   0.175E-02
   1 F= -.49588778E+03 E0= -.49588778E+03  d E =-.772020E-54  mag=     2.0000
  in kB     -40.99233    -2.29681    -1.94957     0.00000     0.00000    -0.36385
  largest force 109.3 meV/Å
point 3
DAV:  15    -0.495855828390E+03   -0.11194E-05   -0.73355E-06  1784   0.165E-02
   1 F= -.49585583E+03 E0= -.49585583E+03  d E =-.517960E-50  mag=     2.0000
  in kB     -32.97561     0.96691     3.83118     0.00000     0.00000     0.62611
  largest force 183.4 meV/Å
point 4
DAV:  15    -0.495902365655E+03   -0.38253E-06   -0.95488E-07  1536   0.161E-02
   1 F= -.49590237E+03 E0= -.49590237E+03  d E =-.309280E-13  mag=     2.0000
  in kB     -41.35573    -1.11597    -1.23351     0.00000     0.00000    -0.04019
  largest force 41.3 meV/Å
point 5
DAV:  15    -0.495910328222E+03   -0.41713E-06   -0.20504E-06  1544   0.140E-02
   1 F= -.49591033E+03 E0= -.49591033E+03  d E =-.330904E-11  mag=     2.0000
  in kB     -38.74776    -1.68529    -1.34619     0.00000     0.00000    -0.09255
  largest force 43.1 meV/Å
point 6
DAV:  11    -0.495910747629E+03   -0.11838E-05   -0.75592E-06  2160   0.168E-02
   1 F= -.49591075E+03 E0= -.49591075E+03  d E =-.106622E-47  mag=     2.0000
  in kB     -37.67155    -1.33317    -1.26970     0.00000     0.00000     0.06523
  largest force 15.7 meV/Å
point 7
DAV:   8    -0.495911178388E+03   -0.87944E-06   -0.80590E-06  2512   0.157E-02
   1 F= -.49591118E+03 E0= -.49591118E+03  d E =-.510844E-48  mag=     2.0000
  in kB     -38.08642    -1.12760    -1.31618     0.00000     0.00000     0.10810
  largest force 14.6 meV/Å
point 8
DAV:   7    -0.495911229789E+03    0.51533E-06   -0.86148E-06  2672   0.224E-02
   1 F= -.49591123E+03 E0= -.49591123E+03  d E =-.734889E-48  mag=     2.0000
  in kB     -38.34161    -1.24821    -1.30980     0.00000     0.00000     0.06105
  largest force 7.4 meV/Å
point 9
DAV:  20    -0.495887727989E+03   -0.20051E-06   -0.44128E-06  1560   0.166E-02
   1 F= -.49588773E+03 E0= -.49588773E+03  d E =-.167375E-11  mag=     2.0000
  in kB     -42.29319    -2.21058    -1.83288     0.00000     0.00000    -0.83166
  largest force 250.5 meV/Å
point 10
DAV:  19    -0.495911100592E+03   -0.93092E-06   -0.65490E-06  1696   0.140E-02
   1 F= -.49591110E+03 E0= -.49591110E+03  d E =-.968856E-45  mag=     2.0000
  in kB     -38.62464    -1.46214    -1.26877     0.00000     0.00000     0.04538
  largest force 9.1 meV/Å
```

The last point's cell, positions and forces are:

```
  volume of cell :      772.91
      direct lattice vectors                 reciprocal lattice vectors
    -0.000000000 -6.369068512  0.000000000     0.000000000 -0.157008831  0.000000000
    -7.489612574  0.000000000  0.075608533    -0.133615986  0.000000000 -0.009681021
     1.174829796 -0.000000000-16.214822233    -0.000623042  0.000000000 -0.061717110

 POSITION                                       TOTAL-FORCE (eV/Angst)
 -----------------------------------------------------------------------------------
     -4.51837     -3.34441    -14.19934         0.000842     -0.001926     -0.000769
     -0.00757     -4.90405     -0.01790        -0.000206      0.003755     -0.000487
     -6.30721     -1.71952    -16.12132         0.000206      0.003755      0.000487
     -1.79641     -0.15988     -1.93987        -0.000842     -0.001926      0.000769
     -5.37168     -3.29648    -15.72728         0.003598     -0.008330      0.000583
     -0.94310     -0.11194     -0.41193        -0.003598     -0.008330     -0.000583
     -4.83227     -0.14293     -4.72139         0.002151      0.000757     -0.000347
     -4.67629     -3.33333     -1.39946        -0.000172      0.001543      0.002797
     -1.63849     -0.14880    -14.73975         0.000172      0.001543     -0.002797
     -1.48251     -3.32746    -11.41782        -0.002151      0.000757      0.000347
     -1.44041     -0.13987     -8.07004        -0.005627      0.000777     -0.000419
     -0.93469     -3.32016     -4.96771         0.000606      0.000521      0.001507
     -4.87438     -3.32440     -8.06917         0.005627      0.000777      0.000419
     -5.38009     -0.13562    -11.17150        -0.000606      0.000521     -0.001507
     -1.14607     -0.14277    -11.31382         0.001398      0.000712      0.001492
     -1.39708     -3.32453     -8.14638        -0.005759      0.001000      0.002912
     -4.91770     -0.13999     -7.99283         0.005759      0.001000     -0.002912
     -5.16872     -3.32730     -4.82540        -0.001398      0.000712     -0.001492
     -4.48519     -0.14661     -1.52926         0.003399      0.000919      0.001045
     -1.82959     -3.33115    -14.60996        -0.003399      0.000919     -0.001045
     -1.39040     -0.13349     -4.65393        -0.001218      0.000987     -0.002731
     -1.38011     -3.28792     -1.86881        -0.003585     -0.000715      0.002969
     -4.93467     -0.10339    -14.27041         0.003585     -0.000715     -0.002969
     -4.92438     -3.31803    -11.48528         0.001218      0.000987      0.002731
 -----------------------------------------------------------------------------------
    total drift:                               -0.000001      0.000697      0.000001
```

The levels, in eV, are:

```
on the mesh  k = 0.3333 0.0000 0.0000  spin 1  highest filled 4.2665  lowest empty 5.2034
on the mesh  k = 0.0000 0.3333 0.0000  spin 1  highest filled 4.0720  lowest empty 4.9134
```

The gap is 4.9134 − 4.2665 = 0.6469 eV.

The table follows the longest of each kind of bond that the unstrained crystal has, which are the contacts within 1.2 times an atom's nearest distance and under 1 Å longer than the sum of the covalent radii, or else under 1.1 times that sum, counting only a cation's distances to anions. Together, the steps are:

| strain (%) | stress (GPa) | energy (meV/atom) | volume (Å³/atom) | space group | gap on the mesh (eV) | cell's moment (μB) | largest atom's moment (μB) | longest Ba–N (Å) | longest Ba–Se (Å) | longest V–N (Å) | longest V–Se (Å) |
| --- | --- | --- | --- | --- | --- | --- | --- | --- | --- | --- | --- |
| 0.00 | -0.007 | 0.00 | 29.711 | P21 | 0.742 | 2.00 | 0.74 | 3.161 | 3.645 | 1.941 | 2.612 |
| 3.00 | 1.980 | 5.79 | 30.313 | P21 | 0.682 | 2.00 | 0.75 | 3.244 | 3.704 | 1.941 | 2.616 |
| 6.09 | 3.346 | 21.12 | 30.948 | P21 | 0.621 | 2.00 | 0.76 | 3.374 | 3.871 | 1.937 | 2.624 |
| 9.27 | 3.962 | 42.79 | 31.593 | P21 | 0.630 | 2.00 | 0.78 | 3.554 | 4.047 | 1.930 | 2.638 |
| 12.56 | 3.723 | 65.50 | 32.205 | P21 | 0.647 | 2.00 | 0.79 | 3.753 | 4.236 | 1.916 | 2.657 |

In the relaxed steps the other five stresses stay within 0.019 GPa of the unstrained cell's. The first step's rise in stress over its strain is 66.2 GPa, where the elastic tensor, calculated separately, gives 77.8 for a very small one. The work of a step is the mean of stress times volume at its two ends, times its logarithmic strain, summed over the components. Up to step 3 that comes to 41.7 meV per atom, against a rise in energy of 42.8.

The highest stress is 3.96 GPa, at step 3, so the peak lies at a strain between 6.1 and 12.6%. If the curve bends downwards, no step rises by more than the one before it, so the peak is at most 2 × 3.346 − 1.980 = 4.71 GPa. The strength is then 3.96 to 4.71 GPa. At step 4 the bond that has stretched most in proportion, which need not be the longest, is Ba–Se, from 3.33 Å at rest to 4.24.

### The shear on (0 0 1) along [0 −1 0]

In Cartesian axes the plane's normal is (0.00, 0.00, 1.00), and the side that it faces slides along (0.00, -1.00, 0.00). Each step adds a strain of 4% to the last cell. At step 5 the stress fell when the relaxation started from the guess, so that run is set aside, and from that step on the listings are of runs without one.

Step 1:

```
point 1
DAV:  27    -0.497421023654E+03   -0.62719E-06   -0.16560E-06  1992   0.152E-02
   1 F= -.49742102E+03 E0= -.49742102E+03  d E =-.282500E-17  mag=     2.0000
  in kB      -1.35728    -1.41850    -1.44513    -0.02382     6.86518     0.06957
  largest force 27.9 meV/Å
point 2
DAV:   8    -0.497421373400E+03    0.75275E-07   -0.44801E-06  2328   0.167E-02
   1 F= -.49742137E+03 E0= -.49742137E+03  d E =-.970096E-65  mag=     2.0000
  in kB      -1.46387    -1.40243    -1.43191     0.00114     6.91980    -0.01264
  largest force 15.4 meV/Å
point 3
DAV:   6    -0.497421365608E+03   -0.39407E-06   -0.25458E-06  2096   0.158E-02
   1 F= -.49742137E+03 E0= -.49742137E+03  d E =-.299079E-58  mag=     2.0000
  in kB      -1.44765    -1.41022    -1.42684    -0.00103     6.93130     0.00261
  largest force 8.3 meV/Å
```

The last point's cell, positions and forces are:

```
  volume of cell :      712.56
      direct lattice vectors                 reciprocal lattice vectors
    -0.018393290 -6.431883425 -0.000019180     0.000453359 -0.155476733 -0.006219060
    -6.651480960 -0.019023822 -0.009285026    -0.150332732  0.000429931 -0.007848948
     0.871462727  0.668728136-16.654699480     0.000083810 -0.000000061 -0.060038730

 POSITION                                       TOTAL-FORCE (eV/Angst)
 -----------------------------------------------------------------------------------
     -4.22119     -2.85863    -14.62144         0.000107      0.000161     -0.001197
     -0.09848     -4.87458     -0.05308        -0.000026     -0.000201     -0.001498
     -5.70268     -1.00437    -16.60805        -0.000543      0.000471     -0.001427
     -1.57270     -0.25668     -2.04451        -0.000703     -0.001631     -0.000420
     -4.89232     -2.63204    -16.21089        -0.000518      0.001543      0.008181
     -0.90255     -0.05608     -0.45087         0.000576      0.000792      0.001333
     -4.60743      0.01772     -4.84964         0.000196      0.000129      0.000718
     -4.15943     -3.38187     -1.61817         0.000675     -0.000269     -0.001091
     -1.63787      0.42126    -15.05717         0.000298      0.000086     -0.001055
     -1.17653     -2.92207    -11.81735        -0.000163     -0.000226     -0.001259
     -1.26674      0.17030     -8.28853        -0.000003      0.000183      0.000591
     -1.16185     -3.17182     -5.24548         0.000085     -0.000392      0.000117
     -4.51778     -3.04199     -8.37765        -0.000010     -0.000168     -0.000519
     -4.62197      0.32407    -11.42289         0.000006      0.000522     -0.000746
     -1.29965      0.29401    -11.55959        -0.000167     -0.001588     -0.001654
     -1.20043     -3.03748     -8.45810         0.000021      0.000473      0.000490
     -4.58421      0.16401     -8.20550         0.000458     -0.000652      0.000027
     -4.48568     -3.18991     -5.10854         0.000133      0.001049     -0.000374
     -4.28671     -0.15407     -1.57231         0.000687      0.001109     -0.001292
     -1.51020     -2.79871    -15.08958        -0.000930      0.000558      0.001935
     -1.26382      0.03811     -4.79217        -0.000427      0.001093     -0.000614
     -1.02134     -3.13722     -2.09088        -0.000477     -0.003060      0.000417
     -4.79446     -5.79193    -14.56778         0.000025      0.000591     -0.000618
     -4.52158     -2.85997    -11.85779         0.000699     -0.000572     -0.000045
 -----------------------------------------------------------------------------------
    total drift:                                0.000323      0.001833      0.003792
```

The levels, in eV, are:

```
on the mesh  k = 0.3333 0.0000 0.0000  spin 1  highest filled 4.4972  lowest empty 5.5415
on the mesh  k = 0.0000 0.0000 0.0000  spin 1  highest filled 4.3755  lowest empty 5.2347
```

The gap is 5.2347 − 4.4972 = 0.7375 eV.

Step 2:

```
point 1
DAV:  26    -0.497236036679E+03   -0.91240E-06   -0.26782E-06  2072   0.128E-02
   1 F= -.49723604E+03 E0= -.49723604E+03  d E =-.687565E-15  mag=     2.0000
  in kB      -1.52579    -1.45447    -1.43802    -0.04328    13.85035     0.11813
  largest force 30.6 meV/Å
point 2
DAV:  10    -0.497236374641E+03   -0.72503E-06   -0.11859E-06  1912   0.155E-02
   1 F= -.49723637E+03 E0= -.49723637E+03  d E =-.724394E-57  mag=     2.0000
  in kB      -1.47820    -1.42805    -1.47396     0.02812    13.88488    -0.00483
  largest force 11.7 meV/Å
point 3
DAV:   7    -0.497236343499E+03   -0.75503E-06   -0.12676E-06  1920   0.134E-02
   1 F= -.49723634E+03 E0= -.49723634E+03  d E =-.651146E-14  mag=     2.0000
  in kB      -1.42901    -1.39153    -1.43770    -0.00422    13.87612     0.01491
  largest force 3.4 meV/Å
```

The last point's cell, positions and forces are:

```
  volume of cell :      711.11
      direct lattice vectors                 reciprocal lattice vectors
    -0.038892479 -6.429271722 -0.000070579     0.000974163 -0.155544368 -0.012445720
    -6.644439444 -0.040120813 -0.018657058    -0.150485876  0.000910415 -0.007623668
     0.851305966  1.337124316-16.644505324     0.000168678 -0.000000361 -0.060071289

 POSITION                                       TOTAL-FORCE (eV/Angst)
 -----------------------------------------------------------------------------------
     -4.25108     -2.22169    -14.61601        -0.000772     -0.001167      0.001043
     -0.11088     -4.87938     -0.05144         0.000958      0.000281      0.000727
     -5.72497     -0.35862    -16.60667        -0.001088      0.001256      0.000156
     -1.57016     -0.23868     -2.04945         0.001244      0.000541      0.001420
     -4.91809     -1.99082    -16.20582        -0.002249      0.001200     -0.001179
     -0.90446     -0.05425     -0.45199        -0.002261      0.002539      0.000090
     -4.61070      0.20466     -4.84904         0.000690      0.000117      0.000465
     -4.15596     -3.35121     -1.61980        -0.000443      0.000128     -0.001122
     -1.66930      1.04129    -15.06441        -0.000118      0.000499     -0.000415
     -1.19311     -2.45828    -11.82018         0.000326     -0.000928     -0.000632
     -1.28020      0.49460     -8.29234         0.000589     -0.000253      0.000278
     -1.16748     -2.98623     -5.25159         0.000863     -0.000936      0.000218
     -4.52623     -2.71265     -8.37615         0.000498     -0.001524     -0.000591
     -4.63537      0.78952    -11.42073        -0.000181     -0.000368     -0.000116
     -1.31722      0.75284    -11.55601         0.000559     -0.001144      0.000098
     -1.21332     -2.70209     -8.45813         0.000584     -0.001601     -0.000687
     -4.59353      0.48294     -8.20486         0.000010     -0.000889      0.000577
     -4.48827     -2.99644     -5.11655         0.000121     -0.000742     -0.000047
     -4.28643     -0.11673     -1.57242         0.001736      0.002272      0.000101
     -1.54106     -2.18515    -15.08652         0.000009      0.001017     -0.000505
     -1.27046      0.20194     -4.77900         0.000867      0.000672      0.000831
     -1.02139     -3.09676     -2.09636         0.000171      0.000794     -0.000956
     -4.84341     -5.19441    -14.55708        -0.001810      0.000618      0.000305
     -4.53615     -2.37582    -11.85599        -0.000306     -0.002382     -0.000059
 -----------------------------------------------------------------------------------
    total drift:                               -0.000809      0.006774     -0.000737
```

The levels, in eV, are:

```
on the mesh  k = 0.3333 0.0000 0.0000  spin 1  highest filled 4.5245  lowest empty 5.5511
on the mesh  k = 0.0000 0.0000 0.0000  spin 1  highest filled 4.4031  lowest empty 5.2493
```

The gap is 5.2493 − 4.5245 = 0.7248 eV.

Step 3:

```
point 1
DAV:  26    -0.496928505224E+03   -0.11504E-05   -0.27711E-06  2008   0.134E-02
   1 F= -.49692851E+03 E0= -.49692851E+03  d E =-.418881E-59  mag=     2.0000
  in kB      -1.55754    -1.40223    -1.45705     0.03615    20.89887     0.16150
  largest force 32.7 meV/Å
point 2
DAV:  10    -0.496928902040E+03   -0.69447E-06   -0.16489E-06  1984   0.170E-02
   1 F= -.49692890E+03 E0= -.49692890E+03  d E =-.581879E-12  mag=     2.0000
  in kB      -1.47331    -1.42002    -1.48485     0.01654    20.83049     0.01427
  largest force 11.3 meV/Å
point 3
DAV:   7    -0.496928881755E+03   -0.86313E-06   -0.20154E-06  2048   0.143E-02
   1 F= -.49692888E+03 E0= -.49692888E+03  d E =-.365102E-45  mag=     2.0000
  in kB      -1.43632    -1.40369    -1.43333    -0.00874    20.82738     0.01998
  largest force 3.1 meV/Å
```

The last point's cell, positions and forces are:

```
  volume of cell :      708.70
      direct lattice vectors                 reciprocal lattice vectors
    -0.066683375 -6.423951380 -0.000241618     0.001717012 -0.155684550 -0.018684614
    -6.632475818 -0.068390816 -0.039639465    -0.150746872  0.001565085 -0.007115534
     0.805811895  2.004827670-16.630640706     0.000359283 -0.000001469 -0.060112743

 POSITION                                       TOTAL-FORCE (eV/Angst)
 -----------------------------------------------------------------------------------
     -4.31024     -1.57563    -14.61391        -0.000159     -0.000000      0.000580
     -0.12459     -4.88490     -0.04831         0.000762      0.001050      0.000582
     -5.77407      0.27651    -16.61538        -0.001174      0.000981     -0.000904
     -1.56345     -0.21666     -2.05833         0.000658     -0.000281      0.000771
     -4.96842     -1.35691    -16.20786        -0.001185      0.000993      0.000969
     -0.90649     -0.05249     -0.45532        -0.002519      0.001200     -0.001406
     -4.62073      0.38977     -4.84966         0.000667     -0.000382     -0.000013
     -4.14178     -3.32195     -1.62256        -0.000609      0.000720     -0.000291
     -1.73324      1.66380    -15.07632        -0.000806      0.000796     -0.000489
     -1.22714     -1.99979    -11.83030        -0.000206     -0.000188      0.000363
     -1.31159      0.81488     -8.30034         0.000272     -0.000775     -0.000138
     -1.17601     -2.79908     -5.26395         0.000918     -0.000956     -0.000142
     -4.54209     -2.38882     -8.37936         0.001018     -0.000966     -0.000007
     -4.67098      1.24565    -11.41947         0.000120     -0.000321      0.000144
     -1.35921      1.20506    -11.54937        -0.000250     -0.001292      0.000387
     -1.23655     -2.36938     -8.46291         0.001390     -0.001473     -0.000537
     -4.61786      0.79471     -8.20739        -0.000122     -0.001029      0.000645
     -4.49111     -2.80327     -5.13465         0.001218     -0.000748     -0.000016
     -4.28248     -0.08115     -1.57569         0.000726      0.001792      0.000285
     -1.59901     -1.56774    -15.08783        -0.001060      0.001268     -0.000674
     -1.28482      0.36458     -4.76217         0.001064     -0.000432      0.000713
     -1.01278     -3.05577     -2.11052         0.001298      0.000644     -0.001328
     -4.93231     -4.61694    -14.54730        -0.002274      0.000209      0.001043
     -4.56733     -1.90007    -11.86639         0.000253     -0.000809     -0.000537
 -----------------------------------------------------------------------------------
    total drift:                               -0.003464      0.001104     -0.001442
```

The levels, in eV, are:

```
on the mesh  k = 0.3333 0.0000 0.0000  spin 1  highest filled 4.5763  lowest empty 5.5684
on the mesh  k = 0.0000 0.0000 0.0000  spin 1  highest filled 4.4523  lowest empty 5.2765
```

The gap is 5.2765 − 4.5763 = 0.7002 eV.

Step 4:

```
point 1
DAV:  27    -0.496503941400E+03   -0.90422E-07   -0.20784E-06  2032   0.156E-02
   1 F= -.49650394E+03 E0= -.49650394E+03  d E =-.826730E-11  mag=     2.0000
  in kB      -1.63382    -1.58649    -1.71147     0.04659    27.20692     0.09122
  largest force 54.1 meV/Å
point 2
DAV:  11    -0.496505354005E+03   -0.74459E-06   -0.34745E-06  2320   0.151E-02
   1 F= -.49650535E+03 E0= -.49650535E+03  d E =-.401861E-37  mag=     2.0000
  in kB      -1.46823    -1.41998    -1.44847     0.01200    27.05572     0.01789
  largest force 28.4 meV/Å
point 3
DAV:  11    -0.496505959232E+03   -0.72254E-06   -0.58746E-06  2928   0.150E-02
   1 F= -.49650596E+03 E0= -.49650596E+03  d E =-.626622E-28  mag=     2.0000
  in kB      -1.41489    -1.26424    -1.39462     0.00397    26.86993     0.00735
  largest force 30.5 meV/Å
point 4
DAV:   8    -0.496506110957E+03   -0.40745E-06   -0.22088E-06  2032   0.128E-02
   1 F= -.49650611E+03 E0= -.49650611E+03  d E =-.528573E-25  mag=     2.0000
  in kB      -1.44911    -1.41001    -1.42540     0.01624    26.81204     0.03835
  largest force 6.2 meV/Å
```

The last point's cell, positions and forces are:

```
  volume of cell :      705.16
      direct lattice vectors                 reciprocal lattice vectors
    -0.123556226 -6.413643507 -0.000885514     0.003319753 -0.155978125 -0.024944057
    -6.614581987 -0.125851711 -0.093355500    -0.151154268  0.002912730 -0.005830097
     0.692480125  2.672371703-16.618493861     0.000848942 -0.000008051 -0.060139845

 POSITION                                       TOTAL-FORCE (eV/Angst)
 -----------------------------------------------------------------------------------
     -4.45181     -0.82260    -14.63743        -0.001296     -0.002873     -0.004974
     -0.13556     -4.90839     -0.03031         0.002613      0.004515      0.002905
     -5.91860      0.85600    -16.68013        -0.000425     -0.003957     -0.000770
     -1.54893     -0.18399     -2.07252        -0.001778      0.001504      0.000491
     -5.09477     -0.75271    -16.24859         0.003461      0.004038      0.001492
     -0.90798     -0.05715     -0.46050        -0.001172     -0.003188     -0.005167
     -4.65572      0.56062     -4.85821        -0.000828      0.002907      0.002487
     -4.11356     -3.30631     -1.63978        -0.003411      0.001727      0.001289
     -1.88012      2.30170    -15.09918        -0.000210      0.000057      0.001708
     -1.32052     -1.54687    -11.86558        -0.000804      0.000099     -0.000746
     -1.39255      1.12555     -8.30679        -0.000142      0.000369     -0.000556
     -1.20342     -2.60961     -5.29635        -0.000354     -0.000650     -0.000247
     -4.58791     -2.08524     -8.41416        -0.000008      0.000663      0.000396
     -4.77167      1.66743    -11.41991        -0.000006      0.000723      0.000956
     -1.46961      1.64381    -11.52907        -0.001229     -0.000162     -0.000287
     -1.29355     -2.04129     -8.48862         0.000505      0.000413      0.000818
     -4.68776      1.08000     -8.22107        -0.000311     -0.000488      0.000365
     -4.50860     -2.61999     -5.19111         0.001319      0.000419      0.000277
     -4.27487     -0.05747     -1.59259         0.001157      0.000478      0.000404
     -1.73034     -0.93562    -15.11386        -0.000239      0.001889     -0.000505
     -1.32343      0.52185     -4.74551        -0.000441      0.001384     -0.000014
     -0.99334     -3.02469     -2.14794         0.002603     -0.004875     -0.000582
     -5.13399     -4.18336    -14.55078         0.000917     -0.003998      0.001242
     -4.65664     -1.45369    -11.93928         0.000078     -0.000993     -0.000983
 -----------------------------------------------------------------------------------
    total drift:                               -0.001287     -0.001115     -0.000867
```

The levels, in eV, are:

```
on the mesh  k = 0.3333 0.0000 0.0000  spin 1  highest filled 4.7009  lowest empty 5.5988
on the mesh  k = 0.0000 0.0000 0.0000  spin 1  highest filled 4.5644  lowest empty 5.3298
```

The gap is 5.3298 − 4.7009 = 0.6289 eV.

Step 5:

```
point 1
DAV:  27    -0.495947029000E+03   -0.20506E-06   -0.20193E-06  1944   0.158E-02
   1 F= -.49594703E+03 E0= -.49594703E+03  d E =-.399356E-25  mag=     2.0000
  in kB      -3.66284    -1.66087    -2.29226     1.98014    36.73753     0.98319
  largest force 178.4 meV/Å
point 2
DAV:  14    -0.495995754040E+03   -0.59727E-06   -0.75239E-06  2384   0.203E-02
   1 F= -.49599575E+03 E0= -.49599575E+03  d E =-.266521E-12  mag=     2.0000
  in kB      -1.19141    -1.81353    -1.84788     0.47747    32.37676     0.79781
  largest force 79.7 meV/Å
point 3
DAV:  15    -0.496009813272E+03   -0.11543E-06   -0.34251E-06  2344   0.173E-02
   1 F= -.49600981E+03 E0= -.49600981E+03  d E =-.215004E-39  mag=     2.0000
  in kB      -1.06093    -1.67168    -2.10368     0.15450    28.87273     0.41629
  largest force 124.9 meV/Å
point 4
DAV:  13    -0.496020434786E+03   -0.61927E-06   -0.41489E-06  2232   0.165E-02
   1 F= -.49602043E+03 E0= -.49602043E+03  d E =-.865941E-13  mag=     2.0000
  in kB      -1.12349    -2.31575    -1.43830     0.27597    25.43474     0.17931
  largest force 144.8 meV/Å
point 5
DAV:  13    -0.496041424992E+03   -0.17746E-06   -0.74257E-06  3016   0.198E-02
   1 F= -.49604142E+03 E0= -.49604142E+03  d E =-.186366E-14  mag=     2.0000
  in kB      -1.41818    -2.62243    -1.04859     0.40192    21.07007    -0.00825
  largest force 112.2 meV/Å
point 6
DAV:  13    -0.496072824736E+03   -0.87335E-06   -0.40207E-06  2056   0.193E-02
   1 F= -.49607282E+03 E0= -.49607282E+03  d E =-.209826E-60  mag=     2.0000
  in kB      -1.59179    -1.94307    -1.10123     0.56378    17.03932     0.43852
  largest force 79.5 meV/Å
point 7
DAV:  13    -0.496090988655E+03   -0.69978E-07   -0.43150E-06  1992   0.193E-02
   1 F= -.49609099E+03 E0= -.49609099E+03  d E =-.996139E-16  mag=     2.0000
  in kB      -1.45259    -0.78583    -1.37746     0.24608    14.05300     0.58341
  largest force 84.2 meV/Å
point 8
DAV:  12    -0.496092862846E+03   -0.11704E-05   -0.69853E-06  2392   0.162E-02
   1 F= -.49609286E+03 E0= -.49609286E+03  d E =-.634552E-15  mag=     2.0000
  in kB      -1.73748    -0.99568    -1.61099     0.83573    13.73067     0.72562
  largest force 69.0 meV/Å
point 9
DAV:  12    -0.496090274471E+03   -0.14548E-06   -0.36103E-06  2240   0.194E-02
   1 F= -.49609027E+03 E0= -.49609027E+03  d E =-.467736E-13  mag=     2.0000
  in kB      -0.95127    -1.46576    -0.64643     0.18507    12.08527    -0.76359
  largest force 51.2 meV/Å
point 10
DAV:  12    -0.496094336274E+03   -0.11836E-05   -0.28429E-06  2144   0.178E-02
   1 F= -.49609434E+03 E0= -.49609434E+03  d E =-.794694E-13  mag=     2.0000
  in kB      -1.73036    -1.73447    -1.89538     0.49401    13.63713     0.24570
  largest force 24.8 meV/Å
point 11
DAV:  10    -0.496094782593E+03   -0.10839E-06   -0.14251E-06  1920   0.173E-02
   1 F= -.49609478E+03 E0= -.49609478E+03  d E =-.337617E-12  mag=     2.0000
  in kB      -1.44564    -1.44508    -1.41502     0.37367    13.26832     0.22002
  largest force 7.4 meV/Å
```

The last point's cell, positions and forces are:

```
  volume of cell :      677.02
      direct lattice vectors                 reciprocal lattice vectors
    -0.407520988 -6.301164099 -0.009284089     0.012583034 -0.159466930 -0.032373320
    -6.597910557 -0.413472872 -0.527795293    -0.152531169  0.009858338  0.004378322
    -0.256624181  3.305778092-16.383595999     0.004906640 -0.000227220 -0.061159363

 POSITION                                       TOTAL-FORCE (eV/Angst)
 -----------------------------------------------------------------------------------
     -5.52280     -0.20835    -14.83127         0.002022      0.004319      0.003574
     -0.33118     -4.86295     -0.04096        -0.001836     -0.002570      0.001902
     -6.94732      1.19926    -16.89747         0.000266      0.000100      0.001480
     -1.54528     -0.32646     -2.07909        -0.001797     -0.000392     -0.001375
     -6.11500     -0.35965    -16.45082         0.002429      0.000295     -0.001909
     -0.95781     -0.07708     -0.47020        -0.000096      0.005412     -0.003218
     -4.90372      0.37757     -4.95983         0.001183      0.000852     -0.000707
     -4.04136     -3.54440     -2.00500        -0.001518      0.000099     -0.001021
     -3.42340     -3.32526    -14.95343         0.001403      0.000738      0.000061
     -2.18143     -0.92932    -11.95666        -0.001420     -0.001071     -0.000324
     -2.15904      1.36925     -8.00368        -0.002838      0.003045     -0.004438
     -1.17338     -2.46404     -5.50137        -0.001438     -0.001627     -0.004132
     -4.91904     -1.90747     -8.91226         0.004233     -0.002912      0.003990
     -6.31328     -4.36461    -11.42048        -0.000799      0.000711      0.002623
     -3.02396     -4.13403    -11.18520        -0.001925      0.000286     -0.003378
     -1.63324     -1.68729     -8.69632        -0.000606     -0.000821      0.003511
     -5.44669      1.14568     -8.20970         0.002539      0.001716     -0.002616
     -4.46314     -2.70996     -5.73323         0.001425     -0.000870      0.003710
     -4.30512     -0.36352     -1.76647        -0.000099     -0.001229     -0.002716
     -2.76988     -0.19317    -15.14132        -0.001212     -0.002253      0.000473
     -1.57041      0.55984     -4.60024        -0.003810      0.001812      0.000310
     -0.84748     -2.98669     -2.31434        -0.000675     -0.000529      0.003674
     -6.63098     -3.81480    -14.60314         0.001887      0.000411     -0.003626
     -5.51736     -1.07738    -12.30645         0.002684     -0.005522      0.004151
 -----------------------------------------------------------------------------------
    total drift:                               -0.000127     -0.001399     -0.001415
```

The levels, in eV, are:

```
on the mesh  k = 0.3333 0.0000 0.0000  spin 1  highest filled 5.0510  lowest empty 5.9872
on the mesh  k = 0.0000 0.0000 0.0000  spin 1  highest filled 4.8625  lowest empty 5.9076
```

The gap is 5.9076 − 5.0510 = 0.8566 eV.

The table follows the longest of each kind of bond that the unstrained crystal has, which are the contacts within 1.2 times an atom's nearest distance and under 1 Å longer than the sum of the covalent radii, or else under 1.1 times that sum, counting only a cation's distances to anions. Together, the steps are:

| strain (%) | stress (GPa) | energy (meV/atom) | volume (Å³/atom) | space group | gap on the mesh (eV) | cell's moment (μB) | largest atom's moment (μB) | longest Ba–N (Å) | longest Ba–Se (Å) | longest V–N (Å) | longest V–Se (Å) |
| --- | --- | --- | --- | --- | --- | --- | --- | --- | --- | --- | --- |
| 0.00 | 0.000 | 0.00 | 29.711 | P21 | 0.742 | 2.00 | 0.74 | 3.161 | 3.645 | 1.941 | 2.612 |
| 4.00 | 0.693 | 2.57 | 29.690 | P1 | 0.738 | 2.00 | 0.75 | 3.188 | 3.647 | 1.942 | 2.614 |
| 8.00 | 1.388 | 10.28 | 29.630 | P1 | 0.725 | 2.00 | 0.75 | 3.214 | 3.638 | 1.941 | 2.616 |
| 11.98 | 2.083 | 23.09 | 29.529 | P1 | 0.700 | 2.00 | 0.76 | 3.244 | 3.619 | 1.940 | 2.617 |
| 15.94 | 2.681 | 40.71 | 29.382 | P1 | 0.629 | 2.00 | 0.74 | 3.430 | 3.653 | 1.939 | 2.618 |
| 19.52 | 1.327 | 57.85 | 28.209 | P1 | 0.857 | 2.00 | 0.76 | 3.780 | 3.875 | 1.998 | 2.659 |

In the relaxed steps the other five stresses stay within 0.039 GPa of the unstrained cell's. The first step's rise in stress over its strain is 17.3 GPa, where the elastic tensor, calculated separately, gives 17.2 for a very small one. The work of a step is the mean of stress times volume at its two ends, times its logarithmic strain, summed over the components. Up to step 4 that comes to 40.6 meV per atom, against a rise in energy of 40.7.

The highest stress is 2.68 GPa, at step 4, so the peak lies at a strain between 12.0 and 19.5%. The curve doesn't bend steadily downwards before it, so the steps set no upper limit, and the strength is at least that. At step 5 the bond that has stretched most in proportion, which need not be the longest, is Ba–N, from 2.96 Å at rest to 3.78. By the last relaxed step a new bond has formed, Ba–N, from 3.57 Å at rest to 2.79, so the structure is rearranging and not only stretching. A contact that was no bond at rest counts as a new one once it comes from beyond 1.25 to within 1.15 times its atom's nearest distance at rest, or from beyond 1.5 to within 1.2, if it is then under 1 Å longer than the sum of the covalent radii.

### All the loads

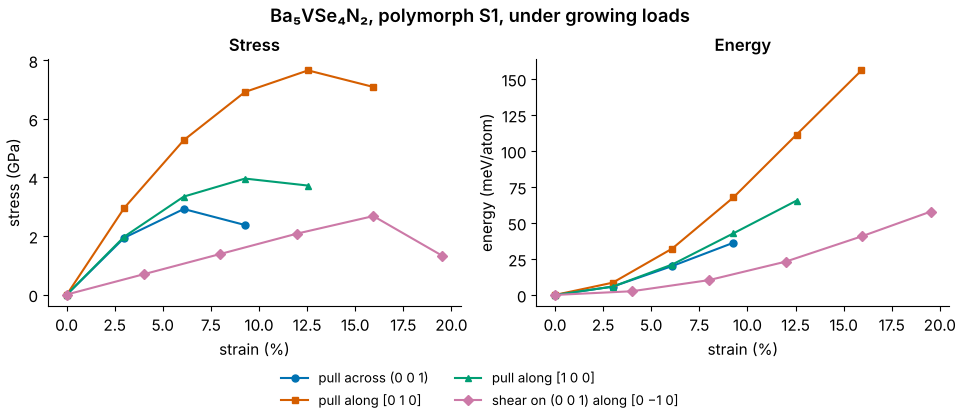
The stress (left) and the energy (right) of polymorph S1 along each load, with the other strains and the atoms relaxed at every step. A curve's peak, which lies near its highest point, is its ideal strength.

These strengths are for a perfect crystal at 0 K, with its symmetry kept, and along these loads alone. The weakest direction may be another, and vibrations and flaws would lower them all. Their ranges come from the steps' size alone, and leave out the k-mesh and the functional's error.

## Vibrations at the zone centre, in DFT: polymorph S1 of Ba5VSe4N2

### The relaxed cell

A calculation with spin can converge on a state that isn't the lowest. With a U, here 5.05 eV on V, several fillings of a partly filled shell can each be self-consistent too. So a single point in r²SCAN+rVV10+U came before the relaxation, on a coarse k-mesh and with scf.lower_state_search set to standard. At that setting our DFT code can try other magnetic orders of the same cell and keep a lower one. It doesn't always try any, and no setting proves that a state is the lowest.

That run ended at an energy of -110844.3791 eV, with a net moment of 2.00 μB in its cell. The magnetic atoms kept the relative signs that they started with. The relaxed cell has a net moment of 2.00 μB, with opposed moments (2 V up, 2 N down). The table has each atom that was given a starting moment or ended either run with at least 0.3 μB. These moments needn't add up to the cell's.

| Atom | Start (μB) | After the single point (μB) | Relaxed (μB) |
|---|---:|---:|---:|
| N1 | -0.21 | -0.23 | -0.23 |
| N2 | -0.21 | -0.43 | -0.42 |
| N3 | -0.21 | -0.43 | -0.42 |
| N4 | -0.21 | -0.23 | -0.23 |
| V1 | 1.18 | 1.18 | 1.17 |
| V2 | 1.18 | 1.18 | 1.17 |

Frequencies are curvatures of the energy at its minimum, and a low one moves a lot with a small error in the structure. So the cell and the atoms were relaxed again with the settings that give the forces: r²SCAN+rVV10 with a Hubbard U of 5.05 eV on V in our DFT code, with projector-augmented waves up to 500 eV and a mesh of 5×5×2 k-points through Γ. All the runs here are without spin–orbit coupling. Our DFT code's steps follow, between which the energy can also shift slightly as the basis follows the cell. The aim was forces under 0.004 eV/Å and stresses under 0.01 GPa.

| Step | Energy above the lowest (meV/atom) | Largest force component (eV/Å) | Pressure (GPa) |
| --- | --- | --- | --- |
| 1 | 0.926 | 0.0410 | -0.443 |
| 2 | 0.407 | 0.1088 | 0.183 |
| 3 | 0.244 | 0.1208 | 0.040 |
| 4 | 0.006 | 0.0146 | 0.019 |
| 5 | 0.001 | 0.0051 | -0.003 |
| 6 | 0.000 | 0.0035 | 0.000 |

The volume went from 30.375 to 29.992 Å³ per atom. The total energy at rest is -4618.5189 eV per atom, which compares only with runs of the same build and settings and the same U. The space group is P2_1 and the point group 2. The gap on this mesh is 1.16 eV. The primitive cell that it returned, averaged over that symmetry, has these vectors, as rows in Å. They fix the Cartesian axes x, y and z of every tensor below:

```
  0.0000   -6.4688    0.0000
 -6.6661    0.0000   -0.0109
  0.9022    0.0000  -16.6908
```

The conventional cell, to whose axes a, b and c the modes' labels refer, is:

```
 6.6661   0.0000   0.0109
 0.0000   6.4688   0.0000
-0.9022   0.0000  16.6908
```

| Atom | Fractional coordinates in the primitive cell | Moment (μB) |
| --- | --- | --- |
| N1 | 0.05154 0.24212 0.87422 | -0.23 |
| N2 | 0.25095 0.51857 0.00268 | -0.42 |
| N3 | 0.75095 0.48143 0.99732 | -0.42 |
| N4 | 0.55154 0.75788 0.12578 | -0.23 |
| V1 | 0.00925 0.36251 0.97069 | 1.17 |
| V2 | 0.50925 0.63749 0.02931 | 1.17 |
| Se1 | 0.52599 0.22960 0.29264 | 0.00 |
| Se2 | 0.03137 0.13936 0.09877 | -0.03 |
| Se3 | 0.53137 0.86064 0.90123 | -0.03 |
| Se4 | 0.02599 0.77040 0.70736 | 0.00 |
| Se5 | 0.52401 0.75518 0.49781 | 0.00 |
| Se6 | 0.02197 0.71517 0.31439 | 0.00 |
| Se7 | 0.02401 0.24482 0.50219 | 0.00 |
| Se8 | 0.52197 0.28483 0.68561 | 0.00 |
| Ba1 | 0.52546 0.78568 0.69349 | 0.00 |
| Ba2 | 0.02403 0.74669 0.50698 | 0.00 |
| Ba3 | 0.52403 0.25331 0.49302 | 0.00 |
| Ba4 | 0.02546 0.21432 0.30651 | 0.00 |
| Ba5 | 0.53124 0.14680 0.09778 | 0.00 |
| Ba6 | 0.03124 0.85320 0.90222 | 0.00 |
| Ba7 | 0.51936 0.72669 0.28943 | 0.00 |
| Ba8 | 0.98728 0.67192 0.12645 | 0.01 |
| Ba9 | 0.48728 0.32808 0.87355 | 0.01 |
| Ba10 | 0.01936 0.27331 0.71057 | 0.00 |

The spins are collinear and parallel, with 2.0 μB in the cell: opposed moments (2 V up, 2 N down); started from the lowest order of the magnetic calculations.

The U is the same as in the magnetic calculations, where it is calculated by linear response. A U belongs to its program's projectors, so this one is our DFT code's alone.

### Displaced cells and force constants

Each atom that symmetry doesn't relate to an earlier one was moved by 0.015 Å, in as many directions as its site's symmetry needs, and in both senses unless symmetry turns one into the other. That takes 72 cells, where there would be 144 without symmetry. Our DFT code returned these energies in eV (at zero smearing) and forces along x, y and z in eV/Å, with the shifts in Å:

```
at rest; energy -110844.454490
N1 -0.00120 0.00104 -0.00328
N2 0.00029 0.00140 -0.00024
N3 -0.00029 0.00140 0.00024
N4 0.00120 0.00104 0.00328
V1 0.00312 -0.00229 0.00348
V2 -0.00312 -0.00229 -0.00348
Se1 -0.00005 -0.00012 0.00050
Se2 -0.00054 -0.00011 0.00094
Se3 0.00054 -0.00011 -0.00094
Se4 0.00005 -0.00012 -0.00050
Se5 0.00000 0.00001 0.00005
Se6 0.00012 0.00003 0.00058
Se7 0.00000 0.00001 -0.00005
Se8 -0.00012 0.00003 -0.00058
Ba1 0.00006 0.00005 0.00083
Ba2 -0.00001 0.00000 0.00017
Ba3 0.00001 0.00000 -0.00017
Ba4 -0.00006 0.00005 -0.00083
Ba5 -0.00007 0.00023 -0.00022
Ba6 0.00007 0.00023 0.00022
Ba7 0.00008 -0.00007 -0.00038
Ba8 -0.00059 -0.00026 -0.00126
Ba9 0.00059 -0.00026 0.00126
Ba10 -0.00008 -0.00007 0.00038

N1 moved by 0.00000 -0.01500 0.00000; energy -110844.454133
N1 -0.01228 0.04685 -0.03404
N2 -0.00900 -0.00022 -0.01332
N3 0.00294 -0.00085 0.00432
N4 0.00233 0.00037 0.00679
V1 0.02026 -0.04992 0.03708
V2 -0.00155 0.00716 -0.00186
Se1 -0.00006 -0.00006 0.00107
Se2 -0.00167 0.00199 0.00109
Se3 0.00146 -0.00537 -0.00318
Se4 -0.00003 0.00142 -0.00032
Se5 0.00000 0.00006 0.00078
Se6 0.00011 -0.00001 0.00116
Se7 -0.00004 -0.00028 0.00020
Se8 0.00001 -0.00112 0.00171
Ba1 0.00009 0.00083 0.00021
Ba2 0.00000 0.00004 -0.00042
Ba3 0.00001 0.00004 -0.00114
Ba4 -0.00010 0.00007 -0.00141
Ba5 -0.00052 0.00089 0.00071
Ba6 -0.00194 -0.00958 0.00128
Ba7 0.00019 -0.00008 -0.00154
Ba8 -0.00112 -0.00052 -0.00226
Ba9 0.00071 0.01406 0.00455
Ba10 0.00027 -0.00594 -0.00148

N1 moved by 0.00000 0.01500 0.00000; energy -110844.454173
N1 0.00982 -0.04302 0.02675
N2 0.00948 0.00302 0.01263
N3 -0.00383 0.00389 -0.00440
N4 0.00010 0.00176 -0.00011
V1 -0.01344 0.04462 -0.02886
V2 -0.00455 -0.01195 -0.00494
Se1 -0.00004 -0.00019 -0.00005
Se2 0.00059 -0.00216 0.00077
Se3 -0.00027 0.00515 0.00119
Se4 0.00012 -0.00166 -0.00069
Se5 -0.00001 -0.00003 -0.00066
Se6 0.00013 0.00007 0.00003
Se7 0.00005 0.00031 -0.00028
Se8 -0.00025 0.00118 -0.00277
Ba1 0.00003 -0.00073 0.00142
Ba2 -0.00001 -0.00005 0.00074
Ba3 0.00001 -0.00005 0.00075
Ba4 -0.00002 0.00003 -0.00028
Ba5 0.00041 -0.00039 -0.00113
Ba6 0.00191 0.00999 -0.00076
Ba7 -0.00003 -0.00006 0.00073
Ba8 -0.00010 -0.00005 -0.00030
Ba9 0.00040 -0.01557 -0.00189
Ba10 -0.00040 0.00578 0.00210

N1 moved by -0.01500 0.00000 -0.00002; energy -110844.453742
N1 0.10034 -0.01025 0.08603
N2 -0.00178 -0.00231 -0.00565
N3 0.00635 -0.00553 0.00164
N4 0.00104 -0.00008 -0.00189
V1 -0.06948 0.02026 -0.08448
V2 -0.00715 0.00459 -0.00387
Se1 0.00000 -0.00017 -0.00066
Se2 0.00460 -0.00245 0.00456
Se3 -0.00510 0.00030 0.00390
Se4 -0.00421 -0.00033 -0.00505
Se5 0.00004 0.00000 -0.00169
Se6 0.00008 0.00003 -0.00138
Se7 -0.00028 -0.00003 -0.00076
Se8 0.00028 0.00000 -0.00028
Ba1 0.00089 -0.00005 0.00239
Ba2 -0.00003 0.00001 0.00252
Ba3 0.00003 0.00000 0.00110
Ba4 -0.00002 0.00001 0.00024
Ba5 -0.00212 -0.00109 -0.00028
Ba6 -0.00714 -0.00051 -0.00159
Ba7 -0.00005 -0.00018 0.00213
Ba8 0.00245 0.00082 0.00134
Ba9 -0.01182 -0.00375 -0.00529
Ba10 -0.00698 0.00056 0.00695

N1 moved by 0.01500 0.00000 0.00002; energy -110844.453691
N1 -0.10558 0.01199 -0.08988
N2 0.00243 0.00481 0.00485
N3 -0.00656 0.00800 -0.00124
N4 0.00146 0.00216 0.00858
V1 0.07607 -0.02400 0.08922
V2 0.00076 -0.00881 -0.00307
Se1 -0.00010 -0.00008 0.00164
Se2 -0.00564 0.00217 -0.00273
Se3 0.00614 -0.00054 -0.00578
Se4 0.00431 0.00009 0.00414
Se5 -0.00005 0.00002 0.00178
Se6 0.00015 0.00003 0.00252
Se7 0.00028 0.00006 0.00063
Se8 -0.00052 0.00006 -0.00091
Ba1 -0.00077 0.00015 -0.00075
Ba2 0.00001 -0.00001 -0.00219
Ba3 -0.00002 -0.00001 -0.00142
Ba4 -0.00010 0.00009 -0.00188
Ba5 0.00194 0.00153 -0.00014
Ba6 0.00939 0.00110 0.00165
Ba7 0.00020 0.00004 -0.00290
Ba8 -0.00362 -0.00134 -0.00380
Ba9 0.01295 0.00311 0.00770
Ba10 0.00689 -0.00070 -0.00605

N1 moved by 0.00081 0.00000 -0.01498; energy -110844.452532
N1 0.08451 -0.03013 0.27109
N2 -0.00375 0.00003 0.00910
N3 0.00884 -0.01168 0.02087
N4 -0.00398 -0.00241 -0.01632
V1 -0.08903 0.04046 -0.24359
V2 -0.00668 0.00906 -0.00493
Se1 -0.00002 -0.00006 -0.00682
Se2 -0.00061 -0.00262 0.00089
Se3 -0.00434 0.00020 0.01580
Se4 -0.00022 -0.00050 -0.00123
Se5 -0.00005 -0.00003 -0.00570
Se6 -0.00007 -0.00003 -0.00732
Se7 -0.00021 0.00023 -0.01257
Se8 0.00020 -0.00042 -0.00143
Ba1 0.00032 -0.00011 -0.00094
Ba2 -0.00001 0.00001 0.00786
Ba3 -0.00001 -0.00002 0.00754
Ba4 0.00021 0.00001 0.00684
Ba5 -0.00132 -0.00166 0.00309
Ba6 0.01727 0.00126 -0.02337
Ba7 -0.00054 -0.00048 0.01006
Ba8 0.00356 0.00222 0.00777
Ba9 -0.00466 -0.00262 -0.02948
Ba10 0.00063 -0.00083 -0.00725

N1 moved by -0.00081 0.00000 0.01498; energy -110844.452490
N1 -0.07933 0.02946 -0.26645
N2 0.00426 0.00252 -0.00921
N3 -0.00862 0.01350 -0.01946
N4 0.00638 0.00435 0.02265
V1 0.08768 -0.04145 0.23586
V2 -0.00004 -0.01267 -0.00208
Se1 -0.00008 -0.00019 0.00777
Se2 -0.00051 0.00220 0.00135
Se3 0.00516 -0.00042 -0.01742
Se4 0.00032 0.00025 0.00008
Se5 0.00004 0.00005 0.00575
Se6 0.00030 0.00009 0.00842
Se7 0.00022 -0.00020 0.01245
Se8 -0.00045 0.00048 0.00017
Ba1 -0.00021 0.00021 0.00263
Ba2 -0.00001 -0.00001 -0.00747
Ba3 0.00002 0.00001 -0.00783
Ba4 -0.00033 0.00008 -0.00849
Ba5 0.00104 0.00202 -0.00350
Ba6 -0.01647 -0.00072 0.02373
Ba7 0.00068 0.00033 -0.01073
Ba8 -0.00453 -0.00264 -0.01007
Ba9 0.00561 0.00179 0.03166
Ba10 -0.00105 0.00082 0.01015

N2 moved by 0.00000 -0.01500 0.00000; energy -110844.453432
N1 -0.00489 -0.00049 -0.00495
N2 0.05307 0.14029 0.00608
N3 -0.00622 -0.01525 0.00074
N4 0.00838 -0.00116 0.01657
V1 -0.00978 -0.03211 -0.00084
V2 -0.03931 -0.05829 -0.01085
Se1 -0.00043 -0.00038 0.00040
Se2 0.00051 -0.00265 -0.00545
Se3 0.00134 -0.00985 -0.00962
Se4 -0.00027 -0.00038 -0.00035
Se5 -0.00004 0.00006 0.00067
Se6 0.00009 0.00099 0.00387
Se7 0.00001 0.00005 0.00042
Se8 -0.00027 0.00021 0.00302
Ba1 0.00033 -0.00012 0.00070
Ba2 -0.00002 0.00003 -0.00081
Ba3 0.00001 -0.00001 -0.00110
Ba4 0.00022 -0.00010 -0.00029
Ba5 -0.00789 0.00328 0.00243
Ba6 0.00151 -0.00373 -0.00211
Ba7 0.00038 0.00038 -0.00338
Ba8 0.00292 -0.01339 0.00574
Ba9 0.00057 -0.00731 -0.00063
Ba10 -0.00016 -0.00016 -0.00014

N2 moved by 0.00000 0.01500 0.00000; energy -110844.453490
N1 0.00220 0.00275 -0.00210
N2 -0.05125 -0.13439 -0.00599
N3 0.00589 0.01814 -0.00025
N4 -0.00509 0.00356 -0.00929
V1 0.01839 0.03011 0.00836
V2 0.02895 0.04726 0.00252
Se1 0.00032 0.00016 0.00056
Se2 -0.00160 0.00280 0.00773
Se3 -0.00024 0.00940 0.00755
Se4 0.00039 0.00012 -0.00066
Se5 0.00003 -0.00004 -0.00059
Se6 0.00015 -0.00094 -0.00274
Se7 0.00000 -0.00002 -0.00052
Se8 0.00003 -0.00016 -0.00418
Ba1 -0.00022 0.00021 0.00097
Ba2 0.00000 -0.00003 0.00116
Ba3 0.00001 0.00000 0.00078
Ba4 -0.00034 0.00021 -0.00138
Ba5 0.00730 -0.00261 -0.00288
Ba6 -0.00104 0.00406 0.00257
Ba7 -0.00023 -0.00054 0.00272
Ba8 -0.00410 0.01298 -0.00829
Ba9 0.00050 0.00683 0.00296
Ba10 0.00000 0.00004 0.00095

N2 moved by -0.01500 0.00000 -0.00002; energy -110844.453753
N1 -0.00337 -0.00812 -0.00733
N2 0.09780 0.05331 0.01315
N3 0.01355 0.00750 0.00043
N4 0.00771 -0.00234 0.01243
V1 -0.04823 -0.01154 -0.00148
V2 -0.05676 -0.01127 -0.00764
Se1 -0.00001 -0.00039 0.00126
Se2 -0.00825 -0.00711 0.00056
Se3 -0.00449 -0.01091 -0.00135
Se4 0.00026 -0.00046 0.00102
Se5 -0.00002 0.00001 0.00017
Se6 -0.00009 -0.00060 -0.00100
Se7 -0.00002 -0.00002 -0.00021
Se8 -0.00016 -0.00037 -0.00242
Ba1 0.00011 -0.00009 0.00033
Ba2 -0.00001 -0.00001 0.00011
Ba3 0.00001 -0.00001 -0.00013
Ba4 -0.00001 -0.00007 -0.00080
Ba5 0.00312 -0.00082 -0.00242
Ba6 0.00663 -0.00352 -0.00455
Ba7 0.00035 -0.00010 -0.00195
Ba8 -0.00385 -0.00323 -0.00078
Ba9 -0.00421 -0.00012 0.00238
Ba10 -0.00004 0.00011 0.00031

N2 moved by 0.01500 0.00000 0.00002; energy -110844.453759
N1 0.00084 0.01040 0.00088
N2 -0.09796 -0.05082 -0.01401
N3 -0.01406 -0.00461 0.00001
N4 -0.00517 0.00443 -0.00579
V1 0.05568 0.00793 0.00894
V2 0.04990 0.00584 0.00017
Se1 -0.00010 0.00015 -0.00028
Se2 0.00722 0.00710 0.00128
Se3 0.00551 0.01054 -0.00040
Se4 -0.00015 0.00020 -0.00199
Se5 0.00001 0.00002 -0.00007
Se6 0.00032 0.00066 0.00216
Se7 0.00003 0.00005 0.00011
Se8 -0.00008 0.00043 0.00124
Ba1 0.00000 0.00018 0.00132
Ba2 0.00000 0.00001 0.00022
Ba3 0.00001 0.00001 -0.00020
Ba4 -0.00011 0.00017 -0.00086
Ba5 -0.00321 0.00133 0.00197
Ba6 -0.00646 0.00393 0.00500
Ba7 -0.00020 -0.00004 0.00123
Ba8 0.00268 0.00265 -0.00173
Ba9 0.00548 -0.00043 0.00029
Ba10 -0.00011 -0.00026 0.00046

N2 moved by 0.00081 0.00000 -0.01498; energy -110844.453856
N1 -0.00621 -0.01129 0.00580
N2 0.00840 0.00439 0.08545
N3 -0.00081 0.00060 0.00902
N4 0.00228 -0.00323 0.02321
V1 0.00127 -0.00249 -0.03963
V2 -0.00633 0.00143 -0.05213
Se1 0.00011 -0.00026 -0.00051
Se2 0.00599 0.00443 -0.00106
Se3 0.00709 0.00382 -0.00352
Se4 0.00013 -0.00027 -0.00169
Se5 0.00000 0.00002 -0.00164
Se6 0.00011 -0.00066 -0.00351
Se7 0.00000 0.00000 -0.00183
Se8 0.00004 -0.00027 -0.00446
Ba1 0.00004 0.00004 0.00308
Ba2 -0.00001 -0.00001 0.00219
Ba3 0.00002 -0.00002 0.00175
Ba4 -0.00013 0.00002 0.00168
Ba5 -0.00481 0.00279 -0.00243
Ba6 -0.00346 0.00035 -0.00408
Ba7 0.00036 -0.00006 0.00013
Ba8 -0.00296 -0.00070 -0.01210
Ba9 -0.00100 0.00121 -0.00462
Ba10 -0.00003 0.00003 0.00095

N2 moved by -0.00081 0.00000 0.01498; energy -110844.453848
N1 0.00407 0.01364 -0.01238
N2 -0.00775 -0.00183 -0.08599
N3 0.00030 0.00224 -0.00861
N4 0.00016 0.00511 -0.01629
V1 0.00477 -0.00275 0.04677
V2 0.00012 -0.00523 0.04479
Se1 -0.00020 0.00001 0.00150
Se2 -0.00704 -0.00460 0.00298
Se3 -0.00604 -0.00408 0.00165
Se4 -0.00003 0.00002 0.00068
Se5 0.00000 0.00001 0.00173
Se6 0.00013 0.00072 0.00465
Se7 0.00000 0.00003 0.00173
Se8 -0.00029 0.00033 0.00331
Ba1 0.00008 0.00006 -0.00142
Ba2 0.00000 0.00000 -0.00184
Ba3 0.00000 0.00002 -0.00208
Ba4 0.00001 0.00008 -0.00333
Ba5 0.00461 -0.00231 0.00196
Ba6 0.00353 0.00019 0.00458
Ba7 -0.00020 -0.00007 -0.00090
Ba8 0.00156 0.00046 0.00910
Ba9 0.00241 -0.00202 0.00758
Ba10 -0.00013 -0.00018 -0.00015

V1 moved by 0.00000 -0.01500 0.00000; energy -110844.452512
N1 0.02020 -0.04555 0.03814
N2 -0.01063 -0.03070 -0.00089
N3 0.00667 -0.04784 -0.00327
N4 -0.00546 0.01062 -0.00795
V1 -0.02574 0.26508 -0.03504
V2 0.00822 -0.13365 0.00186
Se1 -0.00008 -0.00020 0.00036
Se2 0.00392 -0.00287 -0.00504
Se3 0.00120 0.00660 0.00053
Se4 -0.00006 0.00031 -0.00089
Se5 0.00000 0.00004 -0.00034
Se6 0.00024 0.00054 0.00050
Se7 -0.00001 -0.00014 -0.00044
Se8 0.00003 -0.00051 -0.00098
Ba1 0.00009 0.00027 0.00116
Ba2 0.00000 0.00001 0.00047
Ba3 0.00000 -0.00004 0.00014
Ba4 0.00002 -0.00009 -0.00072
Ba5 0.00401 -0.00198 -0.00144
Ba6 -0.00444 0.00585 0.00247
Ba7 -0.00021 0.00015 0.00104
Ba8 -0.00058 0.00856 -0.00091
Ba9 0.00280 -0.03505 0.01198
Ba10 -0.00012 0.00040 -0.00075

V1 moved by 0.00000 0.01500 0.00000; energy -110844.452411
N1 -0.02384 0.04899 -0.04602
N2 0.00888 0.03150 -0.00010
N3 -0.01064 0.05778 0.00235
N4 0.00790 -0.00848 0.01449
V1 0.04120 -0.27607 0.04477
V2 -0.01636 0.12821 -0.01016
Se1 -0.00003 -0.00003 0.00064
Se2 -0.00553 0.00327 0.00768
Se3 -0.00030 -0.00674 -0.00217
Se4 0.00019 -0.00054 -0.00009
Se5 -0.00001 -0.00001 0.00045
Se6 -0.00001 -0.00049 0.00071
Se7 0.00003 0.00016 0.00038
Se8 -0.00028 0.00057 -0.00020
Ba1 0.00001 -0.00016 0.00046
Ba2 -0.00001 -0.00002 -0.00016
Ba3 0.00001 0.00003 -0.00049
Ba4 -0.00015 0.00020 -0.00101
Ba5 -0.00419 0.00272 0.00095
Ba6 0.00489 -0.00542 -0.00201
Ba7 0.00037 -0.00030 -0.00175
Ba8 -0.00045 -0.00930 -0.00146
Ba9 -0.00158 0.03445 -0.00885
Ba10 -0.00003 -0.00053 0.00158

V1 moved by -0.01500 0.00000 -0.00002; energy -110844.452439
N1 -0.07412 0.01765 -0.09447
N2 -0.05258 -0.01434 -0.00549
N3 -0.05398 0.03697 -0.00648
N4 -0.00269 -0.00041 -0.00013
V1 0.27040 -0.03520 0.12732
V2 -0.01295 -0.01471 -0.02057
Se1 -0.00017 -0.00008 0.00125
Se2 -0.02812 0.00235 0.02310
Se3 0.00444 0.00208 -0.00082
Se4 0.00004 -0.00003 0.00012
Se5 0.00003 0.00002 0.00097
Se6 0.00001 0.00014 0.00308
Se7 -0.00006 0.00002 0.00109
Se8 0.00006 0.00028 -0.00140
Ba1 -0.00005 0.00008 0.00084
Ba2 -0.00001 -0.00001 -0.00114
Ba3 0.00002 0.00000 -0.00102
Ba4 -0.00008 0.00008 -0.00169
Ba5 0.00341 -0.00018 -0.00072
Ba6 -0.04747 0.00177 0.00476
Ba7 -0.00013 -0.00002 -0.00112
Ba8 -0.01537 0.00255 -0.03017
Ba9 0.00884 0.00096 0.00683
Ba10 0.00061 -0.00017 -0.00413

V1 moved by 0.01500 0.00000 0.00002; energy -110844.452543
N1 0.07140 -0.01616 0.09100
N2 0.05132 0.01381 0.00378
N3 0.05265 -0.03118 0.00591
N4 0.00521 0.00259 0.00694
V1 -0.26219 0.03180 -0.11979
V2 0.00696 0.00992 0.01369
Se1 0.00005 -0.00017 -0.00025
Se2 0.02788 -0.00264 -0.02271
Se3 -0.00333 -0.00234 -0.00115
Se4 0.00007 -0.00022 -0.00116
Se5 -0.00004 0.00001 -0.00087
Se6 0.00024 -0.00008 -0.00190
Se7 0.00007 0.00000 -0.00118
Se8 -0.00030 -0.00022 0.00025
Ba1 0.00017 0.00002 0.00084
Ba2 0.00000 0.00000 0.00148
Ba3 -0.00001 0.00000 0.00068
Ba4 -0.00002 0.00002 0.00008
Ba5 -0.00359 0.00068 0.00023
Ba6 0.04752 -0.00141 -0.00385
Ba7 0.00028 -0.00011 0.00032
Ba8 0.01415 -0.00313 0.02723
Ba9 -0.00766 -0.00142 -0.00448
Ba10 -0.00076 0.00004 0.00490

V1 moved by 0.00081 0.00000 -0.01498; energy -110844.451638
N1 -0.07930 0.03156 -0.23479
N2 -0.00212 -0.00283 -0.04338
N3 -0.00119 0.00677 -0.04804
N4 0.00095 -0.00046 0.00187
V1 0.10668 -0.03890 0.38116
V2 -0.01963 -0.00753 0.00176
Se1 -0.00003 -0.00017 0.00378
Se2 0.01707 -0.00039 -0.03073
Se3 0.00399 -0.00010 -0.00602
Se4 -0.00037 -0.00011 0.00209
Se5 0.00003 0.00001 0.00344
Se6 0.00011 0.00010 0.00572
Se7 0.00000 0.00000 0.00480
Se8 -0.00005 0.00029 0.00210
Ba1 -0.00012 0.00003 -0.00093
Ba2 -0.00001 -0.00002 -0.00411
Ba3 0.00002 0.00000 -0.00425
Ba4 -0.00024 0.00009 -0.00634
Ba5 0.00159 0.00084 0.00108
Ba6 -0.00874 0.00098 0.01113
Ba7 0.00034 -0.00002 -0.00393
Ba8 -0.02285 0.00246 -0.02679
Ba9 0.00279 0.00738 0.00298
Ba10 0.00115 -0.00019 -0.01260

V1 moved by -0.00081 0.00000 0.01498; energy -110844.451670
N1 0.08573 -0.03256 0.24403
N2 0.00252 0.00482 0.04307
N3 0.00069 -0.00285 0.04861
N4 0.00132 0.00246 0.00439
V1 -0.11023 0.03724 -0.38814
V2 0.01351 0.00317 -0.00828
Se1 -0.00008 -0.00008 -0.00286
Se2 -0.01665 0.00009 0.03082
Se3 -0.00305 -0.00012 0.00430
Se4 0.00046 -0.00014 -0.00313
Se5 -0.00004 0.00001 -0.00341
Se6 0.00013 -0.00004 -0.00463
Se7 0.00000 0.00003 -0.00503
Se8 -0.00019 -0.00024 -0.00328
Ba1 0.00024 0.00006 0.00258
Ba2 -0.00001 0.00001 0.00453
Ba3 0.00000 -0.00001 0.00400
Ba4 0.00014 0.00001 0.00474
Ba5 -0.00175 -0.00036 -0.00150
Ba6 0.00931 -0.00051 -0.01111
Ba7 -0.00020 -0.00013 0.00328
Ba8 0.02135 -0.00293 0.02416
Ba9 -0.00178 -0.00821 -0.00092
Ba10 -0.00134 0.00006 0.01377

Se1 moved by 0.00000 -0.01500 0.00000; energy -110844.454093
N1 -0.00124 0.00110 -0.00321
N2 0.00005 0.00113 -0.00040
N3 0.00008 0.00116 0.00038
N4 0.00141 0.00259 0.00365
V1 0.00317 -0.00238 0.00343
V2 -0.00321 -0.00186 -0.00349
Se1 -0.00040 0.05307 0.00078
Se2 -0.00052 -0.00266 0.00084
Se3 0.00055 -0.00028 -0.00088
Se4 0.00005 -0.00013 -0.00046
Se5 -0.00001 0.00068 0.00015
Se6 0.00000 -0.00544 0.00046
Se7 0.00000 -0.00158 -0.00010
Se8 -0.00012 -0.00036 -0.00047
Ba1 0.00006 0.00008 0.00076
Ba2 -0.00001 0.00043 0.00021
Ba3 0.00001 -0.00163 -0.00018
Ba4 0.00003 -0.03820 -0.00098
Ba5 -0.00017 -0.00306 -0.00014
Ba6 0.00008 0.00018 0.00018
Ba7 0.00006 -0.00442 -0.00014
Ba8 -0.00032 0.00171 -0.00185
Ba9 0.00059 -0.00030 0.00114
Ba10 -0.00007 -0.00004 0.00034

Se1 moved by 0.00000 0.01500 0.00000; energy -110844.454090
N1 -0.00115 0.00097 -0.00333
N2 0.00059 0.00166 -0.00011
N3 -0.00058 0.00167 0.00006
N4 0.00098 -0.00049 0.00288
V1 0.00308 -0.00220 0.00351
V2 -0.00302 -0.00271 -0.00344
Se1 0.00018 -0.05327 0.00048
Se2 -0.00055 0.00243 0.00115
Se3 0.00052 0.00006 -0.00101
Se4 0.00005 -0.00011 -0.00055
Se5 0.00000 -0.00065 -0.00003
Se6 0.00022 0.00549 0.00070
Se7 0.00001 0.00160 -0.00009
Se8 -0.00012 0.00042 -0.00067
Ba1 0.00006 0.00002 0.00091
Ba2 0.00000 -0.00043 0.00017
Ba3 0.00001 0.00162 -0.00011
Ba4 -0.00004 0.03826 -0.00089
Ba5 0.00004 0.00351 -0.00039
Ba6 0.00004 0.00028 0.00027
Ba7 0.00010 0.00427 -0.00063
Ba8 -0.00087 -0.00225 -0.00072
Ba9 0.00059 -0.00023 0.00139
Ba10 -0.00008 -0.00010 0.00046

Se1 moved by -0.01500 0.00000 -0.00002; energy -110844.454179
N1 -0.00113 0.00102 -0.00322
N2 0.00036 0.00101 -0.00011
N3 -0.00005 0.00175 0.00030
N4 -0.00306 0.00112 0.00292
V1 0.00301 -0.00231 0.00350
V2 -0.00315 -0.00216 -0.00391
Se1 0.04154 -0.00043 0.00429
Se2 0.00064 -0.00012 0.00060
Se3 0.00045 -0.00011 -0.00095
Se4 0.00007 -0.00012 -0.00056
Se5 -0.00225 0.00001 -0.00007
Se6 -0.00598 -0.00008 0.00011
Se7 0.00055 0.00001 0.00006
Se8 -0.00051 0.00003 -0.00049
Ba1 0.00010 0.00005 0.00089
Ba2 0.00048 0.00000 0.00058
Ba3 -0.00173 -0.00001 -0.00019
Ba4 -0.00313 0.00011 -0.00046
Ba5 -0.00318 0.00014 -0.00154
Ba6 0.00010 0.00023 0.00022
Ba7 -0.02502 0.00012 -0.00137
Ba8 0.00145 -0.00013 -0.00244
Ba9 0.00054 -0.00025 0.00144
Ba10 -0.00005 -0.00007 0.00039

Se1 moved by 0.01500 0.00000 0.00002; energy -110844.454179
N1 -0.00123 0.00104 -0.00327
N2 0.00026 0.00175 -0.00042
N3 -0.00046 0.00109 0.00012
N4 0.00547 0.00098 0.00392
V1 0.00323 -0.00226 0.00345
V2 -0.00312 -0.00241 -0.00309
Se1 -0.04142 0.00015 -0.00337
Se2 -0.00174 -0.00010 0.00122
Se3 0.00062 -0.00012 -0.00094
Se4 0.00003 -0.00012 -0.00044
Se5 0.00225 0.00001 0.00009
Se6 0.00622 0.00014 0.00104
Se7 -0.00055 0.00002 -0.00012
Se8 0.00027 0.00003 -0.00064
Ba1 0.00002 0.00005 0.00079
Ba2 -0.00050 0.00000 -0.00021
Ba3 0.00174 0.00000 -0.00010
Ba4 0.00297 -0.00001 -0.00118
Ba5 0.00306 0.00031 0.00103
Ba6 0.00003 0.00022 0.00023
Ba7 0.02503 -0.00023 0.00060
Ba8 -0.00264 -0.00039 -0.00013
Ba9 0.00063 -0.00027 0.00106
Ba10 -0.00010 -0.00007 0.00036

Se1 moved by 0.00081 0.00000 -0.01498; energy -110844.454071
N1 -0.00233 0.00160 -0.01062
N2 0.00107 0.00134 -0.00124
N3 0.00122 0.00124 -0.00090
N4 -0.00314 0.00086 0.00238
V1 0.00387 -0.00243 0.00684
V2 -0.00248 -0.00189 -0.00079
Se1 0.00135 0.00004 0.05549
Se2 -0.00169 -0.00027 -0.00070
Se3 -0.00060 -0.00001 -0.00561
Se4 -0.00001 -0.00017 -0.00427
Se5 0.00025 0.00001 -0.00239
Se6 0.00061 0.00010 0.00690
Se7 0.00010 0.00000 -0.00161
Se8 -0.00032 0.00008 -0.00847
Ba1 0.00021 0.00006 0.00574
Ba2 0.00000 0.00000 0.00076
Ba3 0.00040 0.00005 -0.01348
Ba4 0.00025 0.00000 -0.01039
Ba5 0.00018 -0.00017 -0.01891
Ba6 0.00050 0.00040 0.00367
Ba7 0.00169 0.00019 -0.01149
Ba8 -0.00144 -0.00076 -0.00288
Ba9 0.00077 -0.00055 0.00612
Ba10 -0.00040 0.00012 0.00587

Se1 moved by -0.00081 0.00000 0.01498; energy -110844.454085
N1 -0.00005 0.00047 0.00409
N2 -0.00046 0.00146 0.00070
N3 -0.00176 0.00159 0.00131
N4 0.00557 0.00124 0.00412
V1 0.00237 -0.00216 0.00012
V2 -0.00375 -0.00268 -0.00612
Se1 -0.00165 -0.00028 -0.05479
Se2 0.00062 0.00005 0.00254
Se3 0.00170 -0.00021 0.00376
Se4 0.00011 -0.00008 0.00329
Se5 -0.00025 0.00002 0.00252
Se6 -0.00037 -0.00004 -0.00571
Se7 -0.00009 0.00002 0.00156
Se8 0.00008 -0.00002 0.00727
Ba1 -0.00009 0.00004 -0.00408
Ba2 -0.00001 0.00000 -0.00048
Ba3 -0.00038 -0.00005 0.01198
Ba4 -0.00038 0.00010 0.00880
Ba5 -0.00016 0.00062 0.01988
Ba6 -0.00037 0.00006 -0.00321
Ba7 -0.00154 -0.00034 0.01074
Ba8 0.00027 0.00024 0.00044
Ba9 0.00042 0.00001 -0.00362
Ba10 0.00025 -0.00026 -0.00511

Se2 moved by 0.00000 -0.01500 0.00000; energy -110844.453973
N1 -0.00349 0.00312 -0.00578
N2 -0.00680 -0.00127 0.00387
N3 0.01040 -0.00819 -0.00317
N4 0.00086 -0.00422 0.00297
V1 0.00569 -0.00544 0.00334
V2 -0.00534 0.00434 -0.00362
Se1 -0.00006 -0.00267 0.00031
Se2 -0.00015 0.06911 0.00352
Se3 0.00033 -0.00120 -0.00044
Se4 0.00005 -0.00029 -0.00060
Se5 0.00000 0.00002 -0.00006
Se6 0.00020 0.00028 0.00051
Se7 0.00000 -0.00019 -0.00019
Se8 -0.00012 0.00000 -0.00063
Ba1 0.00005 0.00005 0.00078
Ba2 -0.00001 0.00000 0.00031
Ba3 0.00001 0.00001 -0.00004
Ba4 0.00002 -0.00156 -0.00064
Ba5 -0.00052 -0.04793 -0.00055
Ba6 0.00084 -0.00166 -0.00038
Ba7 -0.00002 0.00065 0.00002
Ba8 -0.00233 -0.00259 -0.00071
Ba9 0.00060 -0.00054 0.00024
Ba10 -0.00012 -0.00003 0.00094

Se2 moved by 0.00000 0.01500 0.00000; energy -110844.453970
N1 0.00112 -0.00104 -0.00071
N2 0.00741 0.00416 -0.00441
N3 -0.01105 0.01107 0.00358
N4 0.00169 0.00630 0.00364
V1 0.00069 0.00069 0.00355
V2 -0.00092 -0.00899 -0.00336
Se1 -0.00004 0.00242 0.00063
Se2 -0.00085 -0.06922 -0.00162
Se3 0.00078 0.00098 -0.00140
Se4 0.00006 0.00004 -0.00040
Se5 0.00000 0.00001 0.00015
Se6 0.00005 -0.00022 0.00066
Se7 0.00001 0.00022 0.00011
Se8 -0.00011 0.00006 -0.00054
Ba1 0.00007 0.00004 0.00087
Ba2 -0.00001 -0.00001 0.00002
Ba3 0.00001 -0.00001 -0.00029
Ba4 -0.00013 0.00166 -0.00102
Ba5 0.00026 0.04839 0.00015
Ba6 -0.00072 0.00212 0.00085
Ba7 0.00017 -0.00079 -0.00076
Ba8 0.00103 0.00203 -0.00178
Ba9 0.00060 0.00001 0.00224
Ba10 -0.00003 -0.00011 -0.00018

Se2 moved by -0.01500 0.00000 -0.00002; energy -110844.453967
N1 0.00400 -0.00012 -0.00302
N2 -0.00747 0.00236 0.00591
N3 -0.00527 0.00068 0.00658
N4 -0.00441 0.00021 -0.00169
V1 -0.02525 0.00251 0.01925
V2 0.00077 -0.00303 0.00023
Se1 0.00115 -0.00011 -0.00058
Se2 0.07020 0.00009 -0.03351
Se3 0.00022 0.00011 -0.00086
Se4 -0.00003 -0.00014 -0.00166
Se5 0.00004 0.00002 -0.00008
Se6 -0.00087 0.00013 0.00185
Se7 -0.00028 0.00002 -0.00033
Se8 -0.00014 0.00001 -0.00051
Ba1 0.00002 0.00006 0.00096
Ba2 0.00003 0.00000 0.00011
Ba3 0.00003 -0.00001 0.00017
Ba4 -0.00168 0.00005 0.00007
Ba5 -0.00336 -0.00026 -0.00019
Ba6 -0.00057 0.00048 0.00259
Ba7 0.00096 -0.00013 -0.00064
Ba8 -0.02849 -0.00253 0.00456
Ba9 0.00051 -0.00050 0.00095
Ba10 -0.00005 -0.00010 -0.00016

Se2 moved by 0.01500 0.00000 0.00002; energy -110844.453948
N1 -0.00625 0.00215 -0.00348
N2 0.00801 0.00026 -0.00630
N3 0.00475 0.00224 -0.00602
N4 0.00680 0.00193 0.00838
V1 0.03073 -0.00694 -0.01138
V2 -0.00699 -0.00151 -0.00723
Se1 -0.00123 -0.00013 0.00160
Se2 -0.07190 -0.00062 0.03444
Se3 0.00084 -0.00033 -0.00104
Se4 0.00013 -0.00010 0.00066
Se5 -0.00005 0.00001 0.00016
Se6 0.00110 -0.00007 -0.00074
Se7 0.00029 0.00001 0.00026
Se8 -0.00010 0.00005 -0.00065
Ba1 0.00010 0.00004 0.00071
Ba2 -0.00004 0.00000 0.00024
Ba3 -0.00002 0.00000 -0.00051
Ba4 0.00155 0.00005 -0.00168
Ba5 0.00330 0.00071 -0.00029
Ba6 0.00079 -0.00001 -0.00204
Ba7 -0.00081 -0.00001 -0.00011
Ba8 0.02850 0.00218 -0.00749
Ba9 0.00066 -0.00003 0.00157
Ba10 -0.00010 -0.00005 0.00092

Se2 moved by 0.00081 0.00000 -0.01498; energy -110844.454067
N1 0.00212 0.00127 -0.00340
N2 0.00039 -0.00523 -0.00267
N3 -0.00040 0.00992 -0.00275
N4 0.00630 0.00326 0.02045
V1 0.02682 -0.00879 -0.02600
V2 -0.00320 -0.00351 -0.00880
Se1 -0.00043 -0.00028 -0.00108
Se2 -0.03760 0.00235 0.05333
Se3 0.00065 -0.00061 -0.00407
Se4 0.00005 -0.00018 -0.00512
Se5 0.00002 0.00002 -0.00244
Se6 0.00077 0.00021 -0.00028
Se7 0.00012 0.00003 -0.00625
Se8 -0.00016 0.00007 -0.00397
Ba1 0.00018 0.00005 0.00444
Ba2 -0.00003 0.00001 0.00369
Ba3 0.00001 -0.00001 0.00343
Ba4 -0.00025 0.00007 -0.00424
Ba5 -0.00044 0.00180 -0.00861
Ba6 -0.00021 -0.00009 0.00225
Ba7 -0.00008 0.00036 -0.00314
Ba8 0.00534 -0.00124 -0.01292
Ba9 0.00052 0.00029 0.00394
Ba10 -0.00041 0.00003 0.00421

Se2 moved by -0.00081 0.00000 0.01498; energy -110844.454090
N1 -0.00461 0.00083 -0.00331
N2 0.00028 0.00806 0.00207
N3 0.00000 -0.00734 0.00316
N4 -0.00392 -0.00119 -0.01383
V1 -0.02205 0.00447 0.03472
V2 -0.00312 -0.00091 0.00191
Se1 0.00031 0.00003 0.00208
Se2 0.03809 -0.00274 -0.05254
Se3 0.00043 0.00038 0.00219
Se4 0.00005 -0.00006 0.00412
Se5 -0.00003 0.00001 0.00253
Se6 -0.00052 -0.00015 0.00147
Se7 -0.00011 0.00000 0.00610
Se8 -0.00007 -0.00001 0.00279
Ba1 -0.00006 0.00004 -0.00276
Ba2 0.00002 -0.00002 -0.00334
Ba3 0.00000 0.00001 -0.00375
Ba4 0.00008 0.00003 0.00188
Ba5 0.00030 -0.00136 0.00810
Ba6 0.00049 0.00055 -0.00159
Ba7 0.00023 -0.00050 0.00233
Ba8 -0.00662 0.00070 0.01052
Ba9 0.00065 -0.00083 -0.00144
Ba10 0.00025 -0.00017 -0.00341

Se5 moved by 0.00000 -0.01500 0.00000; energy -110844.454058
N1 -0.00120 0.00108 -0.00331
N2 0.00031 0.00144 -0.00025
N3 -0.00023 0.00145 0.00023
N4 0.00126 0.00076 0.00307
V1 0.00313 -0.00226 0.00348
V2 -0.00313 -0.00244 -0.00346
Se1 -0.00005 0.00054 0.00047
Se2 -0.00054 -0.00010 0.00095
Se3 0.00054 -0.00031 -0.00094
Se4 0.00006 -0.00171 -0.00053
Se5 -0.00003 0.05763 0.00008
Se6 0.00013 -0.00392 0.00076
Se7 0.00000 -0.00534 0.00002
Se8 -0.00012 0.00110 -0.00056
Ba1 0.00007 -0.00234 0.00081
Ba2 0.00003 -0.04032 0.00014
Ba3 0.00001 -0.00441 -0.00020
Ba4 -0.00007 0.00092 -0.00082
Ba5 -0.00008 0.00025 -0.00021
Ba6 0.00007 0.00018 0.00024
Ba7 0.00003 -0.00222 -0.00037
Ba8 -0.00063 -0.00039 -0.00131
Ba9 0.00059 -0.00018 0.00128
Ba10 -0.00007 0.00039 0.00045

Se5 moved by 0.00000 0.01500 0.00000; energy -110844.454058
N1 -0.00118 0.00098 -0.00323
N2 0.00032 0.00134 -0.00027
N3 -0.00029 0.00138 0.00020
N4 0.00117 0.00135 0.00350
V1 0.00312 -0.00232 0.00348
V2 -0.00311 -0.00214 -0.00349
Se1 -0.00005 -0.00079 0.00049
Se2 -0.00054 -0.00012 0.00093
Se3 0.00054 0.00009 -0.00091
Se4 0.00004 0.00147 -0.00055
Se5 -0.00004 -0.05760 0.00010
Se6 0.00011 0.00397 0.00052
Se7 0.00000 0.00537 -0.00011
Se8 -0.00012 -0.00104 -0.00056
Ba1 0.00005 0.00244 0.00092
Ba2 0.00002 0.04031 0.00004
Ba3 0.00001 0.00440 -0.00014
Ba4 -0.00005 -0.00082 -0.00089
Ba5 -0.00006 0.00021 -0.00023
Ba6 0.00006 0.00028 0.00022
Ba7 0.00012 0.00207 -0.00039
Ba8 -0.00055 -0.00014 -0.00122
Ba9 0.00059 -0.00034 0.00122
Ba10 -0.00008 -0.00053 0.00035

Se5 moved by -0.01500 0.00000 -0.00002; energy -110844.454196
N1 -0.00114 0.00104 -0.00332
N2 0.00030 0.00136 -0.00027
N3 -0.00029 0.00141 0.00021
N4 0.00094 0.00109 0.00304
V1 0.00316 -0.00229 0.00352
V2 -0.00318 -0.00226 -0.00347
Se1 -0.00230 -0.00013 0.00067
Se2 -0.00049 -0.00011 0.00097
Se3 0.00026 -0.00011 -0.00084
Se4 0.00060 -0.00012 -0.00036
Se5 0.03927 0.00002 0.00024
Se6 0.00165 0.00004 0.00035
Se7 -0.00616 0.00001 -0.00005
Se8 -0.00360 0.00004 -0.00056
Ba1 -0.00228 0.00005 0.00059
Ba2 -0.00294 0.00000 0.00022
Ba3 -0.02298 0.00000 0.00000
Ba4 0.00081 0.00005 -0.00118
Ba5 -0.00016 0.00022 -0.00029
Ba6 0.00010 0.00023 0.00020
Ba7 -0.00203 -0.00013 -0.00033
Ba8 -0.00051 -0.00025 -0.00125
Ba9 0.00054 -0.00029 0.00130
Ba10 0.00050 -0.00007 0.00063

Se5 moved by 0.01500 0.00000 0.00002; energy -110844.454196
N1 -0.00123 0.00102 -0.00322
N2 0.00032 0.00143 -0.00026
N3 -0.00024 0.00142 0.00022
N4 0.00150 0.00101 0.00354
V1 0.00308 -0.00229 0.00344
V2 -0.00306 -0.00231 -0.00348
Se1 0.00220 -0.00012 0.00041
Se2 -0.00058 -0.00011 0.00092
Se3 0.00083 -0.00012 -0.00101
Se4 -0.00050 -0.00013 -0.00060
Se5 -0.03917 0.00001 -0.00025
Se6 -0.00142 0.00002 0.00077
Se7 0.00616 0.00001 -0.00005
Se8 0.00336 0.00002 -0.00070
Ba1 0.00239 0.00005 0.00115
Ba2 0.00290 0.00000 0.00014
Ba3 0.02293 0.00000 -0.00027
Ba4 -0.00093 0.00005 -0.00054
Ba5 0.00002 0.00024 -0.00018
Ba6 0.00003 0.00023 0.00024
Ba7 0.00217 -0.00002 -0.00042
Ba8 -0.00066 -0.00028 -0.00126
Ba9 0.00064 -0.00024 0.00123
Ba10 -0.00066 -0.00008 0.00018

Se5 moved by 0.00081 0.00000 -0.01498; energy -110844.454134
N1 -0.00291 0.00175 -0.00906
N2 0.00043 0.00202 -0.00195
N3 -0.00042 0.00095 -0.00158
N4 0.00055 0.00081 -0.00919
V1 0.00403 -0.00268 0.00694
V2 -0.00200 -0.00188 0.00150
Se1 -0.00001 -0.00003 -0.00199
Se2 -0.00066 -0.00021 -0.00156
Se3 0.00027 0.00004 -0.00716
Se4 0.00012 -0.00012 -0.00205
Se5 -0.00195 0.00001 0.04757
Se6 -0.00030 0.00003 -0.00223
Se7 0.00033 -0.00005 0.00638
Se8 0.00036 0.00012 -0.00182
Ba1 0.00058 0.00004 -0.01904
Ba2 0.00020 0.00001 -0.00964
Ba3 0.00111 0.00000 -0.01118
Ba4 -0.00020 0.00009 -0.00074
Ba5 0.00009 0.00010 0.00380
Ba6 0.00052 0.00037 0.00408
Ba7 -0.00090 -0.00072 -0.00128
Ba8 -0.00017 -0.00015 0.00315
Ba9 0.00109 -0.00075 0.00576
Ba10 -0.00010 0.00007 0.00128

Se5 moved by -0.00081 0.00000 0.01498; energy -110844.454138
N1 0.00054 0.00031 0.00258
N2 0.00019 0.00076 0.00141
N3 -0.00011 0.00189 0.00200
N4 0.00187 0.00129 0.01587
V1 0.00221 -0.00189 0.00000
V2 -0.00426 -0.00269 -0.00845
Se1 -0.00010 -0.00022 0.00295
Se2 -0.00042 -0.00001 0.00342
Se3 0.00081 -0.00026 0.00524
Se4 -0.00001 -0.00013 0.00111
Se5 0.00195 0.00002 -0.04684
Se6 0.00055 0.00002 0.00338
Se7 -0.00032 0.00007 -0.00648
Se8 -0.00059 -0.00006 0.00070
Ba1 -0.00048 0.00005 0.01921
Ba2 -0.00022 -0.00002 0.01003
Ba3 -0.00110 0.00000 0.01082
Ba4 0.00008 0.00001 -0.00086
Ba5 -0.00022 0.00037 -0.00424
Ba6 -0.00038 0.00008 -0.00363
Ba7 0.00107 0.00059 0.00125
Ba8 -0.00101 -0.00038 -0.00566
Ba9 0.00009 0.00022 -0.00325
Ba10 -0.00005 -0.00021 -0.00058

Se6 moved by 0.00000 -0.01500 0.00000; energy -110844.454098
N1 -0.00118 0.00099 -0.00330
N2 -0.00032 0.00236 -0.00100
N3 0.00013 0.00159 0.00052
N4 0.00125 -0.00011 0.00387
V1 0.00323 -0.00177 0.00355
V2 -0.00339 -0.00282 -0.00379
Se1 -0.00015 -0.00559 0.00056
Se2 -0.00043 0.00014 0.00111
Se3 0.00056 -0.00014 -0.00098
Se4 0.00005 -0.00051 -0.00052
Se5 0.00000 -0.00393 0.00000
Se6 0.00034 0.05225 0.00302
Se7 -0.00001 0.00108 -0.00012
Se8 -0.00011 0.00010 -0.00065
Ba1 0.00006 0.00002 0.00090
Ba2 -0.00001 -0.00143 0.00026
Ba3 0.00000 0.00105 -0.00012
Ba4 -0.00001 -0.00424 -0.00079
Ba5 -0.00002 0.00081 -0.00029
Ba6 0.00001 0.00023 0.00034
Ba7 0.00007 -0.03877 0.00001
Ba8 -0.00051 -0.00119 -0.00438
Ba9 0.00061 -0.00025 0.00134
Ba10 -0.00008 -0.00004 0.00045

Se6 moved by 0.00000 0.01500 0.00000; energy -110844.454100
N1 -0.00118 0.00107 -0.00319
N2 0.00093 0.00043 0.00045
N3 -0.00067 0.00121 -0.00013
N4 0.00119 0.00219 0.00296
V1 0.00301 -0.00280 0.00340
V2 -0.00289 -0.00174 -0.00323
Se1 0.00007 0.00535 0.00044
Se2 -0.00063 -0.00036 0.00074
Se3 0.00052 -0.00009 -0.00090
Se4 0.00005 0.00026 -0.00043
Se5 -0.00001 0.00396 -0.00001
Se6 -0.00002 -0.05201 -0.00220
Se7 0.00001 -0.00105 0.00006
Se8 -0.00012 -0.00004 -0.00051
Ba1 0.00006 0.00008 0.00078
Ba2 0.00000 0.00142 0.00020
Ba3 0.00001 -0.00105 -0.00018
Ba4 -0.00010 0.00434 -0.00086
Ba5 -0.00011 -0.00035 -0.00019
Ba6 0.00012 0.00023 0.00011
Ba7 0.00000 0.03847 -0.00045
Ba8 -0.00065 0.00066 0.00169
Ba9 0.00057 -0.00027 0.00116
Ba10 -0.00007 -0.00010 0.00030

Se6 moved by -0.01500 0.00000 -0.00002; energy -110844.454230
N1 -0.00123 0.00103 -0.00347
N2 0.00009 0.00138 -0.00030
N3 -0.00032 0.00154 0.00036
N4 0.00163 0.00091 0.00363
V1 0.00302 -0.00217 0.00347
V2 -0.00294 -0.00244 -0.00338
Se1 -0.00615 -0.00023 0.00068
Se2 -0.00152 -0.00003 0.00157
Se3 0.00052 -0.00011 -0.00099
Se4 -0.00034 -0.00012 -0.00071
Se5 0.00154 0.00003 -0.00028
Se6 0.03459 0.00022 0.00164
Se7 -0.00348 0.00001 0.00018
Se8 -0.00002 0.00003 -0.00058
Ba1 0.00012 0.00005 0.00095
Ba2 -0.00166 0.00000 0.00002
Ba3 0.00118 0.00000 -0.00052
Ba4 -0.02208 0.00006 -0.00070
Ba5 0.00062 0.00021 -0.00020
Ba6 -0.00003 0.00022 0.00054
Ba7 -0.00329 -0.00032 -0.00016
Ba8 -0.00073 -0.00011 -0.00349
Ba9 0.00060 -0.00028 0.00131
Ba10 -0.00007 -0.00007 0.00040

Se6 moved by 0.01500 0.00000 0.00002; energy -110844.454233
N1 -0.00115 0.00104 -0.00307
N2 0.00051 0.00143 -0.00025
N3 -0.00023 0.00126 0.00005
N4 0.00082 0.00118 0.00293
V1 0.00324 -0.00241 0.00348
V2 -0.00331 -0.00214 -0.00356
Se1 0.00606 -0.00001 0.00034
Se2 0.00045 -0.00019 0.00039
Se3 0.00056 -0.00012 -0.00088
Se4 0.00044 -0.00012 -0.00025
Se5 -0.00154 0.00000 0.00042
Se6 -0.03441 -0.00015 -0.00046
Se7 0.00348 0.00001 -0.00040
Se8 -0.00022 0.00003 -0.00060
Ba1 -0.00001 0.00005 0.00070
Ba2 0.00165 -0.00001 0.00043
Ba3 -0.00117 0.00000 0.00023
Ba4 0.02197 0.00002 -0.00087
Ba5 -0.00077 0.00025 -0.00030
Ba6 0.00015 0.00024 -0.00009
Ba7 0.00345 0.00019 -0.00062
Ba8 -0.00043 -0.00042 0.00078
Ba9 0.00058 -0.00025 0.00120
Ba10 -0.00008 -0.00007 0.00039

Se6 moved by 0.00081 0.00000 -0.01498; energy -110844.453834
N1 -0.00312 0.00160 -0.01123
N2 -0.00123 0.00467 -0.00441
N3 -0.00206 -0.00217 -0.00377
N4 0.00149 -0.00117 0.00243
V1 0.00559 -0.00240 0.00877
V2 -0.00395 -0.00189 -0.00081
Se1 -0.00020 -0.00024 0.00676
Se2 0.00080 -0.00019 0.00007
Se3 0.00062 -0.00007 -0.00431
Se4 0.00016 -0.00022 -0.00838
Se5 -0.00029 0.00013 -0.00273
Se6 -0.00086 0.00254 0.08695
Se7 0.00026 0.00001 -0.00130
Se8 -0.00011 0.00010 -0.00418
Ba1 0.00026 0.00006 0.00581
Ba2 -0.00036 -0.00007 -0.02437
Ba3 -0.00016 -0.00001 -0.00086
Ba4 0.00131 0.00009 -0.01122
Ba5 -0.00070 0.00028 -0.00024
Ba6 0.00032 0.00032 0.00499
Ba7 0.00065 0.00028 -0.01078
Ba8 0.00103 -0.00141 -0.03833
Ba9 0.00101 -0.00052 0.00515
Ba10 -0.00040 0.00009 0.00597

Se6 moved by -0.00081 0.00000 0.01498; energy -110844.453850
N1 0.00074 0.00047 0.00471
N2 0.00189 -0.00194 0.00391
N3 0.00158 0.00505 0.00423
N4 0.00091 0.00328 0.00404
V1 0.00062 -0.00218 -0.00185
V2 -0.00227 -0.00268 -0.00610
Se1 0.00009 -0.00001 -0.00579
Se2 -0.00190 -0.00003 0.00175
Se3 0.00046 -0.00016 0.00243
Se4 -0.00006 -0.00002 0.00733
Se5 0.00028 -0.00010 0.00286
Se6 0.00104 -0.00266 -0.08602
Se7 -0.00025 0.00001 0.00125
Se8 -0.00013 -0.00004 0.00303
Ba1 -0.00015 0.00004 -0.00414
Ba2 0.00031 0.00005 0.02300
Ba3 0.00017 0.00000 0.00046
Ba4 -0.00143 0.00001 0.00951
Ba5 0.00057 0.00018 -0.00015
Ba6 -0.00017 0.00014 -0.00455
Ba7 -0.00050 -0.00041 0.00992
Ba8 -0.00214 0.00105 0.03802
Ba9 0.00017 -0.00001 -0.00264
Ba10 0.00024 -0.00024 -0.00521

Ba1 moved by 0.00000 -0.01500 0.00000; energy -110844.454002
N1 -0.00126 0.00182 -0.00337
N2 0.00017 0.00123 -0.00029
N3 -0.00015 0.00126 0.00024
N4 0.00126 0.00107 0.00336
V1 0.00314 -0.00207 0.00345
V2 -0.00315 -0.00243 -0.00351
Se1 -0.00005 -0.00009 0.00052
Se2 -0.00053 -0.00010 0.00095
Se3 0.00055 -0.00172 -0.00096
Se4 0.00005 -0.03833 -0.00057
Se5 0.00000 -0.00238 0.00004
Se6 0.00012 0.00000 0.00058
Se7 0.00001 0.00089 -0.00011
Se8 -0.00016 -0.00426 -0.00064
Ba1 0.00030 0.06503 0.00034
Ba2 0.00000 -0.00767 0.00036
Ba3 0.00001 0.00086 -0.00021
Ba4 -0.00006 0.00011 -0.00083
Ba5 -0.00008 0.00019 -0.00023
Ba6 0.00008 -0.00374 0.00037
Ba7 0.00008 -0.00010 -0.00043
Ba8 -0.00058 -0.00028 -0.00125
Ba9 0.00047 0.00129 0.00186
Ba10 -0.00014 -0.01077 0.00033

Ba1 moved by 0.00000 0.01500 0.00000; energy -110844.454003
N1 -0.00107 0.00025 -0.00304
N2 0.00044 0.00156 -0.00025
N3 -0.00039 0.00157 0.00017
N4 0.00117 0.00103 0.00329
V1 0.00308 -0.00250 0.00347
V2 -0.00309 -0.00214 -0.00343
Se1 -0.00005 -0.00016 0.00049
Se2 -0.00055 -0.00012 0.00094
Se3 0.00054 0.00150 -0.00091
Se4 0.00018 0.03812 -0.00066
Se5 0.00000 0.00241 0.00005
Se6 0.00012 0.00006 0.00057
Se7 0.00001 -0.00086 -0.00003
Se8 -0.00011 0.00433 -0.00056
Ba1 -0.00028 -0.06497 0.00153
Ba2 -0.00001 0.00766 0.00017
Ba3 0.00001 -0.00087 -0.00018
Ba4 -0.00006 -0.00001 -0.00083
Ba5 -0.00005 0.00027 -0.00022
Ba6 0.00003 0.00419 -0.00005
Ba7 0.00008 -0.00004 -0.00037
Ba8 -0.00060 -0.00025 -0.00128
Ba9 0.00072 -0.00184 0.00072
Ba10 -0.00003 0.01063 0.00041

Ba1 moved by -0.01500 0.00000 -0.00002; energy -110844.454127
N1 -0.00036 0.00105 -0.00291
N2 0.00038 0.00166 -0.00028
N3 -0.00020 0.00115 0.00015
N4 0.00126 0.00109 0.00360
V1 0.00301 -0.00225 0.00327
V2 -0.00316 -0.00237 -0.00368
Se1 -0.00001 -0.00013 0.00065
Se2 -0.00058 -0.00012 0.00106
Se3 -0.00108 -0.00019 -0.00122
Se4 -0.00301 -0.00017 -0.00035
Se5 -0.00234 0.00002 0.00039
Se6 0.00019 0.00003 0.00081
Se7 0.00087 0.00002 -0.00016
Se8 -0.02215 -0.00001 -0.00036
Ba1 0.04833 0.00034 -0.00014
Ba2 0.00156 0.00000 -0.00030
Ba3 -0.00470 0.00000 0.00012
Ba4 -0.00002 0.00005 -0.00095
Ba5 -0.00009 0.00023 -0.00034
Ba6 0.00105 0.00028 0.00014
Ba7 0.00006 -0.00006 -0.00068
Ba8 -0.00062 -0.00026 -0.00143
Ba9 -0.00682 -0.00043 0.00235
Ba10 -0.01147 -0.00012 0.00024

Ba1 moved by 0.01500 0.00000 0.00002; energy -110844.454129
N1 -0.00203 0.00099 -0.00352
N2 0.00026 0.00111 -0.00024
N3 -0.00031 0.00171 0.00028
N4 0.00117 0.00101 0.00303
V1 0.00322 -0.00233 0.00365
V2 -0.00310 -0.00220 -0.00327
Se1 -0.00009 -0.00012 0.00033
Se2 -0.00050 -0.00010 0.00081
Se3 0.00215 -0.00004 -0.00069
Se4 0.00310 -0.00009 -0.00062
Se5 0.00234 0.00000 -0.00036
Se6 0.00005 0.00003 0.00037
Se7 -0.00087 0.00001 0.00002
Se8 0.02191 0.00008 -0.00070
Ba1 -0.04819 -0.00025 0.00181
Ba2 -0.00158 0.00000 0.00056
Ba3 0.00471 0.00000 -0.00030
Ba4 -0.00010 0.00005 -0.00071
Ba5 -0.00004 0.00024 -0.00010
Ba6 -0.00090 0.00018 0.00036
Ba7 0.00009 -0.00008 -0.00010
Ba8 -0.00056 -0.00027 -0.00109
Ba9 0.00798 -0.00008 0.00000
Ba10 0.01135 -0.00003 0.00048

Ba1 moved by 0.00081 0.00000 -0.01498; energy -110844.454069
N1 0.00034 0.00042 -0.00501
N2 -0.00020 0.00123 0.00197
N3 -0.00024 0.00089 0.00273
N4 0.00226 0.00161 0.01102
V1 0.00314 -0.00194 0.00174
V2 -0.00401 -0.00242 -0.00907
Se1 -0.00001 -0.00020 0.00540
Se2 -0.00042 -0.00016 0.00454
Se3 0.00149 -0.00030 -0.00431
Se4 0.00059 -0.00007 -0.01005
Se5 -0.00011 -0.00004 -0.01831
Se6 0.00023 0.00009 0.00555
Se7 -0.00036 -0.00002 0.00002
Se8 0.00117 -0.00001 -0.01094
Ba1 -0.00359 -0.00056 0.05512
Ba2 -0.00037 0.00009 -0.00447
Ba3 0.00069 -0.00003 -0.00425
Ba4 -0.00017 0.00005 -0.00518
Ba5 -0.00085 0.00031 -0.00497
Ba6 -0.00053 0.00056 -0.00370
Ba7 0.00044 0.00011 -0.00827
Ba8 -0.00090 -0.00052 -0.00549
Ba9 0.00133 0.00073 -0.00237
Ba10 0.00017 -0.00001 0.00833

Ba1 moved by -0.00081 0.00000 0.01498; energy -110844.454089
N1 -0.00271 0.00163 -0.00157
N2 0.00080 0.00153 -0.00249
N3 -0.00029 0.00194 -0.00229
N4 0.00017 0.00049 -0.00439
V1 0.00312 -0.00263 0.00522
V2 -0.00227 -0.00214 0.00208
Se1 -0.00009 -0.00005 -0.00441
Se2 -0.00066 -0.00007 -0.00266
Se3 -0.00044 0.00007 0.00168
Se4 -0.00050 -0.00017 0.00912
Se5 0.00013 0.00008 0.02001
Se6 0.00001 -0.00003 -0.00439
Se7 0.00037 0.00005 -0.00008
Se8 -0.00141 0.00006 0.00979
Ba1 0.00373 0.00065 -0.05439
Ba2 0.00036 -0.00009 0.00480
Ba3 -0.00069 0.00002 0.00394
Ba4 0.00006 0.00005 0.00352
Ba5 0.00072 0.00015 0.00452
Ba6 0.00065 -0.00010 0.00412
Ba7 -0.00028 -0.00025 0.00751
Ba8 -0.00027 -0.00001 0.00298
Ba9 -0.00013 -0.00125 0.00491
Ba10 -0.00031 -0.00013 -0.00753

Ba2 moved by 0.00000 -0.01500 0.00000; energy -110844.453996
N1 -0.00118 0.00108 -0.00326
N2 0.00031 0.00142 -0.00027
N3 -0.00025 0.00141 0.00023
N4 0.00121 0.00110 0.00331
V1 0.00312 -0.00228 0.00346
V2 -0.00312 -0.00232 -0.00348
Se1 -0.00005 0.00031 0.00047
Se2 -0.00054 -0.00011 0.00096
Se3 0.00054 -0.00010 -0.00092
Se4 0.00006 -0.00175 -0.00054
Se5 -0.00004 -0.04030 0.00016
Se6 0.00012 -0.00140 0.00046
Se7 0.00002 -0.00439 -0.00004
Se8 -0.00012 0.00108 -0.00055
Ba1 0.00005 -0.00762 0.00083
Ba2 0.00002 0.06586 -0.00013
Ba3 0.00001 -0.01080 -0.00015
Ba4 -0.00006 0.00092 -0.00084
Ba5 -0.00007 0.00027 -0.00023
Ba6 0.00007 0.00019 0.00022
Ba7 0.00008 -0.00297 -0.00009
Ba8 -0.00060 -0.00030 -0.00133
Ba9 0.00058 -0.00020 0.00124
Ba10 -0.00008 0.00072 0.00046

Ba2 moved by 0.00000 0.01500 0.00000; energy -110844.453996
N1 -0.00120 0.00098 -0.00328
N2 0.00032 0.00136 -0.00025
N3 -0.00027 0.00142 0.00020
N4 0.00122 0.00101 0.00328
V1 0.00313 -0.00230 0.00349
V2 -0.00312 -0.00225 -0.00347
Se1 -0.00005 -0.00055 0.00048
Se2 -0.00054 -0.00012 0.00093
Se3 0.00054 -0.00012 -0.00094
Se4 0.00005 0.00150 -0.00044
Se5 -0.00004 0.04033 0.00012
Se6 0.00011 0.00146 0.00058
Se7 0.00001 0.00442 -0.00005
Se8 -0.00012 -0.00102 -0.00056
Ba1 0.00006 0.00771 0.00065
Ba2 0.00002 -0.06586 0.00041
Ba3 0.00001 0.01079 -0.00017
Ba4 -0.00006 -0.00082 -0.00088
Ba5 -0.00006 0.00019 -0.00021
Ba6 0.00007 0.00028 0.00025
Ba7 0.00007 0.00283 -0.00054
Ba8 -0.00058 -0.00024 -0.00121
Ba9 0.00059 -0.00033 0.00125
Ba10 -0.00008 -0.00087 0.00036

Ba2 moved by -0.01500 0.00000 -0.00002; energy -110844.454145
N1 -0.00121 0.00103 -0.00323
N2 0.00031 0.00138 -0.00027
N3 -0.00026 0.00142 0.00022
N4 0.00124 0.00105 0.00332
V1 0.00311 -0.00228 0.00346
V2 -0.00311 -0.00228 -0.00348
Se1 0.00044 -0.00013 0.00051
Se2 -0.00051 -0.00011 0.00091
Se3 0.00056 -0.00011 -0.00093
Se4 -0.00169 -0.00012 -0.00020
Se5 -0.00292 0.00002 0.00007
Se6 -0.00154 0.00002 0.00007
Se7 -0.02298 0.00002 -0.00016
Se8 0.00106 0.00003 -0.00066
Ba1 0.00163 0.00005 0.00058
Ba2 0.04603 0.00000 0.00040
Ba3 -0.01166 0.00000 -0.00026
Ba4 -0.00476 0.00005 -0.00032
Ba5 -0.00003 0.00023 -0.00023
Ba6 0.00001 0.00024 0.00021
Ba7 0.00066 -0.00008 -0.00026
Ba8 -0.00058 -0.00027 -0.00130
Ba9 0.00065 -0.00027 0.00127
Ba10 -0.00438 -0.00008 0.00027

Ba2 moved by 0.01500 0.00000 0.00002; energy -110844.454145
N1 -0.00118 0.00103 -0.00325
N2 0.00032 0.00140 -0.00026
N3 -0.00026 0.00142 0.00020
N4 0.00118 0.00105 0.00332
V1 0.00312 -0.00229 0.00348
V2 -0.00314 -0.00229 -0.00348
Se1 -0.00054 -0.00012 0.00044
Se2 -0.00058 -0.00011 0.00095
Se3 0.00051 -0.00011 -0.00096
Se4 0.00178 -0.00012 -0.00075
Se5 0.00292 0.00001 0.00000
Se6 0.00177 0.00004 0.00099
Se7 0.02293 0.00001 0.00014
Se8 -0.00129 0.00003 -0.00045
Ba1 -0.00150 0.00005 0.00116
Ba2 -0.04597 0.00000 -0.00014
Ba3 0.01166 0.00000 -0.00005
Ba4 0.00465 0.00005 -0.00119
Ba5 -0.00010 0.00023 -0.00021
Ba6 0.00013 0.00023 0.00026
Ba7 -0.00050 -0.00006 -0.00055
Ba8 -0.00061 -0.00026 -0.00123
Ba9 0.00053 -0.00026 0.00123
Ba10 0.00423 -0.00007 0.00034

Ba2 moved by 0.00081 0.00000 -0.01498; energy -110844.453956
N1 0.00116 0.00045 0.00454
N2 0.00026 0.00040 0.00175
N3 -0.00023 0.00236 0.00213
N4 0.00246 0.00199 0.01105
V1 0.00182 -0.00198 -0.00092
V2 -0.00396 -0.00260 -0.00764
Se1 0.00032 -0.00010 0.00115
Se2 -0.00062 0.00003 0.00445
Se3 0.00087 -0.00024 0.00267
Se4 0.00013 -0.00009 -0.01388
Se5 0.00022 0.00006 -0.00979
Se6 0.00007 0.00006 -0.02220
Se7 0.00139 0.00004 -0.01103
Se8 -0.00056 0.00000 -0.00127
Ba1 -0.00045 0.00014 -0.00381
Ba2 -0.00234 -0.00027 0.07091
Ba3 0.00052 -0.00001 0.00724
Ba4 0.00040 0.00006 -0.00492
Ba5 -0.00024 0.00038 -0.00369
Ba6 -0.00077 0.00000 -0.00601
Ba7 0.00036 0.00024 -0.00559
Ba8 -0.00134 -0.00093 -0.00850
Ba9 0.00041 -0.00014 -0.00238
Ba10 0.00022 -0.00006 -0.00427

Ba2 moved by -0.00081 0.00000 0.01498; energy -110844.453958
N1 -0.00353 0.00161 -0.01104
N2 0.00037 0.00237 -0.00228
N3 -0.00029 0.00048 -0.00171
N4 -0.00004 0.00011 -0.00445
V1 0.00442 -0.00260 0.00786
V2 -0.00228 -0.00197 0.00070
Se1 -0.00042 -0.00014 -0.00013
Se2 -0.00047 -0.00025 -0.00258
Se3 0.00021 0.00001 -0.00454
Se4 -0.00002 -0.00016 0.01161
Se5 -0.00021 -0.00004 0.00987
Se6 0.00021 0.00000 0.02515
Se7 -0.00139 -0.00002 0.01094
Se8 0.00031 0.00006 0.00008
Ba1 0.00056 -0.00004 0.00548
Ba2 0.00231 0.00027 -0.07115
Ba3 -0.00051 0.00001 -0.00760
Ba4 -0.00054 0.00003 0.00328
Ba5 0.00010 0.00008 0.00325
Ba6 0.00091 0.00046 0.00642
Ba7 -0.00020 -0.00038 0.00487
Ba8 0.00015 0.00040 0.00606
Ba9 0.00077 -0.00040 0.00489
Ba10 -0.00037 -0.00008 0.00501

Ba5 moved by 0.00000 -0.01500 0.00000; energy -110844.453948
N1 -0.00248 0.00168 -0.00516
N2 -0.00080 0.00434 0.00219
N3 0.00343 -0.00249 0.00031
N4 0.00209 -0.00872 0.00246
V1 0.00266 -0.00468 0.00412
V2 -0.00473 0.00333 -0.00439
Se1 -0.00014 -0.00340 0.00012
Se2 -0.00096 -0.04828 0.00245
Se3 0.00030 -0.00201 -0.00064
Se4 0.00005 -0.00017 -0.00067
Se5 -0.00001 0.00004 -0.00009
Se6 0.00010 0.00061 0.00065
Se7 0.00001 -0.00003 -0.00018
Se8 -0.00011 0.00003 -0.00067
Ba1 0.00005 0.00001 0.00091
Ba2 -0.00001 0.00003 0.00031
Ba3 0.00000 -0.00005 0.00007
Ba4 -0.00012 -0.00391 -0.00124
Ba5 -0.00141 0.07206 0.00012
Ba6 0.00036 -0.00200 0.00020
Ba7 -0.00001 0.00144 -0.00001
Ba8 0.00098 -0.00928 -0.00185
Ba9 0.00093 0.00131 0.00015
Ba10 -0.00011 -0.00004 0.00082

Ba5 moved by 0.00000 0.01500 0.00000; energy -110844.453956
N1 0.00013 0.00039 -0.00134
N2 0.00136 -0.00155 -0.00279
N3 -0.00403 0.00531 0.00007
N4 0.00048 0.01084 0.00435
V1 0.00352 0.00001 0.00297
V2 -0.00155 -0.00794 -0.00273
Se1 0.00003 0.00317 0.00092
Se2 0.00002 0.04805 -0.00065
Se3 0.00079 0.00177 -0.00125
Se4 0.00006 -0.00008 -0.00033
Se5 0.00000 -0.00001 0.00018
Se6 0.00013 -0.00055 0.00055
Se7 0.00000 0.00006 0.00011
Se8 -0.00013 0.00003 -0.00049
Ba1 0.00006 0.00009 0.00075
Ba2 -0.00001 -0.00004 0.00002
Ba3 0.00001 0.00004 -0.00039
Ba4 -0.00001 0.00401 -0.00058
Ba5 0.00109 -0.07148 -0.00055
Ba6 -0.00019 0.00245 0.00033
Ba7 0.00015 -0.00159 -0.00072
Ba8 -0.00206 0.00875 -0.00067
Ba9 0.00026 -0.00184 0.00230
Ba10 -0.00004 -0.00010 -0.00006

Ba5 moved by -0.01500 0.00000 -0.00002; energy -110844.453998
N1 -0.00325 0.00057 -0.00462
N2 0.00343 -0.00620 -0.00481
N3 0.00622 -0.00002 -0.00286
N4 -0.00588 0.00291 0.01938
V1 0.00664 0.00188 0.00534
V2 -0.05054 0.00250 -0.01475
Se1 -0.00318 -0.00023 0.00045
Se2 -0.00388 -0.00051 0.00043
Se3 -0.00011 -0.00089 -0.00126
Se4 0.00009 -0.00014 -0.00006
Se5 -0.00010 0.00000 0.00021
Se6 0.00082 0.00007 0.00001
Se7 0.00004 0.00001 0.00040
Se8 -0.00021 0.00008 -0.00035
Ba1 0.00003 0.00003 0.00004
Ba2 0.00003 0.00000 0.00000
Ba3 -0.00005 0.00000 -0.00101
Ba4 0.00092 0.00002 -0.00136
Ba5 0.06529 -0.00092 -0.00293
Ba6 0.00077 -0.00004 -0.00172
Ba7 -0.00611 -0.00007 0.00371
Ba8 -0.01063 0.00054 0.00026
Ba9 -0.00020 0.00029 0.00525
Ba10 -0.00006 -0.00007 0.00026

Ba5 moved by 0.01500 0.00000 0.00002; energy -110844.453984
N1 0.00080 0.00150 -0.00205
N2 -0.00292 0.00899 0.00428
N3 -0.00686 0.00255 0.00344
N4 0.01071 -0.00094 -0.01344
V1 -0.00034 -0.00633 0.00162
V2 0.04441 -0.00686 0.00841
Se1 0.00307 -0.00002 0.00051
Se2 0.00279 0.00027 0.00155
Se3 0.00125 0.00066 -0.00050
Se4 0.00002 -0.00010 -0.00095
Se5 0.00009 0.00002 -0.00011
Se6 -0.00058 -0.00002 0.00119
Se7 -0.00003 0.00002 -0.00052
Se8 -0.00003 -0.00002 -0.00084
Ba1 0.00009 0.00007 0.00163
Ba2 -0.00004 0.00000 0.00034
Ba3 0.00007 0.00000 0.00071
Ba4 -0.00103 0.00008 -0.00026
Ba5 -0.06785 0.00157 0.00247
Ba6 -0.00063 0.00050 0.00216
Ba7 0.00628 -0.00007 -0.00464
Ba8 0.00950 -0.00114 -0.00281
Ba9 0.00144 -0.00083 -0.00275
Ba10 -0.00009 -0.00007 0.00055

Ba5 moved by 0.00081 0.00000 -0.01498; energy -110844.454070
N1 -0.00114 0.00196 0.00012
N2 -0.00206 0.00444 -0.00232
N3 -0.00541 0.00381 -0.00416
N4 0.00013 -0.00008 -0.02123
V1 0.00244 -0.00372 0.00462
V2 0.00364 -0.00477 0.00841
Se1 -0.00122 0.00002 -0.01972
Se2 -0.00031 -0.00044 -0.00738
Se3 0.00295 0.00054 0.00125
Se4 0.00004 -0.00008 0.00293
Se5 -0.00006 0.00002 0.00406
Se6 0.00013 -0.00002 0.00057
Se7 -0.00002 0.00000 0.00379
Se8 0.00019 -0.00009 0.00419
Ba1 -0.00005 0.00004 -0.00388
Ba2 -0.00001 -0.00001 -0.00330
Ba3 -0.00001 0.00001 -0.00635
Ba4 -0.00022 -0.00016 -0.00474
Ba5 -0.00633 0.00065 0.05625
Ba6 -0.00189 0.00031 -0.00140
Ba7 0.00375 -0.00003 -0.00393
Ba8 0.00038 -0.00095 0.00574
Ba9 0.00503 -0.00149 -0.00988
Ba10 0.00015 -0.00015 -0.00364

Ba5 moved by -0.00081 0.00000 0.01498; energy -110844.454069
N1 -0.00120 0.00008 -0.00659
N2 0.00265 -0.00169 0.00182
N3 0.00481 -0.00101 0.00467
N4 0.00240 0.00217 0.02782
V1 0.00377 -0.00088 0.00230
V2 -0.01004 0.00022 -0.01554
Se1 0.00095 -0.00024 0.01921
Se2 -0.00081 0.00022 0.00926
Se3 -0.00174 -0.00077 -0.00288
Se4 0.00006 -0.00017 -0.00391
Se5 0.00005 0.00000 -0.00395
Se6 0.00010 0.00008 0.00058
Se7 0.00003 0.00002 -0.00387
Se8 -0.00044 0.00015 -0.00536
Ba1 0.00017 0.00006 0.00554
Ba2 0.00000 0.00001 0.00362
Ba3 0.00002 -0.00002 0.00598
Ba4 0.00009 0.00026 0.00303
Ba5 0.00641 -0.00015 -0.05545
Ba6 0.00205 0.00015 0.00185
Ba7 -0.00350 -0.00011 0.00311
Ba8 -0.00156 0.00043 -0.00819
Ba9 -0.00392 0.00099 0.01255
Ba10 -0.00030 0.00001 0.00439

Ba7 moved by 0.00000 -0.01500 0.00000; energy -110844.453950
N1 -0.00129 0.00102 -0.00365
N2 0.00027 0.00185 -0.00028
N3 -0.00045 0.00129 0.00008
N4 0.00060 -0.00480 0.00421
V1 0.00317 -0.00206 0.00354
V2 -0.00306 -0.00182 -0.00341
Se1 0.00010 -0.00447 0.00076
Se2 -0.00059 0.00061 0.00133
Se3 0.00056 -0.00008 -0.00103
Se4 0.00005 -0.00009 -0.00067
Se5 -0.00005 -0.00212 -0.00058
Se6 -0.00009 -0.03851 0.00070
Se7 0.00000 0.00047 -0.00016
Se8 -0.00012 0.00006 -0.00074
Ba1 0.00007 0.00002 0.00101
Ba2 -0.00002 -0.00290 0.00042
Ba3 0.00001 0.00079 -0.00016
Ba4 -0.00002 -0.01066 -0.00089
Ba5 -0.00005 0.00175 -0.00021
Ba6 0.00006 0.00026 0.00030
Ba7 0.00020 0.07203 -0.00471
Ba8 0.00015 -0.01251 0.00210
Ba9 0.00064 -0.00030 0.00145
Ba10 -0.00009 -0.00004 0.00060

Ba7 moved by 0.00000 0.01500 0.00000; energy -110844.453947
N1 -0.00108 0.00104 -0.00283
N2 0.00033 0.00093 -0.00029
N3 -0.00008 0.00150 0.00031
N4 0.00186 0.00692 0.00262
V1 0.00308 -0.00250 0.00342
V2 -0.00326 -0.00274 -0.00367
Se1 -0.00024 0.00423 0.00021
Se2 -0.00047 -0.00083 0.00047
Se3 0.00052 -0.00015 -0.00084
Se4 0.00005 -0.00015 -0.00029
Se5 0.00005 0.00217 0.00074
Se6 0.00042 0.03873 0.00003
Se7 0.00001 -0.00045 0.00012
Se8 -0.00012 0.00000 -0.00041
Ba1 0.00005 0.00008 0.00065
Ba2 0.00000 0.00290 -0.00020
Ba3 0.00000 -0.00080 -0.00013
Ba4 -0.00011 0.01075 -0.00078
Ba5 -0.00006 -0.00128 -0.00029
Ba6 0.00007 0.00020 0.00014
Ba7 -0.00013 -0.07241 0.00419
Ba8 -0.00130 0.01201 -0.00437
Ba9 0.00053 -0.00022 0.00104
Ba10 -0.00006 -0.00011 0.00014

Ba7 moved by -0.01500 0.00000 -0.00002; energy -110844.454086
N1 -0.00130 0.00114 -0.00384
N2 0.00058 0.00167 0.00003
N3 -0.00022 0.00150 0.00026
N4 -0.00569 0.00072 0.00381
V1 0.00291 -0.00258 0.00373
V2 -0.00246 -0.00223 -0.00225
Se1 -0.02502 -0.00016 0.00072
Se2 0.00034 -0.00021 0.00079
Se3 0.00056 -0.00007 -0.00127
Se4 0.00007 -0.00013 -0.00081
Se5 -0.00209 -0.00003 -0.00104
Se6 -0.00325 0.00006 0.00097
Se7 0.00058 0.00001 -0.00002
Se8 -0.00011 0.00003 -0.00088
Ba1 0.00004 0.00005 0.00118
Ba2 0.00057 0.00000 0.00049
Ba3 -0.00430 0.00000 -0.00018
Ba4 -0.01146 0.00011 -0.00121
Ba5 -0.00625 0.00015 0.00315
Ba6 0.00009 0.00026 0.00044
Ba7 0.05375 0.00010 -0.00381
Ba8 0.00210 -0.00023 -0.00247
Ba9 0.00068 -0.00030 0.00147
Ba10 -0.00006 -0.00006 0.00071

Ba7 moved by 0.01500 0.00000 0.00002; energy -110844.454088
N1 -0.00106 0.00092 -0.00264
N2 0.00004 0.00107 -0.00057
N3 -0.00029 0.00134 0.00015
N4 0.00816 0.00139 0.00291
V1 0.00333 -0.00199 0.00322
V2 -0.00382 -0.00233 -0.00477
Se1 0.02504 -0.00012 0.00023
Se2 -0.00143 -0.00002 0.00102
Se3 0.00051 -0.00016 -0.00062
Se4 0.00003 -0.00012 -0.00018
Se5 0.00211 0.00006 0.00116
Se6 0.00350 -0.00001 0.00022
Se7 -0.00058 0.00002 -0.00003
Se8 -0.00012 0.00003 -0.00026
Ba1 0.00008 0.00005 0.00049
Ba2 -0.00059 -0.00001 -0.00012
Ba3 0.00431 0.00000 -0.00029
Ba4 0.01136 0.00000 -0.00047
Ba5 0.00613 0.00031 -0.00342
Ba6 0.00005 0.00019 0.00001
Ba7 -0.05377 -0.00021 0.00301
Ba8 -0.00331 -0.00028 -0.00012
Ba9 0.00049 -0.00023 0.00103
Ba10 -0.00009 -0.00009 0.00004

Ba7 moved by 0.00081 0.00000 -0.01498; energy -110844.454088
N1 0.00131 -0.00011 0.00730
N2 -0.00129 -0.00167 0.00014
N3 -0.00033 0.00195 0.00075
N4 0.00793 0.00278 -0.00410
V1 0.00242 -0.00088 -0.00018
V2 -0.00764 -0.00112 -0.01687
Se1 0.00033 0.00012 -0.01066
Se2 -0.00084 0.00028 -0.00178
Se3 0.00000 -0.00067 0.00285
Se4 0.00006 -0.00006 0.00500
Se5 0.00016 0.00002 -0.00155
Se6 0.00054 0.00026 -0.00974
Se7 0.00019 -0.00003 0.00087
Se8 -0.00013 -0.00004 0.00502
Ba1 -0.00022 0.00002 -0.00710
Ba2 0.00011 0.00022 -0.00508
Ba3 0.00022 -0.00006 -0.00481
Ba4 0.00043 0.00008 0.00712
Ba5 0.00439 0.00059 -0.00369
Ba6 -0.00007 -0.00021 -0.00381
Ba7 -0.00616 -0.00443 0.05351
Ba8 -0.00107 0.00260 -0.00311
Ba9 -0.00055 0.00046 -0.00409
Ba10 0.00027 -0.00030 -0.00602

Ba7 moved by -0.00081 0.00000 0.01498; energy -110844.454070
N1 -0.00369 0.00217 -0.01383
N2 0.00193 0.00447 -0.00068
N3 -0.00018 0.00087 -0.00034
N4 -0.00583 -0.00084 0.01265
V1 0.00382 -0.00369 0.00713
V2 0.00142 -0.00346 0.01013
Se1 -0.00043 -0.00037 0.01170
Se2 -0.00022 -0.00051 0.00370
Se3 0.00109 0.00045 -0.00474
Se4 0.00004 -0.00018 -0.00601
Se5 -0.00016 0.00000 0.00085
Se6 -0.00031 -0.00020 0.01098
Se7 -0.00019 0.00006 -0.00101
Se8 -0.00011 0.00010 -0.00619
Ba1 0.00034 0.00008 0.00874
Ba2 -0.00013 -0.00022 0.00539
Ba3 -0.00019 0.00005 0.00448
Ba4 -0.00054 0.00001 -0.00877
Ba5 -0.00463 -0.00013 0.00326
Ba6 0.00021 0.00067 0.00426
Ba7 0.00663 0.00449 -0.05561
Ba8 -0.00010 -0.00317 0.00050
Ba9 0.00172 -0.00099 0.00660
Ba10 -0.00042 0.00016 0.00680

Ba8 moved by 0.00000 -0.01500 0.00000; energy -110844.454114
N1 -0.00012 0.00079 -0.00080
N2 -0.00253 -0.01201 -0.00081
N3 -0.00032 -0.00559 -0.00126
N4 0.00458 0.01643 0.00576
V1 0.00589 0.00669 0.00621
V2 -0.00431 -0.03682 -0.01098
Se1 0.00008 0.00186 0.00003
Se2 -0.00285 -0.00240 -0.00012
Se3 0.00078 -0.00039 -0.00150
Se4 0.00004 -0.00016 -0.00023
Se5 0.00001 -0.00011 0.00016
Se6 0.00028 -0.00090 -0.00066
Se7 0.00003 0.00009 0.00043
Se8 -0.00011 0.00004 -0.00034
Ba1 0.00006 0.00003 0.00059
Ba2 -0.00001 -0.00003 -0.00047
Ba3 0.00001 0.00006 -0.00030
Ba4 0.00011 0.00162 -0.00178
Ba5 0.00072 -0.00878 -0.00085
Ba6 -0.00049 0.00181 0.00141
Ba7 0.00010 -0.01232 0.00239
Ba8 -0.00212 0.05014 0.00253
Ba9 0.00027 -0.00015 0.00091
Ba10 -0.00004 -0.00011 -0.00032

Ba8 moved by 0.00000 0.01500 0.00000; energy -110844.454099
N1 -0.00228 0.00127 -0.00579
N2 0.00335 0.01438 0.00067
N3 -0.00001 0.00855 0.00198
N4 -0.00228 -0.01318 0.00098
V1 0.00022 -0.01116 0.00052
V2 -0.00195 0.03267 0.00476
Se1 -0.00019 -0.00210 0.00102
Se2 0.00185 0.00222 0.00207
Se3 0.00032 0.00016 -0.00040
Se4 0.00006 -0.00009 -0.00079
Se5 -0.00002 0.00014 -0.00007
Se6 -0.00003 0.00095 0.00178
Se7 -0.00002 -0.00007 -0.00055
Se8 -0.00013 0.00002 -0.00084
Ba1 0.00006 0.00006 0.00110
Ba2 -0.00001 0.00003 0.00086
Ba3 0.00001 -0.00007 -0.00004
Ba4 -0.00025 -0.00152 0.00017
Ba5 -0.00096 0.00925 0.00044
Ba6 0.00063 -0.00134 -0.00101
Ba7 0.00006 0.01220 -0.00340
Ba8 0.00081 -0.05213 -0.00622
Ba9 0.00093 -0.00039 0.00164
Ba10 -0.00011 -0.00003 0.00112

Ba8 moved by -0.01500 0.00000 -0.00002; energy -110844.453999
N1 0.00186 0.00052 0.00097
N2 -0.00296 0.00483 -0.00266
N3 -0.00505 0.00148 -0.00166
N4 -0.01125 0.00092 -0.00254
V1 -0.01172 -0.00237 -0.01941
V2 0.00512 -0.00453 -0.00083
Se1 0.00199 0.00015 -0.00022
Se2 -0.02968 -0.00188 0.00559
Se3 0.00046 -0.00011 -0.00101
Se4 0.00001 -0.00012 -0.00032
Se5 0.00007 -0.00003 0.00047
Se6 -0.00007 0.00010 0.00217
Se7 -0.00005 0.00001 0.00047
Se8 -0.00011 0.00001 -0.00015
Ba1 0.00003 0.00006 0.00051
Ba2 0.00001 -0.00001 -0.00058
Ba3 0.00007 0.00000 -0.00035
Ba4 -0.00746 0.00017 -0.00059
Ba5 -0.01014 0.00180 0.00024
Ba6 -0.00072 -0.00010 0.00464
Ba7 0.00279 0.00065 -0.00068
Ba8 0.06627 -0.00166 0.01563
Ba9 0.00060 0.00007 0.00106
Ba10 0.00002 -0.00013 -0.00076

Ba8 moved by 0.01500 0.00000 0.00002; energy -110844.453990
N1 -0.00421 0.00155 -0.00749
N2 0.00356 -0.00222 0.00225
N3 0.00463 0.00156 0.00230
N4 0.01352 0.00124 0.00918
V1 0.01782 -0.00224 0.02654
V2 -0.01139 -0.00010 -0.00630
Se1 -0.00209 -0.00040 0.00127
Se2 0.02731 0.00147 -0.00327
Se3 0.00061 -0.00012 -0.00088
Se4 0.00009 -0.00013 -0.00068
Se5 -0.00008 0.00006 -0.00039
Se6 0.00023 -0.00003 -0.00087
Se7 0.00005 0.00002 -0.00054
Se8 -0.00013 0.00005 -0.00101
Ba1 0.00009 0.00004 0.00116
Ba2 -0.00002 0.00001 0.00094
Ba3 -0.00005 -0.00001 0.00000
Ba4 0.00733 -0.00008 -0.00124
Ba5 0.00998 -0.00124 -0.00064
Ba6 0.00091 0.00056 -0.00419
Ba7 -0.00262 -0.00082 0.00000
Ba8 -0.06588 0.00125 -0.01910
Ba9 0.00056 -0.00059 0.00144
Ba10 -0.00018 -0.00002 0.00152

Ba8 moved by 0.00081 0.00000 -0.01498; energy -110844.453569
N1 0.00120 0.00009 0.00558
N2 0.00111 0.00785 -0.01037
N3 0.00122 0.00344 -0.00540
N4 -0.00455 -0.00211 -0.02732
V1 -0.02441 -0.00201 -0.02218
V2 0.00209 -0.01250 -0.00143
Se1 -0.00132 -0.00071 -0.00120
Se2 0.00700 0.00051 -0.01077
Se3 0.00023 0.00087 0.00173
Se4 0.00023 0.00000 0.00437
Se5 -0.00001 -0.00003 0.00444
Se6 -0.00203 -0.00311 -0.03892
Se7 0.00003 -0.00001 0.00444
Se8 -0.00007 -0.00006 0.00331
Ba1 -0.00010 0.00006 -0.00341
Ba2 -0.00004 -0.00006 -0.00710
Ba3 0.00003 0.00000 -0.00381
Ba4 0.00154 -0.00053 -0.00442
Ba5 0.00199 -0.00045 0.00681
Ba6 0.00408 0.00132 -0.01096
Ba7 -0.00125 0.00315 -0.00221
Ba8 0.01254 0.00429 0.12513
Ba9 0.00040 0.00008 -0.00143
Ba10 0.00015 -0.00027 -0.00490

Ba8 moved by -0.00081 0.00000 0.01498; energy -110844.453537
N1 -0.00358 0.00199 -0.01209
N2 -0.00021 -0.00582 0.01052
N3 -0.00141 -0.00014 0.00647
N4 0.00698 0.00430 0.03389
V1 0.03123 -0.00256 0.02940
V2 -0.00830 0.00810 -0.00564
Se1 0.00121 0.00046 0.00216
Se2 -0.00814 -0.00073 0.01250
Se3 0.00085 -0.00113 -0.00361
Se4 -0.00013 -0.00025 -0.00537
Se5 0.00000 0.00006 -0.00432
Se6 0.00210 0.00297 0.03783
Se7 -0.00003 0.00004 -0.00451
Se8 -0.00017 0.00012 -0.00444
Ba1 0.00022 0.00003 0.00505
Ba2 0.00002 0.00006 0.00738
Ba3 -0.00001 -0.00001 0.00345
Ba4 -0.00163 0.00062 0.00277
Ba5 -0.00213 0.00089 -0.00724
Ba6 -0.00404 -0.00088 0.01152
Ba7 0.00139 -0.00323 0.00149
Ba8 -0.01462 -0.00461 -0.12674
Ba9 0.00077 -0.00061 0.00391
Ba10 -0.00030 0.00013 0.00564
```

The force constants are Φ(iα, jβ) = −ΔF(jβ)/Δu(iα), with the forces at rest taken off. In the first cell the force on N1 changes by -0.04581 eV/Å along its shift, so its spring that way is 0.04581/0.015 = 3.054 eV/Å² from this one sense. The two senses are averaged, and symmetry supplies the other atoms.

An exact Φ is symmetric, and each row sums to zero over the atoms, since moving the whole crystal costs nothing. The raw one is asymmetric by 0.00062 eV/Å² in root mean square and 0.0082 at most, and its sums miss zero by up to 0.0047. Both faults were taken out. That repair, weighted by the masses and applied to a mode's eigenvector, measures the mode's noise, which is taken as no less than the root-mean-square asymmetry divided by the mode's mean mass, weighted by the squared displacements. For the lowest mode its size is 2.57e-05 eV/Å²/amu, which is worth 521.47 × √2.57e-05 = 2.6 cm⁻¹. A mode whose frequency is under its own noise can't be told from zero.

Each site's own block of Φ gives the springs that hold it when all other atoms stand still, and the frequencies at which it would rattle alone:

| Site | Atoms | Principal springs (eV/Å²) | Lone frequencies (cm⁻¹) |
| --- | --- | --- | --- |
| N1 | 2 | 2.73 4.40 20.98 | 230 292 638 |
| N2 | 2 | 3.97 5.80 11.67 | 278 336 476 |
| V1 | 2 | 12.67 17.25 31.98 | 260 303 413 |
| Se1 | 2 | 2.70 3.54 3.76 | 96 110 114 |
| Se2 | 2 | 1.70 4.61 6.45 | 77 126 149 |
| Se5 | 2 | 2.61 3.15 3.84 | 95 104 115 |
| Se6 | 2 | 2.30 3.46 5.79 | 89 109 141 |
| Ba1 | 2 | 3.21 3.66 4.34 | 80 85 93 |
| Ba2 | 2 | 3.07 4.39 4.74 | 78 93 97 |
| Ba5 | 2 | 3.67 4.46 4.81 | 85 94 98 |
| Ba7 | 2 | 3.35 3.79 4.89 | 81 87 98 |
| Ba8 | 2 | 3.36 4.14 8.78 | 82 91 132 |

### The modes

Dividing Φ by the square roots of the two masses gives the dynamical matrix, whose eigenvalues are the squared frequencies. Three are the crystal's rigid translations, which leaves 69 optical modes. The matrix was first split by the point group's representations, so that each mode has a label however close two frequencies lie. By symmetry the optical modes are 35A + 34B, allowed in both Raman and infrared spectra.

For the highest mode the eigenvalue is 2.0024 eV/Å²/amu, and 521.47 × √2.0024 = 737.9 cm⁻¹. These are transverse frequencies, without the field of a long polar wave. The number of atoms that take part is the inverse of the sum of the squares of their shares of the kinetic energy.

| Mode | cm⁻¹ | THz | Symmetry | Allowed in | Atoms taking part | Kinetic energy and motion |
| --- | --- | --- | --- | --- | --- | --- |
| 1 | 31.2 | 0.94 | B | Raman and infrared | 12.3 | Ba 61%, Se 31% |
| 2 | 32.2 | 0.97 | A | Raman and infrared | 12.5 | Ba 65%, Se 22% |
| 3 | 33.8 | 1.01 | A | Raman and infrared | 10.6 | Ba 62%, Se 37% |
| 4 | 35.8 | 1.07 | B | Raman and infrared | 10.0 | Ba 63%, Se 36% |
| 5 | 42.8 | 1.28 | A | Raman and infrared | 9.9 | Ba 61%, Se 36% |
| 6 | 47.6 | 1.43 | A | Raman and infrared | 12.4 | Ba 59%, Se 33% |
| 7 | 48.2 | 1.45 | B | Raman and infrared | 13.3 | Ba 60%, Se 39% |
| 8 | 52.0 | 1.56 | A | Raman and infrared | 13.6 | Ba 63%, Se 36% |
| 9 | 55.2 | 1.66 | A | Raman and infrared | 15.7 | Ba 63%, Se 34% |
| 10 | 55.7 | 1.67 | B | Raman and infrared | 9.2 | Ba 58%, Se 40% |
| 11 | 60.3 | 1.81 | A | Raman and infrared | 13.9 | Ba 69%, Se 30% |
| 12 | 60.8 | 1.82 | B | Raman and infrared | 15.0 | Ba 70%, Se 30% |
| 13 | 63.6 | 1.91 | B | Raman and infrared | 11.3 | Ba 51%, Se 45% |
| 14 | 66.4 | 1.99 | A | Raman and infrared | 10.0 | Ba 74%, Se 25% |
| 15 | 68.9 | 2.06 | B | Raman and infrared | 9.9 | Ba 71%, Se 24% |
| 16 | 70.7 | 2.12 | A | Raman and infrared | 11.1 | Ba 66%, Se 33% |
| 17 | 72.2 | 2.16 | B | Raman and infrared | 13.5 | Ba 65%, Se 34% |
| 18 | 77.2 | 2.32 | A | Raman and infrared | 12.7 | Ba 67%, Se 31% |
| 19 | 77.3 | 2.32 | B | Raman and infrared | 8.4 | Ba 75%, Se 24% |
| 20 | 78.6 | 2.36 | A | Raman and infrared | 15.0 | Ba 72%, Se 25% |
| 21 | 79.6 | 2.39 | B | Raman and infrared | 6.2 | Ba 87% |
| 22 | 85.0 | 2.55 | B | Raman and infrared | 10.8 | Ba 70%, Se 21% |
| 23 | 87.7 | 2.63 | A | Raman and infrared | 9.5 | Ba 76%, Se 22% |
| 24 | 88.3 | 2.65 | B | Raman and infrared | 13.7 | Ba 68%, Se 31% |
| 25 | 89.2 | 2.67 | A | Raman and infrared | 12.4 | Ba 63%, Se 34% |
| 26 | 92.2 | 2.76 | A | Raman and infrared | 9.0 | Ba 83%, Se 17% |
| 27 | 95.7 | 2.87 | B | Raman and infrared | 7.2 | Ba 83% |
| 28 | 100.2 | 3.01 | B | Raman and infrared | 7.7 | Ba 84% |
| 29 | 101.9 | 3.05 | B | Raman and infrared | 11.1 | Se 58%, Ba 41% |
| 30 | 103.4 | 3.10 | A | Raman and infrared | 10.1 | Se 60%, Ba 36% |
| 31 | 103.8 | 3.11 | A | Raman and infrared | 11.1 | Se 48%, Ba 47% |
| 32 | 105.1 | 3.15 | B | Raman and infrared | 7.1 | Se 64%, Ba 35% |
| 33 | 107.8 | 3.23 | A | Raman and infrared | 12.4 | Ba 32%, V 24%, Se 24% |
| 34 | 109.9 | 3.29 | B | Raman and infrared | 12.7 | Se 53%, Ba 32% |
| 35 | 112.0 | 3.36 | A | Raman and infrared | 7.6 | Se 62%, Ba 37% |
| 36 | 113.7 | 3.41 | B | Raman and infrared | 6.1 | Se 63%, Ba 36% |
| 37 | 115.6 | 3.47 | A | Raman and infrared | 9.5 | Se 67%, Ba 32% |
| 38 | 120.1 | 3.60 | A | Raman and infrared | 11.6 | Ba 60%, Se 26% |
| 39 | 120.1 | 3.60 | B | Raman and infrared | 4.7 | Se 76%, Ba 23% |
| 40 | 124.8 | 3.74 | B | Raman and infrared | 7.9 | Se 54%, Ba 35% |
| 41 | 126.5 | 3.79 | A | Raman and infrared | 6.0 | Se 64%, Ba 34% |
| 42 | 129.5 | 3.88 | A | Raman and infrared | 8.5 | Se 60%, Ba 38% |
| 43 | 129.9 | 3.90 | B | Raman and infrared | 7.4 | Se 61%, Ba 39% |
| 44 | 133.1 | 3.99 | B | Raman and infrared | 10.1 | Se 60%, Ba 39% |
| 45 | 133.6 | 4.01 | A | Raman and infrared | 6.2 | Se 62%, Ba 38% |
| 46 | 135.0 | 4.05 | A | Raman and infrared | 8.2 | Se 62%, Ba 38% |
| 47 | 137.3 | 4.12 | A | Raman and infrared | 4.3 | Se 67%, Ba 20% |
| 48 | 138.4 | 4.15 | B | Raman and infrared | 5.1 | Se 67%, Ba 33% |
| 49 | 145.0 | 4.35 | A | Raman and infrared | 3.9 | Se 63%, Ba 36% |
| 50 | 147.1 | 4.41 | B | Raman and infrared | 3.6 | Se 67%, Ba 33% |
| 51 | 152.7 | 4.58 | B | Raman and infrared | 3.6 | Se 73%, Ba 23% |
| 52 | 165.5 | 4.96 | A | Raman and infrared | 4.8 | Se 68%, Ba 29% |
| 53 | 192.2 | 5.76 | B | Raman and infrared | 8.7 | V 39%, N 26%, Ba 20% |
| 54 | 198.4 | 5.95 | B | Raman and infrared | 7.2 | V 42%, Se 28%, N 17% |
| 55 | 202.3 | 6.07 | B | Raman and infrared | 3.0 | N 82% |
| 56 | 205.0 | 6.15 | A | Raman and infrared | 5.0 | N 89% |
| 57 | 227.8 | 6.83 | A | Raman and infrared | 4.9 | V 60%, Se 17%, N 16% |
| 58 | 260.4 | 7.81 | A | Raman and infrared | 4.6 | N 71%, V 27% |
| 59 | 273.5 | 8.20 | A | Raman and infrared | 4.7 | N 55%, V 43% |
| 60 | 279.5 | 8.38 | B | Raman and infrared | 3.5 | N 95% |
| 61 | 323.6 | 9.70 | A | Raman and infrared | 4.8 | N 59%, V 39% |
| 62 | 344.6 | 10.33 | A | Raman and infrared | 4.0 | N 85% |
| 63 | 358.0 | 10.73 | B | Raman and infrared | 3.4 | N 83%, V 17% |
| 64 | 379.7 | 11.38 | B | Raman and infrared | 5.0 | N 79%, V 21% |
| 65 | 396.4 | 11.88 | B | Raman and infrared | 3.3 | V 77%, N 23% |
| 66 | 477.2 | 14.31 | A | Raman and infrared | 2.4 | N 92%; stretches V–N |
| 67 | 505.5 | 15.16 | B | Raman and infrared | 2.7 | N 90%; stretches V–N |
| 68 | 716.4 | 21.48 | B | Raman and infrared | 3.7 | N 73%, V 27%; stretches V–N |
| 69 | 737.9 | 22.12 | A | Raman and infrared | 3.1 | N 78%, V 22%; stretches V–N |

The eigenvectors of the lowest and highest modes follow, weighted by mass and of unit length, with one partner of any degenerate set:

| Atom | 31 cm⁻¹ (B) | 32 cm⁻¹ (A) | 34 cm⁻¹ (A) | 716 cm⁻¹ (B) | 738 cm⁻¹ (A) |
| --- | --- | --- | --- | --- | --- |
| N1 | -0.064 -0.010 -0.001 | -0.004 -0.071 0.011 | -0.045 0.020 0.030 | 0.227 -0.078 0.535 | 0.234 -0.076 0.569 |
| N2 | -0.089 0.000 0.010 | 0.029 -0.117 0.003 | 0.002 0.020 -0.001 | 0.068 0.071 0.110 | -0.038 -0.059 -0.024 |
| N3 | -0.089 0.000 0.010 | -0.029 -0.117 -0.003 | -0.002 0.020 0.001 | 0.068 -0.071 0.110 | 0.038 -0.059 0.024 |
| N4 | -0.064 0.010 -0.001 | 0.004 -0.071 -0.011 | 0.045 0.020 -0.030 | 0.227 0.078 0.535 | -0.234 -0.076 -0.569 |
| V1 | -0.155 -0.001 0.012 | -0.010 -0.213 0.006 | -0.029 0.032 0.032 | -0.161 0.061 -0.321 | -0.141 0.077 -0.290 |
| V2 | -0.155 0.001 0.012 | 0.010 -0.213 -0.006 | 0.029 0.032 -0.032 | -0.161 -0.061 -0.321 | 0.141 0.077 0.290 |
| Se1 | 0.085 0.043 -0.037 | 0.066 0.110 -0.017 | 0.248 -0.014 -0.012 | -0.001 0.000 -0.008 | 0.001 0.000 -0.003 |
| Se2 | -0.254 0.027 -0.044 | -0.013 -0.145 -0.013 | 0.097 0.053 0.110 | -0.004 -0.002 0.015 | 0.007 0.000 -0.009 |
| Se3 | -0.254 -0.027 -0.044 | 0.013 -0.145 0.013 | -0.097 0.053 -0.110 | -0.004 0.002 0.015 | -0.007 0.000 0.009 |
| Se4 | 0.085 -0.043 -0.037 | -0.066 0.110 0.017 | -0.248 -0.014 0.012 | -0.001 0.000 -0.008 | -0.001 0.000 0.003 |
| Se5 | 0.264 -0.004 -0.003 | -0.007 0.253 0.015 | -0.045 -0.059 -0.019 | 0.000 0.000 -0.014 | 0.000 0.000 0.004 |
| Se6 | 0.089 0.029 0.015 | 0.068 0.061 -0.007 | 0.301 -0.018 -0.018 | 0.000 0.000 -0.008 | 0.000 0.000 -0.006 |
| Se7 | 0.264 0.004 -0.003 | 0.007 0.253 -0.015 | 0.045 -0.059 0.019 | 0.000 0.000 -0.014 | 0.000 0.000 -0.004 |
| Se8 | 0.089 -0.029 0.015 | -0.068 0.061 0.007 | -0.301 -0.018 0.018 | 0.000 0.000 -0.008 | 0.000 0.000 0.006 |
| Ba1 | 0.081 -0.053 0.005 | -0.079 0.151 0.032 | -0.380 -0.023 -0.020 | 0.001 0.000 0.005 | 0.000 0.000 -0.005 |
| Ba2 | 0.367 -0.008 0.004 | 0.006 0.345 -0.001 | 0.048 -0.079 -0.015 | 0.000 0.000 0.009 | 0.000 0.000 0.000 |
| Ba3 | 0.367 0.008 0.004 | -0.006 0.345 0.001 | -0.048 -0.079 0.015 | 0.000 0.000 0.009 | 0.000 0.000 0.000 |
| Ba4 | 0.081 0.053 0.005 | 0.079 0.151 -0.032 | 0.380 -0.023 0.020 | 0.001 0.000 0.005 | 0.000 0.000 0.005 |
| Ba5 | -0.240 0.037 -0.025 | 0.038 -0.193 -0.040 | 0.147 0.065 -0.001 | 0.009 -0.001 -0.012 | -0.010 0.000 0.013 |
| Ba6 | -0.240 -0.037 -0.025 | -0.038 -0.193 0.040 | -0.147 0.065 0.001 | 0.009 0.001 -0.012 | 0.010 0.000 -0.013 |
| Ba7 | 0.099 0.035 0.021 | 0.085 0.030 0.018 | 0.328 -0.014 -0.042 | -0.002 0.000 0.005 | 0.001 0.000 0.006 |
| Ba8 | -0.302 -0.012 0.037 | -0.013 -0.355 0.003 | 0.134 0.047 -0.027 | 0.000 0.005 -0.006 | 0.011 -0.002 0.025 |
| Ba9 | -0.302 0.012 0.037 | 0.013 -0.355 -0.003 | -0.134 0.047 0.027 | 0.000 -0.005 -0.006 | -0.011 -0.002 -0.025 |
| Ba10 | 0.099 -0.035 0.021 | -0.085 0.030 -0.018 | -0.328 -0.014 0.042 | -0.002 0.000 0.005 | -0.001 0.000 -0.006 |

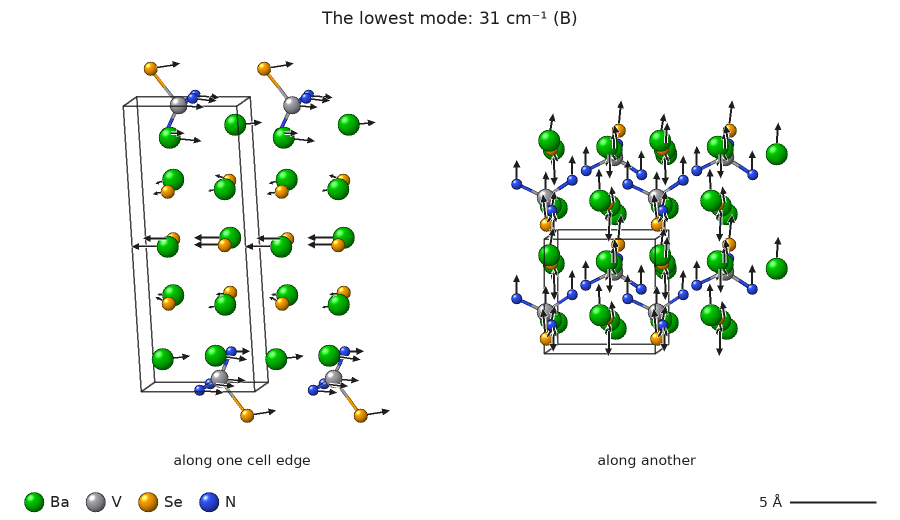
The lowest mode of polymorph S1 of Ba5VSe4N2, at 31 cm⁻¹ (B). Its kinetic energy and motion: Ba 61%, Se 31%. The arrows give the atoms' displacements, much enlarged and seen along two edges of the cell. Those under 15% of the largest are left out.

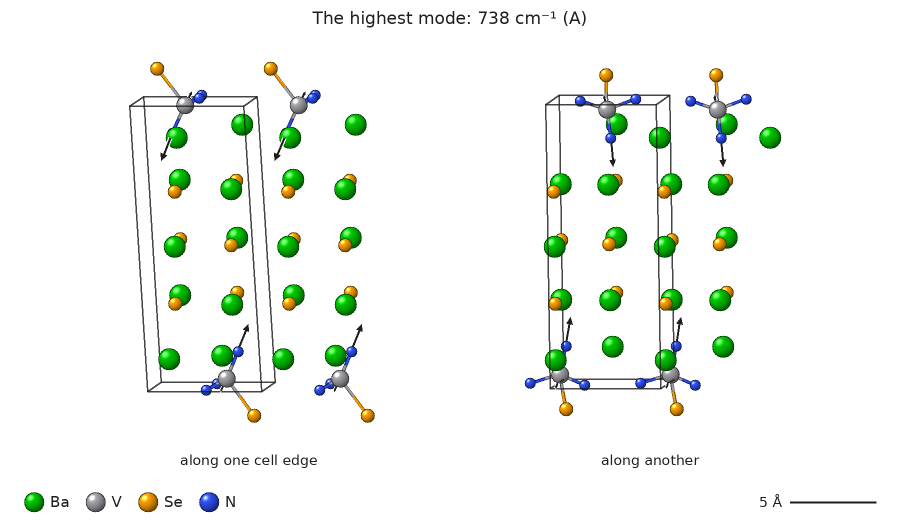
The highest mode of polymorph S1 of Ba5VSe4N2, at 738 cm⁻¹ (A). Its kinetic energy and motion: N 78%, V 22%; stretches V–N. The arrows give the atoms' displacements, much enlarged and seen along two edges of the cell. Those under 15% of the largest are left out.

### Convergence and error bars

To test the settings, a mode was frozen in, by 0.03 Å for the atom that moves most, in both senses. The table has its normal coordinate Q in Å √amu, and the returned forces projected on it, in eV/(Å √amu). The frequency is 521.47 times the root of (F₋ − F₊)/2Q.

| Mode | k-mesh | Cutoff (eV) | Q | F₊ | F₋ | cm⁻¹ |
| --- | --- | --- | --- | --- | --- | --- |
| 102 cm⁻¹ (B) | 5×5×2 | 500 | 0.75932 | -0.029137 | 0.029137 | 102.15 |
| 102 cm⁻¹ (B) | 7×7×3 | 500 | 0.75932 | -0.029154 | 0.029154 | 102.18 |
| 102 cm⁻¹ (B) | 5×5×2 | 650 | 0.75932 | -0.029133 | 0.029132 | 102.14 |
| 738 cm⁻¹ (A) | 5×5×2 | 500 | 0.18131 | -0.335150 | 0.393677 | 739.30 |
| 738 cm⁻¹ (A) | 7×7×3 | 500 | 0.18131 | -0.335099 | 0.393718 | 739.29 |
| 738 cm⁻¹ (A) | 5×5×2 | 650 | 0.18131 | -0.335569 | 0.392694 | 739.01 |

So the mode at 102 cm⁻¹ (B) moves by 0.03 for the finer mesh, 0.01 for the higher cutoff, 0.30 for freezing the mode in place of single atoms and 0.02 for the noise in the force constants, which add in quadrature to ±0.3 cm⁻¹.

So the mode at 738 cm⁻¹ (A) moves by 0.00 for the finer mesh, 0.29 for the higher cutoff, 1.38 for freezing the mode in place of single atoms and 0.07 for the noise in the force constants, which add in quadrature to ±1.5 cm⁻¹.

The error bars are numerical, and rounded up. They leave out the functional's own error, which is usually the larger, and all effects of temperature.

### Against the learned potential

The search for structures calculated the same modes in its learned interatomic potential, which is neither PET-MAD nor PET-OMat, and returned the frequencies in the last column.

| Place | DFT (cm⁻¹) | Potential (cm⁻¹) |
| --- | --- | --- |
| 1 | 31 | 28 |
| 2 | 32 | 32 |
| 3 | 34 | 35 |
| 4 | 36 | 37 |
| 5 | 43 | 37 |
| 6 | 48 | 49 |
| 7 | 48 | 50 |
| 8 | 52 | 54 |
| 9 | 55 | 57 |
| 10 | 56 | 57 |
| 11 | 60 | 60 |
| 12 | 61 | 61 |
| 13 | 64 | 66 |
| 14 | 66 | 68 |
| 15 | 69 | 69 |
| 16 | 71 | 69 |
| 17 | 72 | 70 |
| 18 | 77 | 75 |
| 19 | 77 | 76 |
| 20 | 79 | 78 |
| 21 | 80 | 81 |
| 22 | 85 | 82 |
| 23 | 88 | 87 |
| 24 | 88 | 88 |
| 25 | 89 | 88 |
| 26 | 92 | 90 |
| 27 | 96 | 95 |
| 28 | 100 | 95 |
| 29 | 102 | 98 |
| 30 | 103 | 107 |
| 31 | 104 | 107 |
| 32 | 105 | 108 |
| 33 | 108 | 109 |
| 34 | 110 | 114 |
| 35 | 112 | 116 |
| 36 | 114 | 117 |
| 37 | 116 | 119 |
| 38 | 120 | 122 |
| 39 | 120 | 123 |
| 40 | 125 | 128 |
| 41 | 127 | 129 |
| 42 | 130 | 139 |
| 43 | 130 | 140 |
| 44 | 133 | 142 |
| 45 | 134 | 143 |
| 46 | 135 | 144 |
| 47 | 137 | 145 |
| 48 | 138 | 148 |
| 49 | 145 | 153 |
| 50 | 147 | 156 |
| 51 | 153 | 156 |
| 52 | 166 | 170 |
| 53 | 192 | 189 |
| 54 | 198 | 198 |
| 55 | 202 | 201 |
| 56 | 205 | 208 |
| 57 | 228 | 229 |
| 58 | 260 | 233 |
| 59 | 273 | 260 |
| 60 | 280 | 281 |
| 61 | 324 | 332 |
| 62 | 345 | 352 |
| 63 | 358 | 377 |
| 64 | 380 | 408 |
| 65 | 396 | 432 |
| 66 | 477 | 477 |
| 67 | 506 | 559 |
| 68 | 716 | 810 |
| 69 | 738 | 826 |

Paired in order of frequency, the learned potential's 69 optical modes differ from DFT's by 19 cm⁻¹ in root mean square, and by 94 at most. Above 100 cm⁻¹ the potential is 2.9% higher at the median. Its lowest is 28 cm⁻¹ and its highest 826. Each method is on its own relaxed cell.

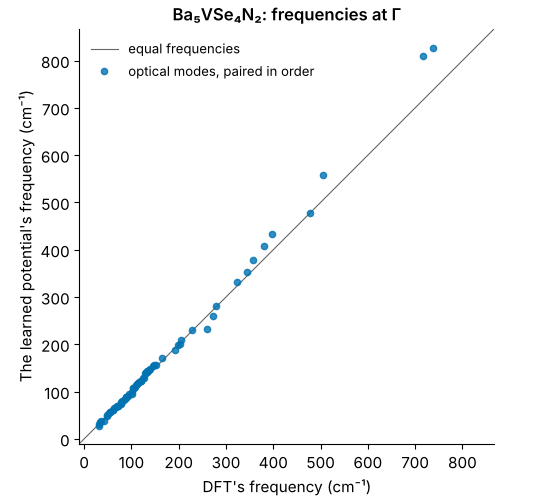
The optical frequencies at Γ of polymorph S1 of Ba5VSe4N2, in the learned potential against DFT, paired in order of frequency and not by symmetry. An imaginary frequency is drawn as negative.


```
Our DFT code, r²SCAN+rVV10+U with spin, the search for a lower electronic state: 24 atoms (P2_1 at rest), 3×3×1 k-points, 500 eV, 17 s on one NVIDIA H100 GPU
Our DFT code, r²SCAN+rVV10+U with spin, a relaxation of the cell and the atoms: 24 atoms (P2_1 at rest), 5×5×2 k-points, 500 eV, 15 s on one NVIDIA H100 GPU
Our DFT code, r²SCAN+rVV10+U with spin, the forces and stress at rest: 24 atoms (P2_1 at rest), 5×5×2 k-points, 500 eV, 6 s on one NVIDIA H100 GPU
Our DFT code, r²SCAN+rVV10+U with spin, the forces of a displaced cell: 24 atoms (P2_1 at rest), 5×5×2 k-points, 500 eV, 6 s (median of 72 runs) on one NVIDIA H100 GPU
Our DFT code, r²SCAN+rVV10+U with spin, the forces of a frozen mode: 24 atoms (P2_1 at rest), 5×5×2 k-points, 500 eV, 6 s (median of 4 runs) on one NVIDIA H100 GPU
Our DFT code, r²SCAN+rVV10+U with spin, the forces of a frozen mode: 24 atoms (P2_1 at rest), 7×7×3 k-points, 500 eV, 10 s (median of 4 runs) on one NVIDIA H100 GPU
Our DFT code, r²SCAN+rVV10+U with spin, the forces of a frozen mode: 24 atoms (P2_1 at rest), 5×5×2 k-points, 650 eV, 8 s (median of 4 runs) on one NVIDIA H100 GPU
```

### Limits

Only Γ was calculated, so these modes say nothing of distortions that enlarge the cell. They are harmonic, at 0 K.

## The vibrations under pressure: polymorph S1 of Ba5VSe4N2

The modes are from r²SCAN+rVV10 with a Hubbard U of 5.05 eV on V, in our DFT code. The log of the vibrations tells of the spins and the U.

Pressure shortens bonds and usually raises their frequencies, and a mode that falls instead may point to a coming distortion. The elastic constants and the atoms' shifts under strain, from strained cells, gave the cell and the atoms for a small pressure of each sign. Each of those cells then had its force constants calculated as the relaxed one had, by displacements of 0.015 Å in r²SCAN+rVV10 with a Hubbard U of 5.05 eV on V, in our DFT code.

### The squeezed cell

Its vectors, as rows in Å, are:

```
  0.0000   -6.4465    0.0000
 -6.6366    0.0000   -0.0181
  0.8800    0.0000  -16.6210
```

It returned this stress in GPa, positive in tension:

```
-0.4949   0.0000   0.0015
 0.0000  -0.4905   0.0000
 0.0015   0.0000  -0.4874
```

So its pressure is +0.4909 GPa from the relaxed cell's 0.0001, at a volume -1.20% from it. The largest force left on an atom is 13.0 meV/Å. Its displaced cells returned these forces in eV/Å, with the shifts in Å:

```
at rest
N1 -0.00550 0.00119 -0.00988
N2 -0.00181 -0.00445 -0.00176
N3 0.00181 -0.00445 0.00176
N4 0.00550 0.00119 0.00988
V1 0.00867 0.00367 0.00895
V2 -0.00867 0.00367 -0.00895
Se1 -0.00016 -0.00033 0.00089
Se2 -0.00015 -0.00060 0.00185
Se3 0.00015 -0.00060 -0.00185
Se4 0.00016 -0.00033 -0.00089
Se5 -0.00013 0.00002 -0.00041
Se6 0.00029 0.00006 0.00045
Se7 0.00013 0.00002 0.00041
Se8 -0.00029 0.00006 -0.00045
Ba1 0.00013 -0.00003 0.00139
Ba2 0.00012 0.00000 -0.00017
Ba3 -0.00012 0.00000 0.00017
Ba4 -0.00013 -0.00003 -0.00139
Ba5 -0.00083 0.00087 -0.00054
Ba6 0.00083 0.00087 0.00054
Ba7 -0.00031 -0.00022 0.00006
Ba8 0.00046 -0.00022 -0.00051
Ba9 -0.00046 -0.00022 0.00051
Ba10 0.00031 -0.00022 -0.00006

N1 moved by 0.00000 -0.01500 0.00000
N1 -0.01713 0.04817 -0.04225
N2 -0.01115 -0.00592 -0.01480
N3 0.00466 -0.00619 0.00575
N4 0.00676 0.00059 0.01375
V1 0.02685 -0.04553 0.04388
V2 -0.00695 0.01287 -0.00745
Se1 -0.00017 -0.00026 0.00150
Se2 -0.00145 0.00174 0.00212
Se3 0.00102 -0.00604 -0.00423
Se4 0.00007 0.00122 -0.00065
Se5 -0.00012 0.00006 0.00038
Se6 0.00027 0.00001 0.00107
Se7 0.00008 -0.00029 0.00069
Se8 -0.00014 -0.00099 0.00188
Ba1 0.00017 0.00076 0.00076
Ba2 0.00013 0.00004 -0.00082
Ba3 -0.00012 0.00005 -0.00084
Ba4 -0.00018 -0.00001 -0.00202
Ba5 -0.00131 0.00170 0.00041
Ba6 -0.00128 -0.00889 0.00167
Ba7 -0.00018 -0.00023 -0.00118
Ba8 -0.00007 -0.00062 -0.00150
Ba9 -0.00052 0.01351 0.00395
Ba10 0.00070 -0.00583 -0.00207

N1 moved by 0.00000 0.01500 0.00000
N1 0.00604 -0.04398 0.02182
N2 0.00738 -0.00295 0.01109
N3 -0.00144 -0.00244 -0.00278
N4 0.00422 0.00180 0.00607
V1 -0.00897 0.05210 -0.02473
V2 -0.01022 -0.00578 -0.01029
Se1 -0.00014 -0.00041 0.00031
Se2 0.00115 -0.00288 0.00155
Se3 -0.00060 0.00484 0.00041
Se4 0.00023 -0.00189 -0.00114
Se5 -0.00014 -0.00003 -0.00115
Se6 0.00030 0.00011 -0.00013
Se7 0.00018 0.00032 0.00013
Se8 -0.00044 0.00112 -0.00268
Ba1 0.00009 -0.00082 0.00199
Ba2 0.00012 -0.00005 0.00045
Ba3 -0.00012 -0.00006 0.00113
Ba4 -0.00009 -0.00006 -0.00079
Ba5 -0.00031 0.00009 -0.00147
Ba6 0.00276 0.01057 -0.00051
Ba7 -0.00043 -0.00020 0.00126
Ba8 0.00094 0.00013 0.00043
Ba9 -0.00047 -0.01496 -0.00278
Ba10 -0.00006 0.00539 0.00179

N1 moved by -0.01500 0.00000 -0.00004
N1 0.09459 -0.01067 0.07907
N2 -0.00481 -0.00899 -0.00714
N3 0.00980 -0.01404 0.00381
N4 0.00576 -0.00011 0.00532
V1 -0.06310 0.02972 -0.07952
V2 -0.01351 0.01264 -0.01010
Se1 -0.00010 -0.00040 -0.00032
Se2 0.00488 -0.00335 0.00569
Se3 -0.00566 -0.00033 0.00309
Se4 -0.00415 -0.00056 -0.00534
Se5 -0.00009 0.00000 -0.00214
Se6 0.00024 0.00007 -0.00156
Se7 -0.00017 -0.00003 -0.00036
Se8 0.00008 0.00002 -0.00015
Ba1 0.00098 -0.00013 0.00291
Ba2 0.00011 0.00000 0.00221
Ba3 -0.00010 0.00000 0.00148
Ba4 -0.00009 -0.00008 -0.00027
Ba5 -0.00350 -0.00069 -0.00037
Ba6 -0.00500 0.00015 -0.00176
Ba7 -0.00043 -0.00032 0.00257
Ba8 0.00363 0.00101 0.00232
Ba9 -0.01302 -0.00445 -0.00646
Ba10 -0.00643 0.00046 0.00697

N1 moved by 0.01500 0.00000 0.00004
N1 -0.10848 0.01269 -0.09626
N2 0.00117 -0.00024 0.00332
N3 -0.00583 0.00473 -0.00032
N4 0.00532 0.00245 0.01455
V1 0.08090 -0.02147 0.09534
V2 -0.00399 -0.00484 -0.00784
Se1 -0.00021 -0.00027 0.00209
Se2 -0.00515 0.00207 -0.00203
Se3 0.00592 -0.00090 -0.00678
Se4 0.00447 -0.00011 0.00365
Se5 -0.00017 0.00003 0.00133
Se6 0.00033 0.00006 0.00245
Se7 0.00042 0.00006 0.00113
Se8 -0.00065 0.00010 -0.00080
Ba1 -0.00071 0.00007 -0.00017
Ba2 0.00013 -0.00001 -0.00256
Ba3 -0.00015 -0.00001 -0.00112
Ba4 -0.00017 0.00001 -0.00249
Ba5 0.00178 0.00241 -0.00068
Ba6 0.00876 0.00172 0.00247
Ba7 -0.00019 -0.00011 -0.00245
Ba8 -0.00270 -0.00145 -0.00327
Ba9 0.01205 0.00388 0.00736
Ba10 0.00713 -0.00089 -0.00696

N1 moved by 0.00079 0.00000 -0.01498
N1 0.07971 -0.03169 0.26696
N2 -0.00687 -0.00751 0.00738
N3 0.01302 -0.02136 0.02405
N4 0.00095 -0.00268 -0.00922
V1 -0.08289 0.05213 -0.24160
V2 -0.01370 0.01869 -0.01115
Se1 -0.00010 -0.00029 -0.00658
Se2 -0.00036 -0.00372 0.00224
Se3 -0.00506 -0.00046 0.01536
Se4 0.00002 -0.00073 -0.00164
Se5 -0.00018 -0.00003 -0.00621
Se6 0.00009 0.00002 -0.00762
Se7 -0.00009 0.00025 -0.01243
Se8 0.00003 -0.00047 -0.00126
Ba1 0.00040 -0.00019 -0.00048
Ba2 0.00012 0.00001 0.00766
Ba3 -0.00014 -0.00003 0.00798
Ba4 0.00014 -0.00008 0.00642
Ba5 -0.00304 -0.00141 0.00318
Ba6 0.01885 0.00197 -0.02343
Ba7 -0.00091 -0.00062 0.01062
Ba8 0.00491 0.00257 0.00895
Ba9 -0.00608 -0.00334 -0.03097
Ba10 0.00113 -0.00110 -0.00822

N1 moved by -0.00079 0.00000 0.01498
N1 -0.08332 0.03116 -0.27551
N2 0.00300 -0.00183 -0.01055
N3 -0.00858 0.01135 -0.01950
N4 0.01008 0.00486 0.02880
V1 0.09287 -0.04096 0.24480
V2 -0.00419 -0.01006 -0.00690
Se1 -0.00021 -0.00039 0.00831
Se2 0.00002 0.00229 0.00183
Se3 0.00507 -0.00077 -0.01878
Se4 0.00029 0.00005 -0.00031
Se5 -0.00008 0.00006 0.00536
Se6 0.00048 0.00011 0.00846
Se7 0.00035 -0.00022 0.01321
Se8 -0.00063 0.00060 0.00026
Ba1 -0.00014 0.00012 0.00329
Ba2 0.00012 -0.00002 -0.00795
Ba3 -0.00010 0.00002 -0.00759
Ba4 -0.00041 0.00001 -0.00918
Ba5 0.00116 0.00303 -0.00420
Ba6 -0.01645 -0.00014 0.02440
Ba7 0.00029 0.00018 -0.01041
Ba8 -0.00377 -0.00289 -0.00973
Ba9 0.00491 0.00254 0.03160
Ba10 -0.00078 0.00081 0.01030

N2 moved by 0.00000 -0.01500 0.00000
N1 -0.00997 -0.00015 -0.01318
N2 0.05133 0.13775 0.00427
N3 -0.00441 -0.02141 0.00201
N4 0.01516 -0.00048 0.02676
V1 -0.00226 -0.02367 0.00621
V2 -0.04965 -0.05691 -0.01933
Se1 -0.00057 -0.00058 0.00072
Se2 0.00111 -0.00288 -0.00444
Se3 0.00120 -0.01074 -0.01105
Se4 -0.00016 -0.00062 -0.00072
Se5 -0.00016 0.00007 0.00023
Se6 0.00026 0.00104 0.00372
Se7 0.00014 0.00006 0.00082
Se8 -0.00044 0.00024 0.00323
Ba1 0.00040 -0.00020 0.00124
Ba2 0.00011 0.00002 -0.00112
Ba3 -0.00012 -0.00001 -0.00075
Ba4 0.00015 -0.00018 -0.00074
Ba5 -0.01006 0.00427 0.00242
Ba6 0.00395 -0.00403 -0.00257
Ba7 0.00003 0.00021 -0.00307
Ba8 0.00455 -0.01444 0.00765
Ba9 -0.00077 -0.00716 -0.00185
Ba10 0.00020 -0.00030 -0.00039

N2 moved by 0.00000 0.01500 0.00000
N1 -0.00128 0.00281 -0.00709
N2 -0.05263 -0.14197 -0.00672
N3 0.00821 0.01276 0.00161
N4 -0.00345 0.00325 -0.00680
V1 0.02161 0.03297 0.01213
V2 0.02771 0.05597 -0.00014
Se1 0.00025 -0.00007 0.00100
Se2 -0.00149 0.00207 0.00865
Se3 -0.00087 0.00946 0.00731
Se4 0.00049 -0.00006 -0.00111
Se5 -0.00009 -0.00003 -0.00110
Se6 0.00032 -0.00092 -0.00284
Se7 0.00012 -0.00002 -0.00004
Se8 -0.00015 -0.00013 -0.00418
Ba1 -0.00014 0.00013 0.00157
Ba2 0.00013 -0.00003 0.00083
Ba3 -0.00012 0.00000 0.00115
Ba4 -0.00042 0.00013 -0.00205
Ba5 0.00805 -0.00231 -0.00359
Ba6 -0.00208 0.00568 0.00373
Ba7 -0.00066 -0.00068 0.00345
Ba8 -0.00371 0.01425 -0.00888
Ba9 -0.00021 0.00674 0.00271
Ba10 0.00041 -0.00011 0.00037

N2 moved by -0.01500 0.00000 -0.00004
N1 -0.00858 -0.00798 -0.01491
N2 0.09636 0.04745 0.01150
N3 0.01579 0.00191 0.00177
N4 0.01333 -0.00187 0.02113
V1 -0.04136 -0.00408 0.00506
V2 -0.06484 -0.00673 -0.01473
Se1 -0.00012 -0.00060 0.00168
Se2 -0.00785 -0.00752 0.00134
Se3 -0.00475 -0.01165 -0.00259
Se4 0.00040 -0.00070 0.00077
Se5 -0.00015 0.00001 -0.00024
Se6 0.00004 -0.00061 -0.00117
Se7 0.00010 -0.00001 0.00022
Se8 -0.00034 -0.00034 -0.00229
Ba1 0.00019 -0.00016 0.00087
Ba2 0.00012 -0.00001 -0.00024
Ba3 -0.00012 -0.00001 0.00019
Ba4 -0.00008 -0.00015 -0.00130
Ba5 0.00166 -0.00005 -0.00261
Ba6 0.00781 -0.00317 -0.00435
Ba7 -0.00001 -0.00028 -0.00164
Ba8 -0.00257 -0.00356 0.00018
Ba9 -0.00539 0.00007 0.00139
Ba10 0.00032 -0.00002 0.00002

N2 moved by 0.01500 0.00000 0.00004
N1 -0.00259 0.01062 -0.00478
N2 -0.10068 -0.05632 -0.01529
N3 -0.01216 -0.01070 0.00176
N4 -0.00225 0.00425 -0.00142
V1 0.05991 0.01219 0.01327
V2 0.04684 0.01288 -0.00377
Se1 -0.00020 -0.00006 0.00009
Se2 0.00758 0.00654 0.00235
Se3 0.00499 0.01033 -0.00095
Se4 -0.00007 0.00002 -0.00253
Se5 -0.00011 0.00002 -0.00057
Se6 0.00052 0.00073 0.00208
Se7 0.00015 0.00005 0.00058
Se8 -0.00023 0.00047 0.00136
Ba1 0.00007 0.00010 0.00190
Ba2 0.00013 0.00000 -0.00010
Ba3 -0.00012 0.00001 0.00017
Ba4 -0.00019 0.00009 -0.00148
Ba5 -0.00323 0.00183 0.00149
Ba6 -0.00613 0.00486 0.00545
Ba7 -0.00062 -0.00016 0.00184
Ba8 0.00348 0.00306 -0.00120
Ba9 0.00459 -0.00055 -0.00021
Ba10 0.00030 -0.00042 -0.00011

N2 moved by 0.00079 0.00000 -0.01498
N1 -0.01048 -0.01111 -0.00095
N2 0.00614 -0.00194 0.08503
N3 0.00106 -0.00496 0.01035
N4 0.00709 -0.00303 0.03132
V1 0.00705 0.00367 -0.03353
V2 -0.01282 0.00706 -0.05929
Se1 0.00002 -0.00046 -0.00017
Se2 0.00648 0.00414 -0.00006
Se3 0.00697 0.00335 -0.00450
Se4 0.00024 -0.00051 -0.00215
Se5 -0.00013 0.00002 -0.00215
Se6 0.00027 -0.00069 -0.00377
Se7 0.00013 0.00001 -0.00145
Se8 -0.00013 -0.00024 -0.00441
Ba1 0.00011 -0.00005 0.00374
Ba2 0.00011 -0.00001 0.00193
Ba3 -0.00012 -0.00002 0.00215
Ba4 -0.00022 -0.00006 0.00125
Ba5 -0.00589 0.00363 -0.00284
Ba6 -0.00213 0.00065 -0.00435
Ba7 0.00000 -0.00025 0.00062
Ba8 -0.00189 -0.00063 -0.01175
Ba9 -0.00215 0.00145 -0.00556
Ba10 0.00035 -0.00010 0.00058

N2 moved by -0.00079 0.00000 0.01498
N1 -0.00030 0.01378 -0.01886
N2 -0.00963 -0.00717 -0.08860
N3 0.00257 -0.00390 -0.00686
N4 0.00392 0.00517 -0.01124
V1 0.01005 0.00300 0.05162
V2 -0.00450 0.00103 0.04097
Se1 -0.00032 -0.00021 0.00195
Se2 -0.00675 -0.00529 0.00382
Se3 -0.00669 -0.00459 0.00082
Se4 0.00007 -0.00016 0.00035
Se5 -0.00013 0.00001 0.00133
Se6 0.00030 0.00081 0.00465
Se7 0.00013 0.00003 0.00225
Se8 -0.00045 0.00036 0.00351
Ba1 0.00016 -0.00002 -0.00096
Ba2 0.00013 0.00000 -0.00226
Ba3 -0.00013 0.00001 -0.00180
Ba4 -0.00005 -0.00001 -0.00401
Ba5 0.00417 -0.00188 0.00172
Ba6 0.00370 0.00118 0.00549
Ba7 -0.00061 -0.00018 -0.00049
Ba8 0.00259 0.00049 0.01024
Ba9 0.00149 -0.00220 0.00705
Ba10 0.00027 -0.00033 -0.00067

V1 moved by 0.00000 -0.01500 0.00000
N1 0.01942 -0.04683 0.03761
N2 -0.01102 -0.03347 -0.00209
N3 0.00954 -0.05633 -0.00161
N4 -0.00319 0.01059 -0.00496
V1 -0.02663 0.27634 -0.03419
V2 0.00480 -0.13208 -0.00112
Se1 -0.00016 -0.00041 0.00080
Se2 0.00506 -0.00390 -0.00543
Se3 0.00094 0.00656 -0.00005
Se4 0.00002 0.00010 -0.00139
Se5 -0.00012 0.00005 -0.00087
Se6 0.00042 0.00061 0.00046
Se7 0.00011 -0.00014 0.00004
Se8 -0.00014 -0.00048 -0.00098
Ba1 0.00017 0.00018 0.00183
Ba2 0.00013 0.00001 0.00013
Ba3 -0.00013 -0.00004 0.00052
Ba4 -0.00004 -0.00018 -0.00131
Ba5 0.00482 -0.00204 -0.00208
Ba6 -0.00577 0.00695 0.00347
Ba7 -0.00066 0.00003 0.00176
Ba8 -0.00012 0.00931 -0.00106
Ba9 0.00226 -0.03525 0.01196
Ba10 0.00030 0.00029 -0.00145

V1 moved by 0.00000 0.01500 0.00000
N1 -0.03137 0.05079 -0.05799
N2 0.00528 0.02307 -0.00193
N3 -0.01034 0.05656 0.00322
N4 0.01418 -0.00804 0.02468
V1 0.05336 -0.27776 0.05488
V2 -0.02385 0.13757 -0.01810
Se1 -0.00016 -0.00024 0.00101
Se2 -0.00586 0.00355 0.00970
Se3 -0.00073 -0.00763 -0.00350
Se4 0.00033 -0.00075 -0.00035
Se5 -0.00014 -0.00001 0.00010
Se6 0.00014 -0.00050 0.00053
Se7 0.00015 0.00017 0.00085
Se8 -0.00044 0.00061 0.00006
Ba1 0.00008 -0.00024 0.00093
Ba2 0.00012 -0.00002 -0.00054
Ba3 -0.00011 0.00003 -0.00021
Ba4 -0.00023 0.00013 -0.00154
Ba5 -0.00640 0.00418 0.00086
Ba6 0.00754 -0.00526 -0.00226
Ba7 0.00006 -0.00048 -0.00162
Ba8 0.00113 -0.01002 0.00011
Ba9 -0.00306 0.03490 -0.01016
Ba10 0.00033 -0.00072 0.00126

V1 moved by -0.01500 0.00000 -0.00004
N1 -0.07770 0.01890 -0.10082
N2 -0.05340 -0.01798 -0.00665
N3 -0.05439 0.03568 -0.00602
N4 0.00080 -0.00042 0.00497
V1 0.27977 -0.03586 0.13232
V2 -0.01850 -0.01082 -0.02495
Se1 -0.00028 -0.00028 0.00169
Se2 -0.02856 0.00236 0.02495
Se3 0.00415 0.00184 -0.00161
Se4 0.00015 -0.00022 -0.00028
Se5 -0.00009 0.00002 0.00053
Se6 0.00018 0.00019 0.00306
Se7 0.00007 0.00003 0.00159
Se8 -0.00011 0.00034 -0.00133
Ba1 0.00001 -0.00001 0.00141
Ba2 0.00012 -0.00001 -0.00153
Ba3 -0.00011 0.00000 -0.00070
Ba4 -0.00015 0.00000 -0.00233
Ba5 0.00334 0.00029 -0.00101
Ba6 -0.04912 0.00249 0.00587
Ba7 -0.00054 -0.00016 -0.00064
Ba8 -0.01484 0.00274 -0.03028
Ba9 0.00813 0.00110 0.00664
Ba10 0.00106 -0.00033 -0.00491

V1 moved by 0.01500 0.00000 0.00004
N1 0.06627 -0.01711 0.08399
N2 0.04786 0.00584 0.00197
N3 0.05727 -0.04157 0.00851
N4 0.01029 0.00286 0.01500
V1 -0.26045 0.04430 -0.11372
V2 0.00142 0.01793 0.00706
Se1 -0.00005 -0.00039 0.00009
Se2 0.02909 -0.00364 -0.02275
Se3 -0.00382 -0.00309 -0.00218
Se4 0.00016 -0.00045 -0.00154
Se5 -0.00017 0.00001 -0.00134
Se6 0.00040 -0.00006 -0.00214
Se7 0.00019 0.00001 -0.00078
Se8 -0.00046 -0.00021 0.00044
Ba1 0.00026 -0.00006 0.00138
Ba2 0.00012 0.00000 0.00119
Ba3 -0.00013 0.00000 0.00104
Ba4 -0.00009 -0.00007 -0.00040
Ba5 -0.00504 0.00151 -0.00011
Ba6 0.05071 -0.00085 -0.00432
Ba7 -0.00008 -0.00027 0.00073
Ba8 0.01572 -0.00324 0.02884
Ba9 -0.00905 -0.00147 -0.00580
Ba10 -0.00044 -0.00010 0.00480

V1 moved by 0.00079 0.00000 -0.01498
N1 -0.08405 0.03296 -0.24485
N2 -0.00324 -0.00718 -0.04422
N3 -0.00052 0.00359 -0.04816
N4 0.00457 -0.00021 0.00781
V1 0.11128 -0.03717 0.39449
V2 -0.02410 -0.00389 -0.00374
Se1 -0.00015 -0.00040 0.00432
Se2 0.01830 -0.00085 -0.03169
Se3 0.00393 -0.00043 -0.00711
Se4 -0.00034 -0.00029 0.00180
Se5 -0.00010 0.00002 0.00309
Se6 0.00028 0.00014 0.00579
Se7 0.00012 0.00000 0.00547
Se8 -0.00021 0.00035 0.00225
Ba1 -0.00004 -0.00005 -0.00039
Ba2 0.00012 -0.00002 -0.00463
Ba3 -0.00011 0.00000 -0.00405
Ba4 -0.00033 0.00001 -0.00720
Ba5 0.00144 0.00182 0.00038
Ba6 -0.00822 0.00185 0.01202
Ba7 -0.00004 -0.00016 -0.00356
Ba8 -0.02230 0.00251 -0.02671
Ba9 0.00210 0.00764 0.00254
Ba10 0.00157 -0.00034 -0.01369

V1 moved by -0.00079 0.00000 0.01498
N1 0.08186 -0.03376 0.24104
N2 -0.00065 -0.00257 0.04088
N3 0.00424 -0.01146 0.05188
N4 0.00632 0.00246 0.01167
V1 -0.10388 0.04763 -0.39072
V2 0.00683 0.01161 -0.01376
Se1 -0.00018 -0.00027 -0.00261
Se2 -0.01699 -0.00044 0.03350
Se3 -0.00377 -0.00079 0.00357
Se4 0.00064 -0.00039 -0.00363
Se5 -0.00016 0.00001 -0.00396
Se6 0.00029 -0.00001 -0.00496
Se7 0.00013 0.00004 -0.00480
Se8 -0.00037 -0.00023 -0.00317
Ba1 0.00031 -0.00002 0.00315
Ba2 0.00012 0.00001 0.00437
Ba3 -0.00014 -0.00001 0.00448
Ba4 0.00008 -0.00008 0.00450
Ba5 -0.00315 -0.00006 -0.00143
Ba6 0.01033 -0.00012 -0.01139
Ba7 -0.00059 -0.00028 0.00379
Ba8 0.02290 -0.00290 0.02559
Ba9 -0.00320 -0.00840 -0.00200
Ba10 -0.00100 -0.00009 0.01400

Se1 moved by 0.00000 -0.01500 0.00000
N1 -0.00557 0.00126 -0.00985
N2 -0.00207 -0.00470 -0.00190
N3 0.00218 -0.00472 0.00195
N4 0.00570 0.00274 0.01024
V1 0.00873 0.00359 0.00888
V2 -0.00877 0.00411 -0.00900
Se1 -0.00052 0.05444 0.00122
Se2 -0.00015 -0.00320 0.00175
Se3 0.00016 -0.00078 -0.00178
Se4 0.00016 -0.00035 -0.00085
Se5 -0.00013 0.00067 -0.00029
Se6 0.00015 -0.00540 0.00031
Se7 0.00012 -0.00149 0.00034
Se8 -0.00028 -0.00034 -0.00033
Ba1 0.00013 0.00000 0.00130
Ba2 0.00012 0.00042 -0.00012
Ba3 -0.00012 -0.00145 0.00017
Ba4 -0.00002 -0.04046 -0.00156
Ba5 -0.00095 -0.00237 -0.00044
Ba6 0.00085 0.00082 0.00049
Ba7 -0.00032 -0.00430 0.00032
Ba8 0.00076 0.00183 -0.00115
Ba9 -0.00046 -0.00026 0.00038
Ba10 0.00031 -0.00018 -0.00011

Se1 moved by 0.00000 0.01500 0.00000
N1 -0.00545 0.00112 -0.00994
N2 -0.00153 -0.00419 -0.00163
N3 0.00146 -0.00417 0.00156
N4 0.00525 -0.00037 0.00944
V1 0.00862 0.00376 0.00901
V2 -0.00854 0.00325 -0.00889
Se1 0.00009 -0.05505 0.00084
Se2 -0.00015 0.00199 0.00206
Se3 0.00013 -0.00043 -0.00192
Se4 0.00016 -0.00032 -0.00095
Se5 -0.00012 -0.00064 -0.00050
Se6 0.00040 0.00552 0.00060
Se7 0.00013 0.00152 0.00037
Se8 -0.00029 0.00047 -0.00055
Ba1 0.00014 -0.00007 0.00147
Ba2 0.00012 -0.00043 -0.00018
Ba3 -0.00012 0.00144 0.00023
Ba4 -0.00013 0.04035 -0.00144
Ba5 -0.00070 0.00409 -0.00073
Ba6 0.00080 0.00092 0.00060
Ba7 -0.00028 0.00386 -0.00020
Ba8 0.00015 -0.00229 0.00007
Ba9 -0.00045 -0.00019 0.00065
Ba10 0.00030 -0.00025 0.00001

Se1 moved by -0.01500 0.00000 -0.00004
N1 -0.00545 0.00117 -0.00983
N2 -0.00177 -0.00487 -0.00161
N3 0.00206 -0.00411 0.00184
N4 0.00117 0.00126 0.00964
V1 0.00855 0.00367 0.00897
V2 -0.00868 0.00383 -0.00947
Se1 0.04339 -0.00066 0.00489
Se2 0.00104 -0.00061 0.00144
Se3 0.00006 -0.00061 -0.00185
Se4 0.00017 -0.00033 -0.00096
Se5 -0.00233 0.00002 -0.00052
Se6 -0.00578 -0.00006 -0.00006
Se7 0.00064 0.00001 0.00053
Se8 -0.00069 0.00006 -0.00034
Ba1 0.00019 -0.00003 0.00144
Ba2 0.00061 0.00000 0.00027
Ba3 -0.00170 -0.00001 0.00014
Ba4 -0.00295 0.00003 -0.00098
Ba5 -0.00389 0.00077 -0.00200
Ba6 0.00087 0.00087 0.00054
Ba7 -0.02790 -0.00001 -0.00097
Ba8 0.00257 -0.00008 -0.00178
Ba9 -0.00051 -0.00021 0.00069
Ba10 0.00033 -0.00022 -0.00006

Se1 moved by 0.01500 0.00000 0.00004
N1 -0.00555 0.00120 -0.00990
N2 -0.00185 -0.00405 -0.00195
N3 0.00158 -0.00477 0.00165
N4 0.00981 0.00110 0.01036
V1 0.00878 0.00368 0.00893
V2 -0.00867 0.00352 -0.00850
Se1 -0.04345 -0.00005 -0.00317
Se2 -0.00135 -0.00060 0.00220
Se3 0.00023 -0.00061 -0.00187
Se4 0.00014 -0.00033 -0.00083
Se5 0.00208 0.00002 -0.00036
Se6 0.00635 0.00019 0.00096
Se7 -0.00039 0.00002 0.00031
Se8 0.00012 0.00006 -0.00053
Ba1 0.00008 -0.00004 0.00135
Ba2 -0.00037 0.00000 -0.00058
Ba3 0.00146 0.00000 0.00026
Ba4 0.00264 -0.00009 -0.00177
Ba5 0.00225 0.00097 0.00085
Ba6 0.00078 0.00086 0.00055
Ba7 0.02712 -0.00039 0.00107
Ba8 -0.00166 -0.00036 0.00071
Ba9 -0.00041 -0.00023 0.00032
Ba10 0.00029 -0.00022 -0.00008

Se1 moved by 0.00079 0.00000 -0.01498
N1 -0.00670 0.00179 -0.01739
N2 -0.00102 -0.00456 -0.00280
N3 0.00344 -0.00466 0.00057
N4 0.00124 0.00093 0.00894
V1 0.00946 0.00357 0.01246
V2 -0.00804 0.00418 -0.00616
Se1 0.00132 -0.00013 0.05773
Se2 -0.00135 -0.00080 0.00022
Se3 -0.00101 -0.00050 -0.00656
Se4 0.00010 -0.00038 -0.00469
Se5 0.00013 0.00001 -0.00282
Se6 0.00075 0.00014 0.00676
Se7 0.00023 0.00000 -0.00114
Se8 -0.00049 0.00011 -0.00847
Ba1 0.00029 -0.00002 0.00634
Ba2 0.00013 -0.00001 0.00048
Ba3 0.00030 0.00006 -0.01433
Ba4 0.00019 -0.00010 -0.01075
Ba5 -0.00084 0.00041 -0.02030
Ba6 0.00127 0.00106 0.00398
Ba7 0.00137 0.00005 -0.01087
Ba8 -0.00048 -0.00072 -0.00216
Ba9 -0.00029 -0.00053 0.00542
Ba10 -0.00002 -0.00003 0.00550

Se1 moved by -0.00079 0.00000 0.01498
N1 -0.00433 0.00059 -0.00237
N2 -0.00261 -0.00432 -0.00076
N3 0.00015 -0.00423 0.00291
N4 0.00975 0.00143 0.01071
V1 0.00787 0.00377 0.00545
V2 -0.00928 0.00317 -0.01171
Se1 -0.00184 -0.00054 -0.05626
Se2 0.00106 -0.00041 0.00344
Se3 0.00134 -0.00071 0.00289
Se4 0.00021 -0.00028 0.00292
Se5 -0.00039 0.00002 0.00205
Se6 -0.00017 -0.00001 -0.00582
Se7 0.00003 0.00003 0.00200
Se8 -0.00008 0.00002 0.00752
Ba1 -0.00002 -0.00005 -0.00357
Ba2 0.00011 0.00000 -0.00088
Ba3 -0.00054 -0.00006 0.01345
Ba4 -0.00047 0.00003 0.00805
Ba5 -0.00064 0.00132 0.02068
Ba6 0.00038 0.00067 -0.00289
Ba7 -0.00199 -0.00049 0.01100
Ba8 0.00140 0.00028 0.00122
Ba9 -0.00061 0.00008 -0.00442
Ba10 0.00064 -0.00041 -0.00562

Se2 moved by 0.00000 -0.01500 0.00000
N1 -0.00820 0.00351 -0.01301
N2 -0.00886 -0.00686 0.00257
N3 0.01273 -0.01452 -0.00165
N4 0.00527 -0.00427 0.00970
V1 0.01174 -0.00014 0.00887
V2 -0.01113 0.01072 -0.00927
Se1 -0.00016 -0.00293 0.00067
Se2 0.00002 0.07107 0.00486
Se3 -0.00008 -0.00170 -0.00131
Se4 0.00016 -0.00051 -0.00100
Se5 -0.00013 0.00002 -0.00052
Se6 0.00037 0.00030 0.00036
Se7 0.00012 -0.00019 0.00024
Se8 -0.00029 0.00003 -0.00050
Ba1 0.00012 -0.00003 0.00133
Ba2 0.00012 0.00000 -0.00001
Ba3 -0.00012 0.00001 0.00032
Ba4 -0.00005 -0.00158 -0.00114
Ba5 -0.00138 -0.04940 -0.00090
Ba6 0.00180 -0.00102 -0.00019
Ba7 -0.00041 0.00051 0.00049
Ba8 -0.00139 -0.00241 0.00015
Ba9 -0.00051 -0.00055 -0.00066
Ba10 0.00025 -0.00018 0.00058

Se2 moved by 0.00000 0.01500 0.00000
N1 -0.00280 -0.00111 -0.00671
N2 0.00522 -0.00192 -0.00613
N3 -0.00927 0.00572 0.00513
N4 0.00584 0.00662 0.01005
V1 0.00574 0.00727 0.00896
V2 -0.00620 -0.00348 -0.00866
Se1 -0.00015 0.00226 0.00106
Se2 -0.00020 -0.07212 -0.00117
Se3 0.00041 0.00049 -0.00235
Se4 0.00016 -0.00016 -0.00079
Se5 -0.00013 0.00001 -0.00029
Se6 0.00021 -0.00017 0.00057
Se7 0.00014 0.00022 0.00059
Se8 -0.00028 0.00009 -0.00041
Ba1 0.00014 -0.00004 0.00144
Ba2 0.00012 -0.00001 -0.00034
Ba3 -0.00012 -0.00002 0.00003
Ba4 -0.00021 0.00151 -0.00162
Ba5 -0.00042 0.05111 -0.00012
Ba6 -0.00016 0.00275 0.00130
Ba7 -0.00021 -0.00095 -0.00035
Ba8 0.00217 0.00193 -0.00115
Ba9 -0.00038 0.00012 0.00165
Ba10 0.00036 -0.00026 -0.00071

Se2 moved by -0.01500 0.00000 -0.00004
N1 -0.00042 -0.00013 -0.00980
N2 -0.00959 -0.00324 0.00451
N3 -0.00307 -0.00542 0.00839
N4 -0.00028 0.00040 0.00459
V1 -0.02053 0.00921 0.02547
V2 -0.00468 0.00285 -0.00493
Se1 0.00105 -0.00033 -0.00024
Se2 0.07331 -0.00065 -0.03369
Se3 -0.00016 -0.00036 -0.00171
Se4 0.00008 -0.00035 -0.00208
Se5 -0.00008 0.00002 -0.00053
Se6 -0.00064 0.00016 0.00174
Se7 -0.00017 0.00002 0.00010
Se8 -0.00030 0.00004 -0.00039
Ba1 0.00010 -0.00002 0.00151
Ba2 0.00016 0.00000 -0.00024
Ba3 -0.00010 -0.00001 0.00053
Ba4 -0.00162 -0.00005 -0.00060
Ba5 -0.00397 0.00029 -0.00039
Ba6 0.00018 0.00118 0.00285
Ba7 0.00058 -0.00028 -0.00023
Ba8 -0.02966 -0.00267 0.00554
Ba9 -0.00053 -0.00054 0.00019
Ba10 0.00033 -0.00025 -0.00060

Se2 moved by 0.01500 0.00000 0.00004
N1 -0.01048 0.00247 -0.00994
N2 0.00588 -0.00582 -0.00791
N3 0.00670 -0.00339 -0.00476
N4 0.01124 0.00200 0.01525
V1 0.03709 -0.00169 -0.00662
V2 -0.01263 0.00455 -0.01303
Se1 -0.00135 -0.00033 0.00205
Se2 -0.07427 -0.00089 0.03642
Se3 0.00044 -0.00085 -0.00200
Se4 0.00024 -0.00032 0.00030
Se5 -0.00017 0.00001 -0.00029
Se6 0.00121 -0.00004 -0.00089
Se7 0.00042 0.00001 0.00073
Se8 -0.00027 0.00008 -0.00051
Ba1 0.00017 -0.00005 0.00128
Ba2 0.00008 -0.00001 -0.00009
Ba3 -0.00014 0.00000 -0.00019
Ba4 0.00135 -0.00002 -0.00211
Ba5 0.00240 0.00144 -0.00073
Ba6 0.00157 0.00055 -0.00166
Ba7 -0.00119 -0.00016 0.00037
Ba8 0.03179 0.00242 -0.00698
Ba9 -0.00039 0.00009 0.00084
Ba10 0.00029 -0.00019 0.00048

Se2 moved by 0.00079 0.00000 -0.01498
N1 -0.00199 0.00156 -0.00958
N2 -0.00188 -0.01105 -0.00411
N3 0.00133 0.00466 -0.00132
N4 0.01066 0.00352 0.02750
V1 0.03334 -0.00405 -0.02230
V2 -0.00862 0.00210 -0.01447
Se1 -0.00060 -0.00049 -0.00067
Se2 -0.03839 0.00230 0.05654
Se3 0.00032 -0.00114 -0.00509
Se4 0.00018 -0.00041 -0.00555
Se5 -0.00010 0.00002 -0.00290
Se6 0.00097 0.00025 -0.00040
Se7 0.00025 0.00004 -0.00592
Se8 -0.00034 0.00011 -0.00390
Ba1 0.00026 -0.00003 0.00506
Ba2 0.00009 0.00001 0.00340
Ba3 -0.00012 -0.00002 0.00382
Ba4 -0.00043 0.00001 -0.00590
Ba5 -0.00089 0.00268 -0.00897
Ba6 0.00045 0.00050 0.00238
Ba7 -0.00050 0.00024 -0.00276
Ba8 0.00651 -0.00131 -0.01203
Ba9 -0.00050 0.00047 0.00330
Ba10 -0.00003 -0.00011 0.00384

Se2 moved by -0.00079 0.00000 0.01498
N1 -0.00916 0.00085 -0.01039
N2 -0.00170 0.00218 0.00048
N3 0.00244 -0.01383 0.00479
N4 0.00028 -0.00119 -0.00772
V1 -0.01752 0.01170 0.04206
V2 -0.00880 0.00543 -0.00339
Se1 0.00027 -0.00018 0.00246
Se2 0.03973 -0.00371 -0.05394
Se3 -0.00002 -0.00008 0.00138
Se4 0.00013 -0.00026 0.00377
Se5 -0.00016 0.00001 0.00209
Se6 -0.00039 -0.00012 0.00133
Se7 0.00001 0.00000 0.00667
Se8 -0.00024 0.00001 0.00297
Ba1 0.00001 -0.00004 -0.00227
Ba2 0.00015 -0.00002 -0.00373
Ba3 -0.00012 0.00001 -0.00346
Ba4 0.00010 -0.00007 0.00237
Ba5 -0.00078 -0.00096 0.00782
Ba6 0.00136 0.00125 -0.00108
Ba7 -0.00012 -0.00067 0.00284
Ba8 -0.00570 0.00085 0.01114
Ba9 -0.00043 -0.00094 -0.00230
Ba10 0.00065 -0.00033 -0.00392

Se5 moved by 0.00000 -0.01500 0.00000
N1 -0.00552 0.00123 -0.00993
N2 -0.00181 -0.00440 -0.00176
N3 0.00184 -0.00440 0.00176
N4 0.00554 0.00088 0.00963
V1 0.00868 0.00370 0.00895
V2 -0.00867 0.00352 -0.00893
Se1 -0.00016 0.00032 0.00087
Se2 -0.00015 -0.00060 0.00186
Se3 0.00015 -0.00081 -0.00186
Se4 0.00016 -0.00184 -0.00092
Se5 -0.00016 0.05942 -0.00036
Se6 0.00030 -0.00400 0.00065
Se7 0.00012 -0.00532 0.00048
Se8 -0.00028 0.00115 -0.00044
Ba1 0.00014 -0.00227 0.00135
Ba2 0.00016 -0.04257 -0.00021
Ba3 -0.00012 -0.00415 0.00014
Ba4 -0.00014 0.00087 -0.00137
Ba5 -0.00084 0.00089 -0.00053
Ba6 0.00083 0.00083 0.00056
Ba7 -0.00036 -0.00232 0.00006
Ba8 0.00041 -0.00035 -0.00057
Ba9 -0.00045 -0.00014 0.00053
Ba10 0.00031 0.00025 0.00001

Se5 moved by 0.00000 0.01500 0.00000
N1 -0.00550 0.00114 -0.00985
N2 -0.00181 -0.00450 -0.00177
N3 0.00178 -0.00448 0.00174
N4 0.00544 0.00149 0.01009
V1 0.00866 0.00364 0.00895
V2 -0.00865 0.00383 -0.00897
Se1 -0.00015 -0.00099 0.00088
Se2 -0.00015 -0.00061 0.00185
Se3 0.00015 -0.00040 -0.00181
Se4 0.00015 0.00117 -0.00095
Se5 -0.00017 -0.05939 -0.00035
Se6 0.00027 0.00413 0.00038
Se7 0.00012 0.00535 0.00034
Se8 -0.00029 -0.00103 -0.00044
Ba1 0.00012 0.00221 0.00150
Ba2 0.00016 0.04256 -0.00032
Ba3 -0.00012 0.00414 0.00020
Ba4 -0.00012 -0.00093 -0.00145
Ba5 -0.00082 0.00084 -0.00055
Ba6 0.00082 0.00091 0.00054
Ba7 -0.00026 0.00188 0.00006
Ba8 0.00050 -0.00010 -0.00047
Ba9 -0.00046 -0.00030 0.00047
Ba10 0.00030 -0.00069 -0.00009

Se5 moved by -0.01500 0.00000 -0.00004
N1 -0.00547 0.00120 -0.00995
N2 -0.00183 -0.00448 -0.00178
N3 0.00178 -0.00446 0.00174
N4 0.00520 0.00123 0.00959
V1 0.00871 0.00368 0.00900
V2 -0.00871 0.00370 -0.00894
Se1 -0.00236 -0.00034 0.00107
Se2 -0.00010 -0.00060 0.00188
Se3 -0.00014 -0.00060 -0.00174
Se4 0.00067 -0.00033 -0.00075
Se5 0.04097 0.00002 -0.00014
Se6 0.00188 0.00007 0.00020
Se7 -0.00600 0.00002 0.00039
Se8 -0.00381 0.00008 -0.00042
Ba1 -0.00209 -0.00003 0.00110
Ba2 -0.00252 -0.00001 -0.00011
Ba3 -0.02546 -0.00001 0.00033
Ba4 0.00075 -0.00003 -0.00177
Ba5 -0.00092 0.00086 -0.00062
Ba6 0.00086 0.00087 0.00052
Ba7 -0.00234 -0.00028 0.00011
Ba8 0.00054 -0.00020 -0.00049
Ba9 -0.00050 -0.00025 0.00055
Ba10 0.00090 -0.00021 0.00021

Se5 moved by 0.01500 0.00000 0.00004
N1 -0.00555 0.00118 -0.00983
N2 -0.00180 -0.00441 -0.00177
N3 0.00183 -0.00444 0.00175
N4 0.00579 0.00114 0.01013
V1 0.00863 0.00367 0.00891
V2 -0.00860 0.00365 -0.00896
Se1 0.00205 -0.00033 0.00080
Se2 -0.00019 -0.00060 0.00183
Se3 0.00045 -0.00061 -0.00192
Se4 -0.00036 -0.00034 -0.00100
Se5 -0.04111 0.00001 -0.00078
Se6 -0.00132 0.00005 0.00066
Se7 0.00625 0.00002 0.00041
Se8 0.00324 0.00005 -0.00059
Ba1 0.00236 -0.00004 0.00175
Ba2 0.00273 0.00000 -0.00021
Ba3 0.02515 0.00000 0.00009
Ba4 -0.00102 -0.00003 -0.00106
Ba5 -0.00074 0.00088 -0.00049
Ba6 0.00079 0.00087 0.00056
Ba7 0.00172 -0.00016 0.00002
Ba8 0.00038 -0.00024 -0.00052
Ba9 -0.00041 -0.00020 0.00048
Ba10 -0.00029 -0.00022 -0.00029

Se5 moved by 0.00079 0.00000 -0.01498
N1 -0.00723 0.00195 -0.01574
N2 -0.00164 -0.00378 -0.00350
N3 0.00164 -0.00487 -0.00012
N4 0.00480 0.00090 -0.00293
V1 0.00959 0.00319 0.01252
V2 -0.00750 0.00408 -0.00376
Se1 -0.00012 -0.00023 -0.00157
Se2 -0.00027 -0.00072 -0.00066
Se3 -0.00013 -0.00043 -0.00819
Se4 0.00025 -0.00032 -0.00243
Se5 -0.00211 0.00001 0.04869
Se6 -0.00017 0.00007 -0.00238
Se7 0.00043 -0.00006 0.00686
Se8 0.00021 0.00016 -0.00172
Ba1 0.00069 -0.00004 -0.01919
Ba2 0.00033 0.00002 -0.00979
Ba3 0.00105 -0.00001 -0.01069
Ba4 -0.00029 0.00001 -0.00130
Ba5 -0.00067 0.00071 0.00349
Ba6 0.00123 0.00104 0.00442
Ba7 -0.00130 -0.00089 -0.00192
Ba8 0.00088 -0.00008 0.00394
Ba9 0.00004 -0.00074 0.00507
Ba10 0.00029 -0.00007 0.00088

Se5 moved by -0.00079 0.00000 0.01498
N1 -0.00379 0.00042 -0.00398
N2 -0.00198 -0.00512 -0.00005
N3 0.00198 -0.00401 0.00360
N4 0.00618 0.00146 0.02276
V1 0.00775 0.00416 0.00537
V2 -0.00984 0.00328 -0.01415
Se1 -0.00020 -0.00044 0.00332
Se2 -0.00003 -0.00049 0.00434
Se3 0.00043 -0.00078 0.00445
Se4 0.00007 -0.00035 0.00071
Se5 0.00186 0.00002 -0.04889
Se6 0.00075 0.00005 0.00328
Se7 -0.00017 0.00009 -0.00606
Se8 -0.00078 -0.00003 0.00086
Ba1 -0.00044 -0.00003 0.02045
Ba2 -0.00010 -0.00003 0.00951
Ba3 -0.00130 0.00000 0.01102
Ba4 0.00003 -0.00008 -0.00142
Ba5 -0.00098 0.00103 -0.00457
Ba6 0.00043 0.00069 -0.00333
Ba7 0.00070 0.00047 0.00283
Ba8 0.00003 -0.00036 -0.00495
Ba9 -0.00095 0.00030 -0.00406
Ba10 0.00033 -0.00036 -0.00106

Se6 moved by 0.00000 -0.01500 0.00000
N1 -0.00550 0.00114 -0.00991
N2 -0.00248 -0.00346 -0.00257
N3 0.00220 -0.00427 0.00205
N4 0.00554 0.00012 0.01053
V1 0.00879 0.00423 0.00903
V2 -0.00895 0.00313 -0.00929
Se1 -0.00027 -0.00579 0.00096
Se2 -0.00004 -0.00037 0.00202
Se3 0.00017 -0.00064 -0.00190
Se4 0.00016 -0.00074 -0.00092
Se5 -0.00012 -0.00405 -0.00045
Se6 0.00057 0.05374 0.00302
Se7 0.00012 0.00111 0.00033
Se8 -0.00028 0.00013 -0.00053
Ba1 0.00014 -0.00005 0.00146
Ba2 0.00012 -0.00129 -0.00009
Ba3 -0.00013 0.00110 0.00022
Ba4 -0.00009 -0.00409 -0.00134
Ba5 -0.00079 0.00144 -0.00060
Ba6 0.00077 0.00087 0.00067
Ba7 -0.00032 -0.04099 0.00054
Ba8 0.00053 -0.00097 -0.00387
Ba9 -0.00044 -0.00021 0.00059
Ba10 0.00031 -0.00019 0.00000

Se6 moved by 0.00000 0.01500 0.00000
N1 -0.00551 0.00124 -0.00982
N2 -0.00115 -0.00543 -0.00100
N3 0.00140 -0.00465 0.00141
N4 0.00546 0.00223 0.00946
V1 0.00855 0.00312 0.00887
V2 -0.00841 0.00422 -0.00868
Se1 -0.00002 0.00513 0.00083
Se2 -0.00025 -0.00084 0.00165
Se3 0.00013 -0.00058 -0.00180
Se4 0.00016 0.00007 -0.00083
Se5 -0.00014 0.00409 -0.00047
Se6 0.00009 -0.05342 -0.00246
Se7 0.00014 -0.00107 0.00052
Se8 -0.00029 0.00000 -0.00038
Ba1 0.00013 -0.00001 0.00133
Ba2 0.00013 0.00128 -0.00013
Ba3 -0.00012 -0.00111 0.00016
Ba4 -0.00017 0.00403 -0.00143
Ba5 -0.00086 0.00030 -0.00052
Ba6 0.00088 0.00087 0.00042
Ba7 -0.00038 0.04038 -0.00008
Ba8 0.00040 0.00051 0.00267
Ba9 -0.00048 -0.00023 0.00041
Ba10 0.00031 -0.00025 -0.00014

Se6 moved by -0.01500 0.00000 -0.00004
N1 -0.00556 0.00118 -0.01011
N2 -0.00206 -0.00445 -0.00182
N3 0.00174 -0.00433 0.00188
N4 0.00587 0.00102 0.01020
V1 0.00858 0.00381 0.00896
V2 -0.00849 0.00352 -0.00885
Se1 -0.00622 -0.00046 0.00106
Se2 -0.00107 -0.00052 0.00252
Se3 0.00014 -0.00060 -0.00190
Se4 -0.00025 -0.00034 -0.00112
Se5 0.00148 0.00003 -0.00077
Se6 0.03628 0.00032 0.00184
Se7 -0.00340 0.00002 0.00065
Se8 -0.00019 0.00006 -0.00046
Ba1 0.00020 -0.00003 0.00152
Ba2 -0.00140 0.00000 -0.00036
Ba3 0.00111 -0.00001 -0.00020
Ba4 -0.02438 -0.00001 -0.00119
Ba5 -0.00015 0.00085 -0.00048
Ba6 0.00073 0.00086 0.00088
Ba7 -0.00342 -0.00050 0.00030
Ba8 0.00057 -0.00009 -0.00310
Ba9 -0.00044 -0.00024 0.00057
Ba10 0.00032 -0.00021 -0.00004

Se6 moved by 0.01500 0.00000 0.00004
N1 -0.00547 0.00120 -0.00967
N2 -0.00158 -0.00441 -0.00174
N3 0.00186 -0.00459 0.00159
N4 0.00514 0.00133 0.00951
V1 0.00878 0.00353 0.00895
V2 -0.00884 0.00383 -0.00905
Se1 0.00592 -0.00021 0.00075
Se2 0.00078 -0.00068 0.00126
Se3 0.00017 -0.00061 -0.00178
Se4 0.00056 -0.00033 -0.00062
Se5 -0.00172 0.00000 0.00000
Se6 -0.03577 -0.00018 -0.00093
Se7 0.00365 0.00002 0.00004
Se8 -0.00039 0.00007 -0.00047
Ba1 0.00007 -0.00003 0.00125
Ba2 0.00165 -0.00001 0.00013
Ba3 -0.00135 0.00000 0.00060
Ba4 0.02411 -0.00007 -0.00148
Ba5 -0.00152 0.00089 -0.00065
Ba6 0.00092 0.00088 0.00020
Ba7 0.00283 0.00008 -0.00019
Ba8 0.00035 -0.00036 0.00188
Ba9 -0.00046 -0.00021 0.00044
Ba10 0.00029 -0.00022 -0.00005

Se6 moved by 0.00079 0.00000 -0.01498
N1 -0.00749 0.00179 -0.01801
N2 -0.00339 -0.00120 -0.00605
N3 0.00002 -0.00813 -0.00230
N4 0.00579 -0.00108 0.00905
V1 0.01124 0.00364 0.01445
V2 -0.00955 0.00420 -0.00627
Se1 -0.00037 -0.00047 0.00713
Se2 0.00121 -0.00071 0.00099
Se3 0.00022 -0.00056 -0.00528
Se4 0.00030 -0.00045 -0.00889
Se5 -0.00044 0.00015 -0.00321
Se6 -0.00051 0.00269 0.08945
Se7 0.00040 0.00002 -0.00087
Se8 -0.00028 0.00013 -0.00405
Ba1 0.00035 -0.00002 0.00642
Ba2 -0.00027 -0.00009 -0.02631
Ba3 -0.00030 -0.00001 -0.00056
Ba4 0.00129 0.00001 -0.01159
Ba5 -0.00144 0.00091 -0.00050
Ba6 0.00106 0.00098 0.00535
Ba7 0.00028 0.00018 -0.01021
Ba8 0.00194 -0.00154 -0.03879
Ba9 -0.00005 -0.00050 0.00442
Ba10 -0.00002 -0.00005 0.00561

Se6 moved by -0.00079 0.00000 0.01498
N1 -0.00353 0.00059 -0.00175
N2 -0.00020 -0.00775 0.00254
N3 0.00364 -0.00070 0.00583
N4 0.00517 0.00345 0.01057
V1 0.00606 0.00371 0.00343
V2 -0.00775 0.00315 -0.01159
Se1 0.00005 -0.00020 -0.00538
Se2 -0.00152 -0.00050 0.00265
Se3 0.00008 -0.00065 0.00158
Se4 0.00002 -0.00022 0.00705
Se5 0.00018 -0.00011 0.00243
Se6 0.00101 -0.00276 -0.08874
Se7 -0.00014 0.00002 0.00173
Se8 -0.00029 -0.00001 0.00316
Ba1 -0.00008 -0.00004 -0.00365
Ba2 0.00047 0.00007 0.02419
Ba3 0.00006 0.00000 0.00085
Ba4 -0.00155 -0.00008 0.00876
Ba5 -0.00021 0.00083 -0.00053
Ba6 0.00060 0.00076 -0.00427
Ba7 -0.00089 -0.00059 0.01022
Ba8 -0.00096 0.00126 0.04003
Ba9 -0.00086 0.00005 -0.00340
Ba10 0.00063 -0.00038 -0.00573

Ba1 moved by 0.00000 -0.01500 0.00000
N1 -0.00559 0.00198 -0.00999
N2 -0.00195 -0.00461 -0.00180
N3 0.00192 -0.00460 0.00177
N4 0.00554 0.00121 0.00995
V1 0.00869 0.00389 0.00892
V2 -0.00870 0.00352 -0.00899
Se1 -0.00015 -0.00030 0.00092
Se2 -0.00013 -0.00060 0.00186
Se3 0.00017 -0.00215 -0.00188
Se4 0.00016 -0.04072 -0.00096
Se5 -0.00012 -0.00222 -0.00041
Se6 0.00029 0.00004 0.00046
Se7 0.00013 0.00092 0.00034
Se8 -0.00033 -0.00399 -0.00052
Ba1 0.00040 0.06729 0.00088
Ba2 0.00013 -0.00796 0.00003
Ba3 -0.00012 0.00088 0.00012
Ba4 -0.00013 0.00003 -0.00139
Ba5 -0.00085 0.00083 -0.00055
Ba6 0.00084 -0.00315 0.00070
Ba7 -0.00031 -0.00024 0.00001
Ba8 0.00047 -0.00024 -0.00050
Ba9 -0.00059 0.00139 0.00115
Ba10 0.00024 -0.01129 -0.00012

Ba1 moved by 0.00000 0.01500 0.00000
N1 -0.00539 0.00040 -0.00966
N2 -0.00169 -0.00428 -0.00176
N3 0.00168 -0.00429 0.00171
N4 0.00545 0.00116 0.00985
V1 0.00863 0.00346 0.00895
V2 -0.00863 0.00383 -0.00890
Se1 -0.00016 -0.00037 0.00089
Se2 -0.00016 -0.00061 0.00185
Se3 0.00014 0.00094 -0.00180
Se4 0.00029 0.04010 -0.00108
Se5 -0.00013 0.00226 -0.00040
Se6 0.00029 0.00008 0.00044
Se7 0.00013 -0.00088 0.00043
Se8 -0.00027 0.00412 -0.00042
Ba1 -0.00024 -0.06740 0.00213
Ba2 0.00012 0.00796 -0.00018
Ba3 -0.00012 -0.00089 0.00016
Ba4 -0.00013 -0.00009 -0.00139
Ba5 -0.00080 0.00091 -0.00054
Ba6 0.00079 0.00487 0.00025
Ba7 -0.00031 -0.00019 0.00008
Ba8 0.00045 -0.00021 -0.00053
Ba9 -0.00031 -0.00186 -0.00006
Ba10 0.00036 0.01087 -0.00003

Ba1 moved by -0.01500 0.00000 -0.00004
N1 -0.00467 0.00122 -0.00953
N2 -0.00175 -0.00418 -0.00179
N3 0.00187 -0.00472 0.00168
N4 0.00554 0.00123 0.01019
V1 0.00854 0.00372 0.00875
V2 -0.00870 0.00358 -0.00918
Se1 -0.00010 -0.00034 0.00105
Se2 -0.00019 -0.00061 0.00198
Se3 -0.00134 -0.00069 -0.00222
Se4 -0.00265 -0.00039 -0.00072
Se5 -0.00235 0.00003 -0.00004
Se6 0.00035 0.00007 0.00070
Se7 0.00101 0.00003 0.00027
Se8 -0.02454 0.00003 -0.00029
Ba1 0.05075 0.00028 0.00041
Ba2 0.00174 -0.00001 -0.00069
Ba3 -0.00492 0.00000 0.00050
Ba4 -0.00009 -0.00003 -0.00151
Ba5 -0.00085 0.00086 -0.00067
Ba6 0.00183 0.00093 0.00049
Ba7 -0.00032 -0.00021 -0.00026
Ba8 0.00042 -0.00022 -0.00068
Ba9 -0.00815 -0.00041 0.00175
Ba10 -0.01144 -0.00026 -0.00023

Ba1 moved by 0.01500 0.00000 0.00004
N1 -0.00636 0.00114 -0.01015
N2 -0.00186 -0.00473 -0.00175
N3 0.00176 -0.00414 0.00182
N4 0.00546 0.00113 0.00959
V1 0.00879 0.00362 0.00912
V2 -0.00864 0.00377 -0.00873
Se1 -0.00021 -0.00033 0.00071
Se2 -0.00012 -0.00059 0.00171
Se3 0.00163 -0.00052 -0.00151
Se4 0.00294 -0.00029 -0.00104
Se5 0.00210 0.00000 -0.00084
Se6 0.00022 0.00006 0.00023
Se7 -0.00076 0.00001 0.00049
Se8 0.02395 0.00011 -0.00051
Ba1 -0.05046 -0.00035 0.00236
Ba2 -0.00150 0.00000 0.00026
Ba3 0.00467 -0.00001 0.00000
Ba4 -0.00017 -0.00003 -0.00126
Ba5 -0.00079 0.00087 -0.00041
Ba6 -0.00015 0.00081 0.00064
Ba7 -0.00030 -0.00023 0.00036
Ba8 0.00049 -0.00023 -0.00033
Ba9 0.00721 -0.00001 -0.00089
Ba10 0.01209 -0.00018 0.00007

Ba1 moved by 0.00079 0.00000 -0.01498
N1 -0.00400 0.00057 -0.01173
N2 -0.00235 -0.00464 0.00055
N3 0.00188 -0.00508 0.00439
N4 0.00658 0.00179 0.01773
V1 0.00871 0.00412 0.00719
V2 -0.00963 0.00357 -0.01486
Se1 -0.00013 -0.00042 0.00584
Se2 -0.00004 -0.00066 0.00551
Se3 0.00098 -0.00085 -0.00633
Se4 0.00071 -0.00027 -0.01025
Se5 -0.00027 -0.00005 -0.01944
Se6 0.00041 0.00013 0.00548
Se7 -0.00027 -0.00002 0.00047
Se8 0.00117 0.00002 -0.01062
Ba1 -0.00365 -0.00068 0.05763
Ba2 -0.00027 0.00010 -0.00494
Ba3 0.00062 -0.00003 -0.00410
Ba4 -0.00025 -0.00004 -0.00581
Ba5 -0.00162 0.00096 -0.00530
Ba6 0.00031 0.00122 -0.00352
Ba7 0.00006 -0.00004 -0.00796
Ba8 0.00014 -0.00048 -0.00479
Ba9 0.00039 0.00082 -0.00325
Ba10 0.00052 -0.00016 0.00807

Ba1 moved by -0.00079 0.00000 0.01498
N1 -0.00701 0.00180 -0.00809
N2 -0.00129 -0.00428 -0.00409
N3 0.00173 -0.00381 -0.00088
N4 0.00441 0.00057 0.00205
V1 0.00865 0.00323 0.01072
V2 -0.00773 0.00379 -0.00309
Se1 -0.00019 -0.00025 -0.00406
Se2 -0.00026 -0.00055 -0.00182
Se3 -0.00071 -0.00037 0.00182
Se4 -0.00042 -0.00040 0.00853
Se5 0.00004 0.00010 0.02028
Se6 0.00017 0.00000 -0.00458
Se7 0.00054 0.00006 0.00037
Se8 -0.00174 0.00010 0.00973
Ba1 0.00395 0.00060 -0.05577
Ba2 0.00052 -0.00011 0.00458
Ba3 -0.00088 0.00002 0.00447
Ba4 -0.00002 -0.00003 0.00304
Ba5 -0.00003 0.00078 0.00421
Ba6 0.00134 0.00053 0.00457
Ba7 -0.00067 -0.00039 0.00810
Ba8 0.00077 0.00003 0.00378
Ba9 -0.00129 -0.00126 0.00429
Ba10 0.00011 -0.00027 -0.00816

Ba2 moved by 0.00000 -0.01500 0.00000
N1 -0.00550 0.00123 -0.00988
N2 -0.00182 -0.00442 -0.00177
N3 0.00182 -0.00445 0.00177
N4 0.00549 0.00124 0.00989
V1 0.00867 0.00369 0.00894
V2 -0.00866 0.00364 -0.00896
Se1 -0.00016 0.00009 0.00087
Se2 -0.00015 -0.00060 0.00187
Se3 0.00015 -0.00059 -0.00183
Se4 0.00016 -0.00178 -0.00094
Se5 -0.00017 -0.04256 -0.00028
Se6 0.00029 -0.00123 0.00031
Se7 0.00014 -0.00413 0.00041
Se8 -0.00029 0.00117 -0.00042
Ba1 0.00013 -0.00799 0.00140
Ba2 0.00016 0.06812 -0.00050
Ba3 -0.00012 -0.01116 0.00019
Ba4 -0.00013 0.00085 -0.00139
Ba5 -0.00083 0.00090 -0.00055
Ba6 0.00083 0.00083 0.00053
Ba7 -0.00031 -0.00319 0.00038
Ba8 0.00044 -0.00025 -0.00058
Ba9 -0.00046 -0.00015 0.00049
Ba10 0.00031 0.00062 0.00003

Ba2 moved by 0.00000 0.01500 0.00000
N1 -0.00552 0.00114 -0.00990
N2 -0.00180 -0.00448 -0.00176
N3 0.00180 -0.00444 0.00173
N4 0.00550 0.00113 0.00985
V1 0.00867 0.00366 0.00897
V2 -0.00866 0.00371 -0.00895
Se1 -0.00016 -0.00076 0.00087
Se2 -0.00015 -0.00061 0.00184
Se3 0.00015 -0.00062 -0.00185
Se4 0.00015 0.00111 -0.00082
Se5 -0.00017 0.04258 -0.00032
Se6 0.00028 0.00135 0.00047
Se7 0.00014 0.00417 0.00040
Se8 -0.00029 -0.00104 -0.00043
Ba1 0.00013 0.00793 0.00120
Ba2 0.00015 -0.06812 0.00008
Ba3 -0.00012 0.01115 0.00017
Ba4 -0.00013 -0.00092 -0.00144
Ba5 -0.00082 0.00083 -0.00053
Ba6 0.00083 0.00091 0.00057
Ba7 -0.00031 0.00275 -0.00012
Ba8 0.00047 -0.00020 -0.00045
Ba9 -0.00045 -0.00029 0.00051
Ba10 0.00031 -0.00106 -0.00009

Ba2 moved by -0.01500 0.00000 -0.00004
N1 -0.00552 0.00119 -0.00984
N2 -0.00181 -0.00446 -0.00178
N3 0.00181 -0.00444 0.00176
N4 0.00552 0.00119 0.00989
V1 0.00866 0.00368 0.00894
V2 -0.00865 0.00368 -0.00895
Se1 0.00033 -0.00034 0.00091
Se2 -0.00011 -0.00061 0.00182
Se3 0.00017 -0.00061 -0.00184
Se4 -0.00143 -0.00033 -0.00056
Se5 -0.00275 0.00002 -0.00037
Se6 -0.00124 0.00006 -0.00012
Se7 -0.02521 0.00002 0.00025
Se8 0.00095 0.00007 -0.00054
Ba1 0.00176 -0.00003 0.00110
Ba2 0.04848 0.00000 0.00013
Ba3 -0.01214 0.00000 0.00005
Ba4 -0.00493 -0.00003 -0.00083
Ba5 -0.00079 0.00087 -0.00055
Ba6 0.00077 0.00087 0.00052
Ba7 0.00029 -0.00023 0.00019
Ba8 0.00048 -0.00023 -0.00056
Ba9 -0.00040 -0.00022 0.00053
Ba10 -0.00425 -0.00022 -0.00017

Ba2 moved by 0.01500 0.00000 0.00004
N1 -0.00551 0.00119 -0.00988
N2 -0.00180 -0.00444 -0.00177
N3 0.00181 -0.00444 0.00174
N4 0.00546 0.00118 0.00990
V1 0.00867 0.00367 0.00896
V2 -0.00868 0.00367 -0.00896
Se1 -0.00064 -0.00033 0.00084
Se2 -0.00019 -0.00060 0.00186
Se3 0.00013 -0.00060 -0.00187
Se4 0.00174 -0.00034 -0.00116
Se5 0.00250 0.00001 -0.00046
Se6 0.00181 0.00007 0.00092
Se7 0.02540 0.00001 0.00064
Se8 -0.00151 0.00006 -0.00031
Ba1 -0.00148 -0.00004 0.00175
Ba2 -0.04817 -0.00001 -0.00056
Ba3 0.01188 0.00000 0.00032
Ba4 0.00467 -0.00004 -0.00180
Ba5 -0.00086 0.00087 -0.00053
Ba6 0.00089 0.00086 0.00058
Ba7 -0.00090 -0.00021 -0.00012
Ba8 0.00043 -0.00022 -0.00047
Ba9 -0.00052 -0.00022 0.00048
Ba10 0.00487 -0.00021 -0.00011

Ba2 moved by 0.00079 0.00000 -0.01498
N1 -0.00315 0.00056 -0.00194
N2 -0.00189 -0.00543 0.00032
N3 0.00182 -0.00349 0.00373
N4 0.00677 0.00217 0.01773
V1 0.00732 0.00400 0.00438
V2 -0.00952 0.00331 -0.01326
Se1 0.00024 -0.00031 0.00161
Se2 -0.00024 -0.00044 0.00540
Se3 0.00050 -0.00075 0.00181
Se4 0.00022 -0.00031 -0.01546
Se5 0.00009 0.00007 -0.01006
Se6 0.00021 0.00009 -0.02385
Se7 0.00161 0.00005 -0.01044
Se8 -0.00076 0.00004 -0.00119
Ba1 -0.00041 0.00007 -0.00337
Ba2 -0.00229 -0.00030 0.07357
Ba3 0.00036 -0.00001 0.00772
Ba4 0.00037 -0.00001 -0.00568
Ba5 -0.00099 0.00104 -0.00405
Ba6 0.00003 0.00061 -0.00575
Ba7 -0.00001 0.00012 -0.00530
Ba8 -0.00031 -0.00092 -0.00786
Ba9 -0.00061 -0.00007 -0.00318
Ba10 0.00063 -0.00019 -0.00490

Ba2 moved by -0.00079 0.00000 0.01498
N1 -0.00787 0.00182 -0.01780
N2 -0.00173 -0.00347 -0.00386
N3 0.00180 -0.00539 -0.00023
N4 0.00422 0.00020 0.00202
V1 0.01001 0.00334 0.01351
V2 -0.00780 0.00404 -0.00464
Se1 -0.00055 -0.00036 0.00020
Se2 -0.00006 -0.00077 -0.00171
Se3 -0.00019 -0.00046 -0.00550
Se4 0.00010 -0.00037 0.01236
Se5 -0.00034 -0.00004 0.00923
Se6 0.00040 0.00005 0.02662
Se7 -0.00136 -0.00002 0.01124
Se8 0.00018 0.00009 0.00025
Ba1 0.00067 -0.00014 0.00616
Ba2 0.00252 0.00029 -0.07451
Ba3 -0.00061 0.00001 -0.00739
Ba4 -0.00066 -0.00005 0.00292
Ba5 -0.00067 0.00070 0.00296
Ba6 0.00163 0.00113 0.00680
Ba7 -0.00060 -0.00056 0.00547
Ba8 0.00122 0.00048 0.00692
Ba9 -0.00031 -0.00038 0.00419
Ba10 -0.00001 -0.00024 0.00476

Ba5 moved by 0.00000 -0.01500 0.00000
N1 -0.00704 0.00200 -0.01217
N2 -0.00279 -0.00115 0.00090
N3 0.00578 -0.00930 0.00220
N4 0.00635 -0.00853 0.00897
V1 0.00802 0.00051 0.00994
V2 -0.01035 0.00975 -0.01012
Se1 -0.00026 -0.00356 0.00046
Se2 -0.00065 -0.05085 0.00359
Se3 -0.00016 -0.00250 -0.00150
Se4 0.00015 -0.00038 -0.00109
Se5 -0.00014 0.00004 -0.00057
Se6 0.00026 0.00063 0.00051
Se7 0.00013 -0.00003 0.00024
Se8 -0.00027 0.00006 -0.00056
Ba1 0.00013 -0.00007 0.00148
Ba2 0.00012 0.00003 0.00000
Ba3 -0.00013 -0.00004 0.00044
Ba4 -0.00020 -0.00404 -0.00181
Ba5 -0.00187 0.07546 -0.00052
Ba6 0.00120 -0.00141 0.00050
Ba7 -0.00039 0.00129 0.00049
Ba8 0.00195 -0.00922 -0.00116
Ba9 -0.00014 0.00139 -0.00069
Ba10 0.00027 -0.00019 0.00045

Ba5 moved by 0.00000 0.01500 0.00000
N1 -0.00395 0.00039 -0.00755
N2 -0.00090 -0.00774 -0.00452
N3 -0.00225 0.00042 0.00124
N4 0.00477 0.01092 0.01100
V1 0.00925 0.00672 0.00812
V2 -0.00701 -0.00245 -0.00796
Se1 -0.00006 0.00290 0.00138
Se2 0.00052 0.04966 0.00000
Se3 0.00047 0.00127 -0.00221
Se4 0.00016 -0.00029 -0.00070
Se5 -0.00012 -0.00001 -0.00025
Se6 0.00031 -0.00050 0.00044
Se7 0.00013 0.00006 0.00059
Se8 -0.00030 0.00006 -0.00035
Ba1 0.00014 0.00000 0.00129
Ba2 0.00012 -0.00004 -0.00035
Ba3 -0.00011 0.00003 -0.00008
Ba4 -0.00008 0.00398 -0.00112
Ba5 0.00004 -0.07361 -0.00054
Ba6 0.00049 0.00314 0.00067
Ba7 -0.00024 -0.00173 -0.00034
Ba8 -0.00095 0.00878 0.00014
Ba9 -0.00076 -0.00183 0.00165
Ba10 0.00035 -0.00025 -0.00058

Ba5 moved by -0.01500 0.00000 -0.00004
N1 -0.00819 0.00070 -0.01220
N2 0.00058 -0.01351 -0.00669
N3 0.00872 -0.00764 -0.00073
N4 -0.00025 0.00314 0.02680
V1 0.01289 0.00938 0.01149
V2 -0.05851 0.01048 -0.02054
Se1 -0.00323 -0.00046 0.00055
Se2 -0.00335 -0.00110 0.00166
Se3 -0.00051 -0.00159 -0.00227
Se4 0.00020 -0.00036 -0.00044
Se5 -0.00022 0.00001 -0.00024
Se6 0.00097 0.00010 -0.00010
Se7 0.00016 0.00001 0.00080
Se8 -0.00038 0.00012 -0.00023
Ba1 0.00011 -0.00005 0.00058
Ba2 0.00015 -0.00001 -0.00034
Ba3 -0.00017 0.00000 -0.00063
Ba4 0.00086 -0.00006 -0.00184
Ba5 0.06540 0.00000 -0.00351
Ba6 0.00188 0.00051 -0.00165
Ba7 -0.00649 -0.00021 0.00398
Ba8 -0.00965 0.00033 0.00118
Ba9 -0.00128 0.00032 0.00441
Ba10 0.00032 -0.00021 -0.00007

Ba5 moved by 0.01500 0.00000 0.00004
N1 -0.00292 0.00169 -0.00774
N2 -0.00433 0.00462 0.00314
N3 -0.00521 -0.00159 0.00440
N4 0.01361 -0.00090 -0.00769
V1 0.00452 -0.00188 0.00644
V2 0.04124 -0.00289 0.00325
Se1 0.00291 -0.00021 0.00119
Se2 0.00303 -0.00013 0.00215
Se3 0.00086 0.00037 -0.00130
Se4 0.00011 -0.00031 -0.00135
Se5 -0.00004 0.00003 -0.00057
Se6 -0.00040 0.00002 0.00105
Se7 0.00010 0.00002 -0.00002
Se8 -0.00019 0.00001 -0.00071
Ba1 0.00016 -0.00001 0.00220
Ba2 0.00009 0.00000 0.00000
Ba3 -0.00007 -0.00001 0.00101
Ba4 -0.00112 -0.00001 -0.00089
Ba5 -0.06939 0.00192 0.00236
Ba6 -0.00021 0.00123 0.00273
Ba7 0.00589 -0.00022 -0.00403
Ba8 0.01062 -0.00085 -0.00223
Ba9 0.00042 -0.00079 -0.00342
Ba10 0.00030 -0.00022 -0.00001

Ba5 moved by 0.00079 0.00000 -0.01498
N1 -0.00521 0.00214 -0.00604
N2 -0.00399 -0.00097 -0.00389
N3 -0.00349 -0.00115 -0.00324
N4 0.00386 -0.00001 -0.01507
V1 0.00797 0.00189 0.00969
V2 -0.00105 0.00046 0.00356
Se1 -0.00145 -0.00017 -0.02043
Se2 0.00019 -0.00097 -0.00652
Se3 0.00250 0.00019 0.00016
Se4 0.00014 -0.00028 0.00253
Se5 -0.00020 0.00003 0.00362
Se6 0.00033 0.00002 0.00050
Se7 0.00010 0.00000 0.00427
Se8 0.00004 -0.00007 0.00435
Ba1 0.00002 -0.00004 -0.00333
Ba2 0.00012 -0.00001 -0.00368
Ba3 -0.00013 0.00002 -0.00608
Ba4 -0.00026 -0.00026 -0.00544
Ba5 -0.00734 0.00096 0.05816
Ba6 -0.00140 0.00097 -0.00095
Ba7 0.00330 -0.00015 -0.00354
Ba8 0.00128 -0.00090 0.00647
Ba9 0.00412 -0.00151 -0.01095
Ba10 0.00054 -0.00030 -0.00415

Ba5 moved by -0.00079 0.00000 0.01498
N1 -0.00578 0.00021 -0.01367
N2 0.00034 -0.00796 0.00038
N3 0.00701 -0.00778 0.00684
N4 0.00723 0.00237 0.03481
V1 0.00932 0.00544 0.00819
V2 -0.01644 0.00691 -0.02166
Se1 0.00096 -0.00048 0.02066
Se2 -0.00054 -0.00024 0.01023
Se3 -0.00206 -0.00141 -0.00359
Se4 0.00017 -0.00039 -0.00429
Se5 -0.00006 0.00000 -0.00442
Se6 0.00024 0.00010 0.00040
Se7 0.00016 0.00003 -0.00344
Se8 -0.00062 0.00020 -0.00528
Ba1 0.00025 -0.00003 0.00610
Ba2 0.00012 0.00000 0.00331
Ba3 -0.00011 -0.00002 0.00639
Ba4 -0.00002 0.00019 0.00261
Ba5 0.00594 0.00084 -0.05796
Ba6 0.00308 0.00076 0.00204
Ba7 -0.00382 -0.00028 0.00360
Ba8 -0.00036 0.00045 -0.00741
Ba9 -0.00510 0.00110 0.01212
Ba10 0.00008 -0.00014 0.00401

Ba7 moved by 0.00000 -0.01500 0.00000
N1 -0.00561 0.00117 -0.01027
N2 -0.00188 -0.00400 -0.00184
N3 0.00161 -0.00456 0.00161
N4 0.00484 -0.00441 0.01091
V1 0.00873 0.00394 0.00902
V2 -0.00859 0.00418 -0.00889
Se1 0.00001 -0.00441 0.00116
Se2 -0.00020 0.00013 0.00226
Se3 0.00018 -0.00057 -0.00195
Se4 0.00016 -0.00030 -0.00107
Se5 -0.00018 -0.00208 -0.00105
Se6 0.00005 -0.04054 0.00060
Se7 0.00012 0.00048 0.00028
Se8 -0.00029 0.00009 -0.00062
Ba1 0.00014 -0.00006 0.00156
Ba2 0.00011 -0.00298 0.00011
Ba3 -0.00011 0.00084 0.00017
Ba4 -0.00010 -0.01112 -0.00145
Ba5 -0.00081 0.00238 -0.00051
Ba6 0.00082 0.00090 0.00062
Ba7 -0.00017 0.07391 -0.00451
Ba8 0.00128 -0.01268 0.00296
Ba9 -0.00041 -0.00026 0.00070
Ba10 0.00029 -0.00018 0.00016

Ba7 moved by 0.00000 0.01500 0.00000
N1 -0.00540 0.00120 -0.00945
N2 -0.00176 -0.00490 -0.00176
N3 0.00201 -0.00436 0.00186
N4 0.00619 0.00680 0.00907
V1 0.00862 0.00343 0.00889
V2 -0.00882 0.00318 -0.00915
Se1 -0.00037 0.00375 0.00059
Se2 -0.00008 -0.00133 0.00137
Se3 0.00012 -0.00065 -0.00174
Se4 0.00016 -0.00037 -0.00068
Se5 -0.00007 0.00212 0.00031
Se6 0.00063 0.04084 -0.00014
Se7 0.00013 -0.00045 0.00058
Se8 -0.00028 0.00003 -0.00029
Ba1 0.00012 -0.00001 0.00121
Ba2 0.00013 0.00297 -0.00057
Ba3 -0.00013 -0.00085 0.00022
Ba4 -0.00018 0.01104 -0.00134
Ba5 -0.00082 -0.00064 -0.00063
Ba6 0.00083 0.00083 0.00046
Ba7 -0.00054 -0.07460 0.00489
Ba8 -0.00033 0.01227 -0.00373
Ba9 -0.00051 -0.00018 0.00030
Ba10 0.00032 -0.00025 -0.00031

Ba7 moved by -0.01500 0.00000 -0.00004
N1 -0.00561 0.00131 -0.01044
N2 -0.00151 -0.00413 -0.00146
N3 0.00182 -0.00433 0.00179
N4 -0.00124 0.00081 0.01051
V1 0.00844 0.00332 0.00920
V2 -0.00795 0.00370 -0.00771
Se1 -0.02760 -0.00038 0.00107
Se2 0.00073 -0.00070 0.00166
Se3 0.00017 -0.00055 -0.00218
Se4 0.00018 -0.00034 -0.00121
Se5 -0.00215 -0.00003 -0.00151
Se6 -0.00283 0.00009 0.00086
Se7 0.00072 0.00001 0.00044
Se8 -0.00027 0.00007 -0.00075
Ba1 0.00012 -0.00003 0.00173
Ba2 0.00072 0.00000 0.00016
Ba3 -0.00468 0.00000 0.00017
Ba4 -0.01188 0.00003 -0.00179
Ba5 -0.00701 0.00079 0.00277
Ba6 0.00084 0.00090 0.00077
Ba7 0.05585 -0.00003 -0.00330
Ba8 0.00318 -0.00016 -0.00180
Ba9 -0.00036 -0.00026 0.00072
Ba10 0.00032 -0.00020 0.00026

Ba7 moved by 0.01500 0.00000 0.00004
N1 -0.00539 0.00107 -0.00929
N2 -0.00211 -0.00481 -0.00210
N3 0.00181 -0.00455 0.00170
N4 0.01229 0.00156 0.00936
V1 0.00890 0.00403 0.00870
V2 -0.00941 0.00366 -0.01028
Se1 0.02743 -0.00034 0.00068
Se2 -0.00104 -0.00050 0.00196
Se3 0.00012 -0.00066 -0.00153
Se4 0.00013 -0.00033 -0.00058
Se5 0.00191 0.00006 0.00073
Se6 0.00342 0.00003 0.00008
Se7 -0.00047 0.00002 0.00042
Se8 -0.00030 0.00006 -0.00013
Ba1 0.00014 -0.00003 0.00105
Ba2 -0.00048 -0.00001 -0.00046
Ba3 0.00444 -0.00001 0.00004
Ba4 0.01164 -0.00009 -0.00101
Ba5 0.00536 0.00094 -0.00368
Ba6 0.00082 0.00083 0.00032
Ba7 -0.05668 -0.00037 0.00339
Ba8 -0.00230 -0.00027 0.00071
Ba9 -0.00056 -0.00018 0.00029
Ba10 0.00030 -0.00023 -0.00040

Ba7 moved by 0.00079 0.00000 -0.01498
N1 -0.00303 -0.00003 0.00079
N2 -0.00355 -0.00773 -0.00133
N3 0.00188 -0.00407 0.00237
N4 0.01267 0.00305 0.00195
V1 0.00801 0.00538 0.00522
V2 -0.01351 0.00503 -0.02301
Se1 0.00031 -0.00008 -0.01008
Se2 -0.00048 -0.00018 -0.00094
Se3 -0.00039 -0.00125 0.00202
Se4 0.00015 -0.00027 0.00468
Se5 0.00004 0.00001 -0.00315
Se6 0.00072 0.00037 -0.00972
Se7 0.00034 -0.00004 0.00136
Se8 -0.00030 -0.00001 0.00523
Ba1 -0.00015 -0.00007 -0.00669
Ba2 0.00026 0.00025 -0.00558
Ba3 0.00011 -0.00006 -0.00466
Ba4 0.00032 0.00001 0.00675
Ba5 0.00346 0.00129 -0.00407
Ba6 0.00081 0.00035 -0.00355
Ba7 -0.00662 -0.00482 0.05620
Ba8 -0.00010 0.00262 -0.00236
Ba9 -0.00160 0.00058 -0.00490
Ba10 0.00065 -0.00045 -0.00657

Ba7 moved by -0.00079 0.00000 0.01498
N1 -0.00800 0.00241 -0.02057
N2 -0.00005 -0.00114 -0.00223
N3 0.00176 -0.00483 0.00112
N4 -0.00202 -0.00085 0.01980
V1 0.00933 0.00197 0.01268
V2 -0.00380 0.00230 0.00532
Se1 -0.00062 -0.00060 0.01191
Se2 0.00020 -0.00103 0.00468
Se3 0.00070 0.00005 -0.00572
Se4 0.00017 -0.00040 -0.00647
Se5 -0.00029 0.00001 0.00148
Se6 -0.00016 -0.00025 0.01072
Se7 -0.00008 0.00007 -0.00060
Se8 -0.00027 0.00014 -0.00615
Ba1 0.00042 0.00000 0.00944
Ba2 -0.00002 -0.00025 0.00521
Ba3 -0.00034 0.00005 0.00501
Ba4 -0.00058 -0.00008 -0.00951
Ba5 -0.00521 0.00045 0.00299
Ba6 0.00085 0.00138 0.00464
Ba7 0.00632 0.00459 -0.05740
Ba8 0.00102 -0.00310 0.00124
Ba9 0.00069 -0.00103 0.00592
Ba10 -0.00004 0.00002 0.00646

Ba8 moved by 0.00000 -0.01500 0.00000
N1 -0.00430 0.00081 -0.00712
N2 -0.00502 -0.01902 -0.00231
N3 0.00160 -0.01133 0.00005
N4 0.00959 0.01601 0.01311
V1 0.01159 0.01339 0.01171
V2 -0.00995 -0.03119 -0.01668
Se1 -0.00002 0.00173 0.00042
Se2 -0.00264 -0.00275 0.00067
Se3 0.00048 -0.00094 -0.00255
Se4 0.00014 -0.00037 -0.00060
Se5 -0.00011 -0.00011 -0.00027
Se6 0.00043 -0.00068 -0.00096
Se7 0.00016 0.00010 0.00091
Se8 -0.00027 0.00008 -0.00019
Ba1 0.00014 -0.00005 0.00115
Ba2 0.00012 -0.00002 -0.00085
Ba3 -0.00012 0.00006 0.00002
Ba4 0.00006 0.00159 -0.00239
Ba5 -0.00029 -0.00813 -0.00117
Ba6 0.00028 0.00249 0.00179
Ba7 -0.00026 -0.01268 0.00280
Ba8 -0.00119 0.05125 0.00308
Ba9 -0.00077 -0.00008 0.00018
Ba10 0.00035 -0.00026 -0.00084

Ba8 moved by 0.00000 0.01500 0.00000
N1 -0.00675 0.00157 -0.01272
N2 0.00160 0.00972 -0.00083
N3 0.00221 0.00256 0.00374
N4 0.00127 -0.01246 0.00679
V1 0.00563 -0.00593 0.00598
V2 -0.00741 0.03894 -0.00048
Se1 -0.00030 -0.00239 0.00141
Se2 0.00243 0.00159 0.00310
Se3 -0.00016 -0.00027 -0.00118
Se4 0.00017 -0.00030 -0.00120
Se5 -0.00015 0.00014 -0.00055
Se6 0.00015 0.00080 0.00183
Se7 0.00010 -0.00006 -0.00013
Se8 -0.00030 0.00005 -0.00074
Ba1 0.00013 -0.00002 0.00166
Ba2 0.00012 0.00002 0.00055
Ba3 -0.00012 -0.00007 0.00033
Ba4 -0.00034 -0.00165 -0.00033
Ba5 -0.00147 0.00987 0.00012
Ba6 0.00139 -0.00074 -0.00076
Ba7 -0.00036 0.01226 -0.00293
Ba8 0.00199 -0.05316 -0.00531
Ba9 -0.00012 -0.00038 0.00087
Ba10 0.00027 -0.00017 0.00076

Ba8 moved by -0.01500 0.00000 -0.00004
N1 -0.00234 0.00068 -0.00535
N2 -0.00484 -0.00038 -0.00415
N3 -0.00312 -0.00405 -0.00025
N4 -0.00712 0.00123 0.00365
V1 -0.00670 0.00302 -0.01447
V2 -0.00008 0.00095 -0.00593
Se1 0.00196 -0.00004 0.00009
Se2 -0.03154 -0.00249 0.00654
Se3 0.00007 -0.00054 -0.00189
Se4 0.00011 -0.00033 -0.00073
Se5 -0.00005 -0.00003 0.00003
Se6 0.00035 0.00012 0.00188
Se7 0.00008 0.00001 0.00092
Se8 -0.00028 0.00004 -0.00003
Ba1 0.00010 -0.00002 0.00106
Ba2 0.00014 -0.00002 -0.00095
Ba3 -0.00006 0.00000 0.00001
Ba4 -0.00782 0.00010 -0.00105
Ba5 -0.01097 0.00236 -0.00022
Ba6 0.00000 0.00056 0.00508
Ba7 0.00244 0.00058 -0.00032
Ba8 0.06966 -0.00173 0.01691
Ba9 -0.00042 0.00011 0.00035
Ba10 0.00041 -0.00027 -0.00122

Ba8 moved by 0.01500 0.00000 0.00004
N1 -0.00866 0.00170 -0.01441
N2 0.00119 -0.00870 0.00072
N3 0.00684 -0.00463 0.00396
N4 0.01796 0.00120 0.01615
V1 0.02390 0.00429 0.03256
V2 -0.01728 0.00635 -0.01216
Se1 -0.00227 -0.00064 0.00175
Se2 0.02991 0.00108 -0.00238
Se3 0.00022 -0.00068 -0.00182
Se4 0.00021 -0.00034 -0.00107
Se5 -0.00021 0.00006 -0.00085
Se6 0.00015 0.00001 -0.00082
Se7 0.00017 0.00002 -0.00009
Se8 -0.00029 0.00008 -0.00087
Ba1 0.00017 -0.00004 0.00172
Ba2 0.00010 0.00001 0.00063
Ba3 -0.00018 -0.00001 0.00032
Ba4 0.00753 -0.00017 -0.00190
Ba5 0.00929 -0.00052 -0.00082
Ba6 0.00171 0.00118 -0.00400
Ba7 -0.00304 -0.00104 0.00052
Ba8 -0.06713 0.00141 -0.01891
Ba9 -0.00051 -0.00055 0.00066
Ba10 0.00021 -0.00017 0.00110

Ba8 moved by 0.00079 0.00000 -0.01498
N1 -0.00292 0.00026 -0.00063
N2 -0.00079 0.00322 -0.01225
N3 0.00306 -0.00195 -0.00407
N4 -0.00065 -0.00213 -0.02145
V1 -0.01967 0.00312 -0.01738
V2 -0.00290 -0.00716 -0.00659
Se1 -0.00151 -0.00097 -0.00084
Se2 0.00772 0.00014 -0.00972
Se3 -0.00018 0.00053 0.00093
Se4 0.00033 -0.00020 0.00403
Se5 -0.00013 -0.00003 0.00403
Se6 -0.00219 -0.00331 -0.04031
Se7 0.00015 -0.00001 0.00496
Se8 -0.00023 -0.00003 0.00345
Ba1 -0.00003 -0.00002 -0.00290
Ba2 0.00010 -0.00007 -0.00756
Ba3 -0.00009 0.00001 -0.00351
Ba4 0.00162 -0.00065 -0.00510
Ba5 0.00139 0.00013 0.00648
Ba6 0.00476 0.00204 -0.01097
Ba7 -0.00170 0.00311 -0.00176
Ba8 0.01393 0.00417 0.12871
Ba9 -0.00061 0.00010 -0.00217
Ba10 0.00054 -0.00042 -0.00541

Ba8 moved by -0.00079 0.00000 0.01498
N1 -0.00811 0.00214 -0.01912
N2 -0.00255 -0.01291 0.00941
N3 0.00090 -0.00647 0.00823
N4 0.01166 0.00459 0.04118
V1 0.03761 0.00425 0.03557
V2 -0.01441 0.01470 -0.01146
Se1 0.00119 0.00029 0.00259
Se2 -0.00808 -0.00135 0.01326
Se3 0.00048 -0.00177 -0.00463
Se4 -0.00002 -0.00047 -0.00582
Se5 -0.00012 0.00006 -0.00481
Se6 0.00258 0.00323 0.03892
Se7 0.00010 0.00004 -0.00412
Se8 -0.00034 0.00015 -0.00432
Ba1 0.00030 -0.00005 0.00565
Ba2 0.00015 0.00006 0.00715
Ba3 -0.00015 -0.00001 0.00383
Ba4 -0.00185 0.00057 0.00234
Ba5 -0.00305 0.00159 -0.00755
Ba6 -0.00320 -0.00033 0.01217
Ba7 0.00108 -0.00349 0.00193
Ba8 -0.01393 -0.00438 -0.12882
Ba9 -0.00031 -0.00055 0.00315
Ba10 0.00008 -0.00002 0.00526
```

### The stretched cell

Its vectors, as rows in Å, are:

```
  0.0000   -6.4910    0.0000
 -6.6957    0.0000   -0.0037
  0.9244    0.0000  -16.7605
```

It returned this stress in GPa, positive in tension:

```
0.4645  0.0000  0.0013
0.0000  0.4688  0.0000
0.0013  0.0000  0.4714
```

So its pressure is -0.4683 GPa from the relaxed cell's 0.0001, at a volume +1.20% from it. The largest force left on an atom is 12.1 meV/Å. Its displaced cells returned these forces in eV/Å, with the shifts in Å:

```
at rest
N1 -0.00492 0.00086 -0.00883
N2 -0.00188 -0.00450 -0.00179
N3 0.00188 -0.00450 0.00179
N4 0.00492 0.00086 0.00883
V1 0.00814 0.00426 0.00780
V2 -0.00814 0.00426 -0.00780
Se1 -0.00017 -0.00032 0.00094
Se2 -0.00010 -0.00070 0.00176
Se3 0.00010 -0.00070 -0.00176
Se4 0.00017 -0.00032 -0.00094
Se5 -0.00014 0.00002 -0.00037
Se6 0.00029 0.00006 0.00042
Se7 0.00014 0.00002 0.00037
Se8 -0.00029 0.00006 -0.00042
Ba1 0.00011 -0.00003 0.00135
Ba2 0.00012 0.00000 -0.00022
Ba3 -0.00012 0.00000 0.00022
Ba4 -0.00011 -0.00003 -0.00135
Ba5 -0.00067 0.00066 -0.00035
Ba6 0.00067 0.00066 0.00035
Ba7 -0.00029 -0.00020 0.00011
Ba8 0.00038 -0.00015 -0.00057
Ba9 -0.00038 -0.00015 0.00057
Ba10 0.00029 -0.00020 -0.00011

N1 moved by 0.00000 -0.01500 0.00000
N1 -0.01532 0.04566 -0.03789
N2 -0.01104 -0.00605 -0.01485
N3 0.00530 -0.00700 0.00596
N4 0.00592 0.00013 0.01191
V1 0.02418 -0.04228 0.04000
V2 -0.00670 0.01362 -0.00608
Se1 -0.00018 -0.00026 0.00149
Se2 -0.00108 0.00122 0.00179
Se3 0.00109 -0.00576 -0.00388
Se4 0.00010 0.00120 -0.00082
Se5 -0.00013 0.00007 0.00033
Se6 0.00029 0.00002 0.00096
Se7 0.00010 -0.00026 0.00057
Se8 -0.00018 -0.00118 0.00184
Ba1 0.00014 0.00074 0.00075
Ba2 0.00012 0.00005 -0.00076
Ba3 -0.00012 0.00004 -0.00071
Ba4 -0.00015 -0.00001 -0.00188
Ba5 -0.00106 0.00119 0.00055
Ba6 -0.00131 -0.00919 0.00137
Ba7 -0.00020 -0.00020 -0.00096
Ba8 -0.00016 -0.00028 -0.00159
Ba9 -0.00007 0.01476 0.00375
Ba10 0.00061 -0.00630 -0.00185

N1 moved by 0.00000 0.01500 0.00000
N1 0.00546 -0.04232 0.01946
N2 0.00717 -0.00296 0.01110
N3 -0.00184 -0.00180 -0.00286
N4 0.00401 0.00161 0.00583
V1 -0.00730 0.05016 -0.02313
V2 -0.00946 -0.00527 -0.00937
Se1 -0.00016 -0.00038 0.00043
Se2 0.00088 -0.00257 0.00172
Se3 -0.00079 0.00435 0.00025
Se4 0.00024 -0.00184 -0.00108
Se5 -0.00015 -0.00003 -0.00103
Se6 0.00029 0.00010 -0.00010
Se7 0.00018 0.00030 0.00017
Se8 -0.00041 0.00131 -0.00257
Ba1 0.00009 -0.00081 0.00192
Ba2 0.00012 -0.00004 0.00030
Ba3 -0.00012 -0.00003 0.00110
Ba4 -0.00008 -0.00005 -0.00085
Ba5 -0.00027 0.00015 -0.00121
Ba6 0.00250 0.01045 -0.00060
Ba7 -0.00039 -0.00019 0.00114
Ba8 0.00088 -0.00006 0.00041
Ba9 -0.00074 -0.01602 -0.00249
Ba10 0.00000 0.00590 0.00149

N1 moved by -0.01500 0.00000 -0.00001
N1 0.09782 -0.00977 0.08015
N2 -0.00323 -0.00756 -0.00719
N3 0.00731 -0.00905 0.00266
N4 0.00448 -0.00011 0.00328
V1 -0.06493 0.02348 -0.07908
V2 -0.01148 0.00943 -0.00771
Se1 -0.00012 -0.00036 -0.00017
Se2 0.00511 -0.00265 0.00522
Se3 -0.00540 -0.00019 0.00299
Se4 -0.00403 -0.00052 -0.00558
Se5 -0.00009 0.00001 -0.00209
Se6 0.00026 0.00006 -0.00149
Se7 -0.00013 -0.00002 -0.00031
Se8 0.00015 0.00004 -0.00012
Ba1 0.00093 -0.00013 0.00292
Ba2 0.00009 0.00001 0.00212
Ba3 -0.00009 0.00001 0.00145
Ba4 -0.00007 -0.00007 -0.00033
Ba5 -0.00226 -0.00043 -0.00059
Ba6 -0.00777 -0.00010 -0.00103
Ba7 -0.00042 -0.00030 0.00261
Ba8 0.00332 0.00077 0.00189
Ba9 -0.01268 -0.00298 -0.00565
Ba10 -0.00675 0.00039 0.00602

N1 moved by 0.01500 0.00000 0.00001
N1 -0.11045 0.01111 -0.09499
N2 -0.00044 -0.00168 0.00334
N3 -0.00325 -0.00020 0.00088
N4 0.00550 0.00181 0.01444
V1 0.08147 -0.01419 0.09237
V2 -0.00493 -0.00065 -0.00785
Se1 -0.00022 -0.00029 0.00204
Se2 -0.00527 0.00120 -0.00175
Se3 0.00557 -0.00122 -0.00652
Se4 0.00437 -0.00012 0.00378
Se5 -0.00019 0.00003 0.00135
Se6 0.00032 0.00007 0.00232
Se7 0.00040 0.00006 0.00101
Se8 -0.00073 0.00009 -0.00075
Ba1 -0.00070 0.00006 -0.00024
Ba2 0.00015 0.00000 -0.00255
Ba3 -0.00015 0.00000 -0.00100
Ba4 -0.00016 0.00000 -0.00236
Ba5 0.00089 0.00173 -0.00009
Ba6 0.01124 0.00154 0.00134
Ba7 -0.00017 -0.00009 -0.00240
Ba8 -0.00256 -0.00107 -0.00297
Ba9 0.01188 0.00259 0.00670
Ba10 0.00739 -0.00077 -0.00610

N1 moved by 0.00083 0.00000 -0.01498
N1 0.08063 -0.02854 0.26215
N2 -0.00527 -0.00469 0.00766
N3 0.00905 -0.01393 0.02085
N4 -0.00061 -0.00219 -0.01083
V1 -0.08376 0.04141 -0.23489
V2 -0.01041 0.01266 -0.00882
Se1 -0.00016 -0.00025 -0.00623
Se2 -0.00003 -0.00261 0.00128
Se3 -0.00452 -0.00029 0.01451
Se4 -0.00022 -0.00069 -0.00166
Se5 -0.00018 -0.00002 -0.00605
Se6 0.00012 0.00000 -0.00734
Se7 -0.00007 0.00022 -0.01186
Se8 0.00002 -0.00031 -0.00129
Ba1 0.00036 -0.00019 -0.00034
Ba2 0.00013 0.00001 0.00734
Ba3 -0.00012 -0.00001 0.00782
Ba4 0.00015 -0.00005 0.00620
Ba5 -0.00125 -0.00087 0.00264
Ba6 0.01736 0.00162 -0.02295
Ba7 -0.00091 -0.00060 0.01039
Ba8 0.00429 0.00201 0.00815
Ba9 -0.00535 -0.00186 -0.02959
Ba10 0.00088 -0.00083 -0.00718

N1 moved by -0.00083 0.00000 0.01498
N1 -0.08276 0.02762 -0.26863
N2 0.00154 -0.00438 -0.01080
N3 -0.00463 0.00416 -0.01639
N4 0.01045 0.00377 0.02815
V1 0.09232 -0.02964 0.23594
V2 -0.00625 -0.00346 -0.00678
Se1 -0.00018 -0.00040 0.00808
Se2 -0.00021 0.00106 0.00258
Se3 0.00447 -0.00110 -0.01778
Se4 0.00056 0.00004 -0.00038
Se5 -0.00010 0.00006 0.00527
Se6 0.00046 0.00013 0.00812
Se7 0.00035 -0.00018 0.01257
Se8 -0.00062 0.00044 0.00035
Ba1 -0.00014 0.00013 0.00308
Ba2 0.00011 0.00000 -0.00771
Ba3 -0.00012 0.00002 -0.00734
Ba4 -0.00038 -0.00001 -0.00889
Ba5 -0.00019 0.00210 -0.00332
Ba6 -0.01539 -0.00023 0.02358
Ba7 0.00031 0.00021 -0.01008
Ba8 -0.00335 -0.00222 -0.00910
Ba9 0.00439 0.00131 0.03044
Ba10 -0.00055 0.00057 0.00903

N2 moved by 0.00000 -0.01500 0.00000
N1 -0.00797 -0.00061 -0.00937
N2 0.05164 0.13324 0.00551
N3 -0.00380 -0.02064 0.00264
N4 0.00978 -0.00162 0.01848
V1 -0.00698 -0.02904 0.00207
V2 -0.04039 -0.04956 -0.01294
Se1 -0.00052 -0.00058 0.00087
Se2 0.00067 -0.00340 -0.00454
Se3 0.00069 -0.00980 -0.00975
Se4 -0.00016 -0.00056 -0.00085
Se5 -0.00018 0.00007 0.00019
Se6 0.00026 0.00100 0.00371
Se7 0.00014 0.00006 0.00084
Se8 -0.00045 0.00025 0.00306
Ba1 0.00039 -0.00019 0.00126
Ba2 0.00011 0.00003 -0.00117
Ba3 -0.00012 0.00000 -0.00067
Ba4 0.00015 -0.00018 -0.00092
Ba5 -0.00715 0.00341 0.00194
Ba6 0.00064 -0.00241 -0.00127
Ba7 -0.00004 0.00025 -0.00258
Ba8 0.00330 -0.01213 0.00520
Ba9 -0.00010 -0.00736 -0.00090
Ba10 0.00023 -0.00029 -0.00071

N2 moved by 0.00000 0.01500 0.00000
N1 -0.00211 0.00248 -0.00876
N2 -0.05466 -0.14019 -0.00880
N3 0.00778 0.01165 0.00098
N4 0.00093 0.00356 -0.00009
V1 0.02584 0.04045 0.01415
V2 0.02041 0.05258 -0.00381
Se1 0.00017 -0.00004 0.00100
Se2 -0.00084 0.00236 0.00841
Se3 -0.00049 0.00809 0.00597
Se4 0.00051 -0.00010 -0.00103
Se5 -0.00011 -0.00003 -0.00093
Se6 0.00033 -0.00088 -0.00289
Se7 0.00014 -0.00002 -0.00011
Se8 -0.00014 -0.00013 -0.00389
Ba1 -0.00016 0.00012 0.00144
Ba2 0.00013 -0.00002 0.00074
Ba3 -0.00012 0.00001 0.00111
Ba4 -0.00038 0.00013 -0.00179
Ba5 0.00536 -0.00191 -0.00262
Ba6 0.00106 0.00358 0.00195
Ba7 -0.00055 -0.00066 0.00283
Ba8 -0.00253 0.01190 -0.00629
Ba9 -0.00076 0.00710 0.00185
Ba10 0.00035 -0.00008 0.00050

N2 moved by -0.01500 0.00000 -0.00001
N1 -0.00633 -0.00815 -0.01225
N2 0.09532 0.04825 0.01196
N3 0.01560 0.00133 0.00225
N4 0.01029 -0.00273 0.01598
V1 -0.04447 -0.00686 0.00187
V2 -0.05969 -0.00420 -0.01087
Se1 -0.00012 -0.00058 0.00167
Se2 -0.00783 -0.00773 0.00159
Se3 -0.00504 -0.01112 -0.00178
Se4 0.00036 -0.00063 0.00042
Se5 -0.00015 0.00002 -0.00030
Se6 0.00011 -0.00053 -0.00113
Se7 0.00012 -0.00001 0.00021
Se8 -0.00032 -0.00033 -0.00226
Ba1 0.00017 -0.00017 0.00089
Ba2 0.00012 -0.00001 -0.00024
Ba3 -0.00012 -0.00001 0.00028
Ba4 -0.00006 -0.00016 -0.00138
Ba5 0.00314 -0.00049 -0.00268
Ba6 0.00687 -0.00279 -0.00428
Ba7 -0.00005 -0.00021 -0.00126
Ba8 -0.00309 -0.00279 -0.00028
Ba9 -0.00503 -0.00020 0.00191
Ba10 0.00035 -0.00002 -0.00025

N2 moved by 0.01500 0.00000 0.00001
N1 -0.00354 0.01007 -0.00528
N2 -0.09980 -0.05786 -0.01599
N3 -0.01180 -0.01026 0.00133
N4 -0.00027 0.00442 0.00170
V1 0.06193 0.01648 0.01429
V2 0.04286 0.01203 -0.00518
Se1 -0.00023 -0.00005 0.00022
Se2 0.00770 0.00653 0.00187
Se3 0.00517 0.00956 -0.00163
Se4 -0.00001 -0.00002 -0.00228
Se5 -0.00013 0.00002 -0.00042
Se6 0.00047 0.00066 0.00198
Se7 0.00016 0.00005 0.00053
Se8 -0.00026 0.00046 0.00141
Ba1 0.00005 0.00010 0.00180
Ba2 0.00012 0.00001 -0.00020
Ba3 -0.00012 0.00001 0.00015
Ba4 -0.00016 0.00009 -0.00133
Ba5 -0.00445 0.00185 0.00199
Ba6 -0.00550 0.00405 0.00497
Ba7 -0.00054 -0.00019 0.00151
Ba8 0.00384 0.00245 -0.00086
Ba9 0.00437 -0.00013 -0.00064
Ba10 0.00025 -0.00037 0.00002

N2 moved by 0.00083 0.00000 -0.01498
N1 -0.00995 -0.01145 0.00028
N2 0.00664 -0.00051 0.08295
N3 0.00160 -0.00564 0.01086
N4 0.00556 -0.00346 0.02725
V1 0.00589 0.00375 -0.03592
V2 -0.01067 0.00788 -0.05509
Se1 -0.00002 -0.00046 -0.00003
Se2 0.00631 0.00366 -0.00024
Se3 0.00640 0.00326 -0.00420
Se4 0.00024 -0.00044 -0.00208
Se5 -0.00014 0.00003 -0.00202
Se6 0.00030 -0.00057 -0.00355
Se7 0.00014 0.00000 -0.00137
Se8 -0.00012 -0.00024 -0.00424
Ba1 0.00010 -0.00004 0.00353
Ba2 0.00012 0.00000 0.00175
Ba3 -0.00011 -0.00001 0.00209
Ba4 -0.00018 -0.00007 0.00105
Ba5 -0.00510 0.00302 -0.00249
Ba6 -0.00332 0.00109 -0.00345
Ba7 -0.00003 -0.00015 0.00063
Ba8 -0.00198 -0.00064 -0.01101
Ba9 -0.00184 0.00107 -0.00510
Ba10 0.00035 -0.00010 0.00042

N2 moved by -0.00083 0.00000 0.01498
N1 0.00043 0.01346 -0.01797
N2 -0.01031 -0.00875 -0.08665
N3 0.00220 -0.00333 -0.00729
N4 0.00438 0.00496 -0.00929
V1 0.01022 0.00413 0.05169
V2 -0.00556 0.00141 0.03913
Se1 -0.00031 -0.00018 0.00192
Se2 -0.00648 -0.00501 0.00381
Se3 -0.00624 -0.00470 0.00067
Se4 0.00009 -0.00021 0.00019
Se5 -0.00014 0.00001 0.00128
Se6 0.00029 0.00070 0.00437
Se7 0.00014 0.00003 0.00209
Se8 -0.00047 0.00037 0.00342
Ba1 0.00013 -0.00003 -0.00082
Ba2 0.00012 0.00001 -0.00217
Ba3 -0.00013 0.00002 -0.00166
Ba4 -0.00006 0.00000 -0.00374
Ba5 0.00369 -0.00170 0.00177
Ba6 0.00464 0.00028 0.00419
Ba7 -0.00055 -0.00023 -0.00041
Ba8 0.00252 0.00062 0.00941
Ba9 0.00130 -0.00164 0.00666
Ba10 0.00024 -0.00029 -0.00061

V1 moved by 0.00000 -0.01500 0.00000
N1 0.01324 -0.04477 0.02690
N2 -0.01483 -0.04041 -0.00287
N3 0.00863 -0.05263 -0.00148
N4 -0.00009 0.01028 0.00040
V1 -0.01470 0.26878 -0.02679
V2 0.00140 -0.12147 -0.00425
Se1 -0.00021 -0.00041 0.00075
Se2 0.00368 -0.00325 -0.00289
Se3 0.00054 0.00544 -0.00050
Se4 0.00009 0.00009 -0.00127
Se5 -0.00014 0.00005 -0.00070
Se6 0.00039 0.00054 0.00025
Se7 0.00012 -0.00013 -0.00006
Se8 -0.00015 -0.00047 -0.00071
Ba1 0.00014 0.00018 0.00156
Ba2 0.00012 0.00002 0.00009
Ba3 -0.00012 -0.00003 0.00051
Ba4 -0.00004 -0.00017 -0.00119
Ba5 0.00203 -0.00108 -0.00122
Ba6 -0.00197 0.00581 0.00194
Ba7 -0.00053 0.00000 0.00131
Ba8 0.00093 0.00811 0.00060
Ba9 0.00139 -0.03477 0.01058
Ba10 0.00020 0.00025 -0.00091

V1 moved by 0.00000 0.01500 0.00000
N1 -0.02434 0.04767 -0.04614
N2 0.00855 0.02909 -0.00120
N3 -0.00774 0.04961 0.00400
N4 0.00998 -0.00860 0.01707
V1 0.04001 -0.26504 0.04507
V2 -0.01957 0.12963 -0.01263
Se1 -0.00014 -0.00022 0.00113
Se2 -0.00442 0.00230 0.00729
Se3 -0.00057 -0.00679 -0.00274
Se4 0.00028 -0.00072 -0.00061
Se5 -0.00015 -0.00001 -0.00003
Se6 0.00018 -0.00042 0.00063
Se7 0.00016 0.00016 0.00081
Se8 -0.00045 0.00060 -0.00015
Ba1 0.00008 -0.00024 0.00109
Ba2 0.00012 -0.00001 -0.00053
Ba3 -0.00012 0.00004 -0.00007
Ba4 -0.00019 0.00011 -0.00157
Ba5 -0.00345 0.00259 0.00053
Ba6 0.00369 -0.00454 -0.00126
Ba7 -0.00005 -0.00040 -0.00101
Ba8 0.00000 -0.00856 -0.00157
Ba9 -0.00211 0.03430 -0.00891
Ba10 0.00038 -0.00063 0.00083

V1 moved by -0.01500 0.00000 -0.00001
N1 -0.07820 0.01634 -0.09950
N2 -0.05597 -0.02259 -0.00754
N3 -0.04979 0.02730 -0.00411
N4 0.00174 -0.00049 0.00666
V1 0.27157 -0.02245 0.13181
V2 -0.01777 -0.00633 -0.02553
Se1 -0.00028 -0.00029 0.00167
Se2 -0.02675 0.00133 0.02276
Se3 0.00392 0.00124 -0.00183
Se4 0.00015 -0.00024 -0.00031
Se5 -0.00010 0.00003 0.00055
Se6 0.00018 0.00017 0.00285
Se7 0.00008 0.00003 0.00148
Se8 -0.00010 0.00030 -0.00119
Ba1 0.00002 -0.00001 0.00135
Ba2 0.00011 0.00000 -0.00150
Ba3 -0.00011 0.00000 -0.00063
Ba4 -0.00013 -0.00001 -0.00212
Ba5 0.00226 0.00037 -0.00087
Ba6 -0.04477 0.00209 0.00416
Ba7 -0.00049 -0.00015 -0.00071
Ba8 -0.01398 0.00253 -0.02875
Ba9 0.00760 0.00106 0.00571
Ba10 0.00094 -0.00029 -0.00439

V1 moved by 0.01500 0.00000 0.00001
N1 0.06818 -0.01518 0.08501
N2 0.05041 0.01022 0.00273
N3 0.05274 -0.03340 0.00671
N4 0.00828 0.00228 0.01118
V1 -0.25339 0.03225 -0.11573
V2 0.00174 0.01466 0.01005
Se1 -0.00007 -0.00035 0.00022
Se2 0.02738 -0.00279 -0.02069
Se3 -0.00370 -0.00267 -0.00179
Se4 0.00019 -0.00040 -0.00162
Se5 -0.00018 0.00001 -0.00129
Se6 0.00042 -0.00003 -0.00198
Se7 0.00020 0.00001 -0.00074
Se8 -0.00048 -0.00017 0.00036
Ba1 0.00021 -0.00006 0.00137
Ba2 0.00013 0.00001 0.00107
Ba3 -0.00013 0.00000 0.00106
Ba4 -0.00008 -0.00006 -0.00053
Ba5 -0.00364 0.00098 0.00015
Ba6 0.04603 -0.00087 -0.00302
Ba7 -0.00011 -0.00024 0.00089
Ba8 0.01468 -0.00287 0.02719
Ba9 -0.00835 -0.00130 -0.00474
Ba10 -0.00034 -0.00009 0.00417

V1 moved by 0.00083 0.00000 -0.01498
N1 -0.08205 0.03010 -0.23612
N2 -0.00520 -0.01001 -0.04554
N3 0.00190 -0.00106 -0.04512
N4 0.00512 -0.00074 0.00775
V1 0.11233 -0.02874 0.37741
V2 -0.02528 0.00070 -0.00240
Se1 -0.00014 -0.00034 0.00413
Se2 0.01657 -0.00095 -0.02812
Se3 0.00329 -0.00081 -0.00672
Se4 -0.00018 -0.00034 0.00157
Se5 -0.00011 0.00002 0.00294
Se6 0.00028 0.00013 0.00541
Se7 0.00015 0.00001 0.00505
Se8 -0.00022 0.00031 0.00225
Ba1 -0.00008 -0.00005 -0.00039
Ba2 0.00011 -0.00001 -0.00436
Ba3 -0.00012 0.00001 -0.00376
Ba4 -0.00029 0.00001 -0.00661
Ba5 0.00060 0.00103 0.00121
Ba6 -0.00812 0.00118 0.01082
Ba7 -0.00003 -0.00015 -0.00337
Ba8 -0.02145 0.00257 -0.02555
Ba9 0.00155 0.00739 0.00216
Ba10 0.00149 -0.00031 -0.01261

V1 moved by -0.00083 0.00000 0.01498
N1 0.08104 -0.03129 0.23400
N2 0.00127 0.00023 0.04217
N3 0.00188 -0.00678 0.04879
N4 0.00462 0.00239 0.00953
V1 -0.10568 0.04004 -0.37552
V2 0.00917 0.00792 -0.01276
Se1 -0.00021 -0.00030 -0.00231
Se2 -0.01536 -0.00051 0.02994
Se3 -0.00323 -0.00058 0.00336
Se4 0.00051 -0.00032 -0.00350
Se5 -0.00017 0.00002 -0.00374
Se6 0.00031 0.00000 -0.00463
Se7 0.00013 0.00003 -0.00444
Se8 -0.00036 -0.00018 -0.00310
Ba1 0.00030 -0.00002 0.00307
Ba2 0.00013 0.00001 0.00401
Ba3 -0.00012 0.00000 0.00427
Ba4 0.00008 -0.00007 0.00397
Ba5 -0.00195 0.00030 -0.00189
Ba6 0.00989 0.00015 -0.01053
Ba7 -0.00057 -0.00025 0.00371
Ba8 0.02188 -0.00281 0.02429
Ba9 -0.00247 -0.00798 -0.00145
Ba10 -0.00095 -0.00006 0.01278

Se1 moved by 0.00000 -0.01500 0.00000
N1 -0.00490 0.00092 -0.00874
N2 -0.00212 -0.00478 -0.00195
N3 0.00221 -0.00471 0.00192
N4 0.00515 0.00239 0.00917
V1 0.00817 0.00416 0.00777
V2 -0.00821 0.00467 -0.00778
Se1 -0.00049 0.05129 0.00118
Se2 -0.00007 -0.00319 0.00166
Se3 0.00011 -0.00086 -0.00171
Se4 0.00017 -0.00033 -0.00091
Se5 -0.00015 0.00069 -0.00027
Se6 0.00019 -0.00541 0.00032
Se7 0.00014 -0.00165 0.00032
Se8 -0.00029 -0.00031 -0.00032
Ba1 0.00011 0.00000 0.00128
Ba2 0.00012 0.00044 -0.00019
Ba3 -0.00012 -0.00179 0.00019
Ba4 -0.00004 -0.03614 -0.00148
Ba5 -0.00075 -0.00268 -0.00028
Ba6 0.00068 0.00061 0.00031
Ba7 -0.00031 -0.00480 0.00034
Ba8 0.00062 0.00175 -0.00112
Ba9 -0.00038 -0.00018 0.00046
Ba10 0.00030 -0.00017 -0.00016

Se1 moved by 0.00000 0.01500 0.00000
N1 -0.00484 0.00080 -0.00889
N2 -0.00159 -0.00424 -0.00163
N3 0.00160 -0.00426 0.00166
N4 0.00474 -0.00066 0.00841
V1 0.00811 0.00436 0.00781
V2 -0.00805 0.00386 -0.00779
Se1 0.00006 -0.05190 0.00096
Se2 -0.00012 0.00179 0.00197
Se3 0.00007 -0.00054 -0.00182
Se4 0.00017 -0.00031 -0.00099
Se5 -0.00013 -0.00066 -0.00044
Se6 0.00038 0.00553 0.00052
Se7 0.00014 0.00169 0.00031
Se8 -0.00029 0.00044 -0.00050
Ba1 0.00012 -0.00007 0.00142
Ba2 0.00012 -0.00043 -0.00021
Ba3 -0.00012 0.00180 0.00028
Ba4 -0.00009 0.03604 -0.00141
Ba5 -0.00058 0.00399 -0.00048
Ba6 0.00066 0.00070 0.00038
Ba7 -0.00027 0.00440 -0.00013
Ba8 0.00013 -0.00207 -0.00007
Ba9 -0.00037 -0.00012 0.00068
Ba10 0.00029 -0.00022 -0.00004

Se1 moved by -0.01500 0.00000 -0.00001
N1 -0.00481 0.00085 -0.00878
N2 -0.00181 -0.00486 -0.00166
N3 0.00208 -0.00415 0.00187
N4 0.00075 0.00093 0.00832
V1 0.00803 0.00423 0.00782
V2 -0.00817 0.00436 -0.00817
Se1 0.03953 -0.00061 0.00455
Se2 0.00108 -0.00072 0.00149
Se3 0.00001 -0.00070 -0.00179
Se4 0.00019 -0.00032 -0.00101
Se5 -0.00242 0.00002 -0.00048
Se6 -0.00585 -0.00003 -0.00001
Se7 0.00073 0.00001 0.00045
Se8 -0.00067 0.00006 -0.00035
Ba1 0.00015 -0.00003 0.00142
Ba2 0.00061 0.00000 0.00017
Ba3 -0.00199 0.00000 0.00021
Ba4 -0.00344 0.00003 -0.00101
Ba5 -0.00383 0.00058 -0.00153
Ba6 0.00070 0.00066 0.00035
Ba7 -0.02299 -0.00003 -0.00085
Ba8 0.00235 -0.00003 -0.00166
Ba9 -0.00042 -0.00014 0.00076
Ba10 0.00032 -0.00020 -0.00009

Se1 moved by 0.01500 0.00000 0.00001
N1 -0.00491 0.00087 -0.00881
N2 -0.00192 -0.00417 -0.00195
N3 0.00172 -0.00481 0.00170
N4 0.00916 0.00079 0.00957
V1 0.00824 0.00430 0.00777
V2 -0.00813 0.00416 -0.00747
Se1 -0.03968 -0.00006 -0.00274
Se2 -0.00129 -0.00068 0.00199
Se3 0.00017 -0.00071 -0.00175
Se4 0.00015 -0.00032 -0.00088
Se5 0.00215 0.00002 -0.00032
Se6 0.00643 0.00016 0.00083
Se7 -0.00045 0.00003 0.00031
Se8 0.00008 0.00006 -0.00046
Ba1 0.00008 -0.00003 0.00130
Ba2 -0.00037 0.00000 -0.00057
Ba3 0.00175 0.00001 0.00026
Ba4 0.00317 -0.00010 -0.00168
Ba5 0.00251 0.00073 0.00078
Ba6 0.00064 0.00065 0.00035
Ba7 0.02228 -0.00034 0.00107
Ba8 -0.00160 -0.00027 0.00048
Ba9 -0.00034 -0.00016 0.00037
Ba10 0.00027 -0.00020 -0.00015

Se1 moved by 0.00083 0.00000 -0.01498
N1 -0.00597 0.00139 -0.01602
N2 -0.00115 -0.00455 -0.00275
N3 0.00323 -0.00460 0.00071
N4 0.00052 0.00073 0.00792
V1 0.00887 0.00408 0.01106
V2 -0.00748 0.00458 -0.00519
Se1 0.00116 -0.00020 0.05415
Se2 -0.00119 -0.00083 0.00010
Se3 -0.00101 -0.00062 -0.00641
Se4 0.00010 -0.00037 -0.00468
Se5 0.00010 0.00001 -0.00283
Se6 0.00082 0.00013 0.00675
Se7 0.00022 0.00001 -0.00120
Se8 -0.00048 0.00011 -0.00819
Ba1 0.00026 -0.00002 0.00621
Ba2 0.00012 0.00000 0.00031
Ba3 0.00025 0.00004 -0.01196
Ba4 0.00019 -0.00007 -0.01111
Ba5 -0.00018 0.00030 -0.01802
Ba6 0.00111 0.00080 0.00379
Ba7 0.00124 0.00006 -0.01116
Ba8 -0.00039 -0.00065 -0.00215
Ba9 -0.00018 -0.00041 0.00537
Ba10 -0.00003 -0.00001 0.00531

Se1 moved by -0.00083 0.00000 0.01498
N1 -0.00376 0.00034 -0.00160
N2 -0.00259 -0.00446 -0.00086
N3 0.00055 -0.00438 0.00285
N4 0.00941 0.00099 0.00964
V1 0.00741 0.00445 0.00454
V2 -0.00879 0.00394 -0.01037
Se1 -0.00169 -0.00044 -0.05255
Se2 0.00100 -0.00057 0.00338
Se3 0.00123 -0.00079 0.00291
Se4 0.00023 -0.00028 0.00281
Se5 -0.00038 0.00003 0.00213
Se6 -0.00022 0.00000 -0.00589
Se7 0.00006 0.00003 0.00199
Se8 -0.00011 0.00002 0.00731
Ba1 -0.00004 -0.00004 -0.00351
Ba2 0.00012 0.00000 -0.00080
Ba3 -0.00048 -0.00003 0.01127
Ba4 -0.00043 0.00001 0.00847
Ba5 -0.00101 0.00100 0.01869
Ba6 0.00024 0.00051 -0.00309
Ba7 -0.00183 -0.00046 0.01139
Ba8 0.00115 0.00035 0.00109
Ba9 -0.00056 0.00011 -0.00425
Ba10 0.00062 -0.00038 -0.00553

Se2 moved by 0.00000 -0.01500 0.00000
N1 -0.00679 0.00277 -0.01074
N2 -0.00900 -0.00734 0.00214
N3 0.01219 -0.01342 -0.00163
N4 0.00451 -0.00420 0.00841
V1 0.01027 0.00144 0.00767
V2 -0.01010 0.01035 -0.00780
Se1 -0.00019 -0.00281 0.00079
Se2 0.00050 0.06613 0.00390
Se3 -0.00008 -0.00178 -0.00132
Se4 0.00016 -0.00048 -0.00103
Se5 -0.00014 0.00003 -0.00045
Se6 0.00037 0.00033 0.00038
Se7 0.00014 -0.00018 0.00025
Se8 -0.00030 0.00004 -0.00046
Ba1 0.00011 -0.00003 0.00131
Ba2 0.00012 0.00001 -0.00010
Ba3 -0.00012 0.00001 0.00032
Ba4 -0.00004 -0.00170 -0.00121
Ba5 -0.00103 -0.04536 -0.00066
Ba6 0.00125 -0.00125 -0.00013
Ba7 -0.00038 0.00051 0.00047
Ba8 -0.00126 -0.00262 -0.00013
Ba9 -0.00031 -0.00035 -0.00030
Ba10 0.00026 -0.00016 0.00035

Se2 moved by 0.00000 0.01500 0.00000
N1 -0.00294 -0.00103 -0.00686
N2 0.00526 -0.00159 -0.00575
N3 -0.00850 0.00447 0.00520
N4 0.00554 0.00591 0.00926
V1 0.00615 0.00696 0.00788
V2 -0.00620 -0.00188 -0.00782
Se1 -0.00015 0.00217 0.00105
Se2 -0.00066 -0.06746 -0.00033
Se3 0.00030 0.00038 -0.00217
Se4 0.00018 -0.00016 -0.00086
Se5 -0.00014 0.00001 -0.00028
Se6 0.00022 -0.00020 0.00048
Se7 0.00015 0.00022 0.00050
Se8 -0.00029 0.00009 -0.00038
Ba1 0.00012 -0.00004 0.00138
Ba2 0.00012 0.00000 -0.00033
Ba3 -0.00012 0.00000 0.00012
Ba4 -0.00018 0.00163 -0.00149
Ba5 -0.00041 0.04669 -0.00002
Ba6 0.00009 0.00256 0.00085
Ba7 -0.00021 -0.00090 -0.00023
Ba8 0.00190 0.00229 -0.00098
Ba9 -0.00042 0.00005 0.00140
Ba10 0.00033 -0.00023 -0.00057

Se2 moved by -0.01500 0.00000 -0.00001
N1 0.00039 -0.00013 -0.00841
N2 -0.00967 -0.00383 0.00424
N3 -0.00322 -0.00502 0.00790
N4 -0.00054 -0.00006 0.00407
V1 -0.01930 0.00838 0.02272
V2 -0.00431 0.00371 -0.00434
Se1 0.00102 -0.00030 -0.00008
Se2 0.06795 -0.00025 -0.03149
Se3 -0.00024 -0.00051 -0.00175
Se4 0.00009 -0.00034 -0.00208
Se5 -0.00010 0.00002 -0.00048
Se6 -0.00076 0.00016 0.00167
Se7 -0.00013 0.00002 0.00011
Se8 -0.00032 0.00005 -0.00033
Ba1 0.00007 -0.00002 0.00149
Ba2 0.00015 0.00000 -0.00027
Ba3 -0.00010 0.00000 0.00053
Ba4 -0.00185 -0.00003 -0.00037
Ba5 -0.00412 0.00024 -0.00041
Ba6 0.00003 0.00084 0.00279
Ba7 0.00059 -0.00025 -0.00011
Ba8 -0.02540 -0.00223 0.00503
Ba9 -0.00046 -0.00030 0.00027
Ba10 0.00033 -0.00022 -0.00067

Se2 moved by 0.01500 0.00000 0.00001
N1 -0.00999 0.00183 -0.00917
N2 0.00587 -0.00534 -0.00770
N3 0.00700 -0.00384 -0.00420
N4 0.01042 0.00182 0.01366
V1 0.03483 0.00028 -0.00623
V2 -0.01194 0.00484 -0.01129
Se1 -0.00134 -0.00034 0.00199
Se2 -0.06873 -0.00142 0.03410
Se3 0.00042 -0.00089 -0.00180
Se4 0.00025 -0.00030 0.00019
Se5 -0.00019 0.00002 -0.00026
Se6 0.00133 -0.00004 -0.00089
Se7 0.00042 0.00002 0.00064
Se8 -0.00027 0.00008 -0.00050
Ba1 0.00015 -0.00004 0.00122
Ba2 0.00009 0.00000 -0.00014
Ba3 -0.00014 0.00001 -0.00010
Ba4 0.00162 -0.00003 -0.00229
Ba5 0.00285 0.00106 -0.00032
Ba6 0.00139 0.00047 -0.00199
Ba7 -0.00117 -0.00014 0.00035
Ba8 0.02731 0.00209 -0.00657
Ba9 -0.00030 0.00000 0.00087
Ba10 0.00026 -0.00017 0.00045

Se2 moved by 0.00083 0.00000 -0.01498
N1 -0.00172 0.00097 -0.00937
N2 -0.00155 -0.01099 -0.00419
N3 0.00215 0.00330 -0.00100
N4 0.00998 0.00296 0.02550
V1 0.03064 -0.00096 -0.01999
V2 -0.00840 0.00324 -0.01299
Se1 -0.00049 -0.00048 -0.00065
Se2 -0.03588 0.00131 0.05187
Se3 0.00014 -0.00114 -0.00478
Se4 0.00015 -0.00038 -0.00554
Se5 -0.00012 0.00003 -0.00286
Se6 0.00091 0.00025 -0.00047
Se7 0.00024 0.00003 -0.00574
Se8 -0.00033 0.00010 -0.00377
Ba1 0.00023 -0.00003 0.00490
Ba2 0.00010 0.00002 0.00328
Ba3 -0.00011 -0.00001 0.00378
Ba4 -0.00022 -0.00002 -0.00371
Ba5 -0.00131 0.00199 -0.00871
Ba6 0.00049 0.00039 0.00256
Ba7 -0.00042 0.00022 -0.00256
Ba8 0.00615 -0.00102 -0.01237
Ba9 -0.00047 0.00026 0.00315
Ba10 -0.00003 -0.00010 0.00368

Se2 moved by -0.00083 0.00000 0.01498
N1 -0.00811 0.00078 -0.00841
N2 -0.00213 0.00203 0.00054
N3 0.00174 -0.01248 0.00455
N4 -0.00011 -0.00126 -0.00784
V1 -0.01577 0.00969 0.03727
V2 -0.00794 0.00540 -0.00253
Se1 0.00014 -0.00017 0.00254
Se2 0.03719 -0.00285 -0.04943
Se3 0.00005 -0.00027 0.00125
Se4 0.00019 -0.00027 0.00365
Se5 -0.00016 0.00001 0.00212
Se6 -0.00031 -0.00012 0.00133
Se7 0.00004 0.00001 0.00642
Se8 -0.00025 0.00003 0.00291
Ba1 0.00000 -0.00004 -0.00219
Ba2 0.00014 -0.00001 -0.00370
Ba3 -0.00013 0.00001 -0.00333
Ba4 -0.00005 -0.00004 0.00036
Ba5 -0.00003 -0.00070 0.00796
Ba6 0.00099 0.00093 -0.00165
Ba7 -0.00017 -0.00061 0.00274
Ba8 -0.00549 0.00071 0.01134
Ba9 -0.00029 -0.00058 -0.00202
Ba10 0.00062 -0.00029 -0.00387

Se5 moved by 0.00000 -0.01500 0.00000
N1 -0.00488 0.00091 -0.00886
N2 -0.00187 -0.00446 -0.00179
N3 0.00193 -0.00445 0.00181
N4 0.00500 0.00058 0.00862
V1 0.00815 0.00429 0.00779
V2 -0.00815 0.00412 -0.00779
Se1 -0.00017 0.00035 0.00092
Se2 -0.00010 -0.00069 0.00178
Se3 0.00010 -0.00090 -0.00176
Se4 0.00018 -0.00200 -0.00098
Se5 -0.00017 0.05585 -0.00034
Se6 0.00031 -0.00377 0.00058
Se7 0.00014 -0.00535 0.00042
Se8 -0.00029 0.00111 -0.00040
Ba1 0.00012 -0.00257 0.00134
Ba2 0.00015 -0.03810 -0.00024
Ba3 -0.00012 -0.00464 0.00019
Ba4 -0.00012 0.00081 -0.00134
Ba5 -0.00068 0.00068 -0.00034
Ba6 0.00068 0.00060 0.00037
Ba7 -0.00034 -0.00238 0.00013
Ba8 0.00033 -0.00027 -0.00062
Ba9 -0.00037 -0.00007 0.00058
Ba10 0.00030 0.00026 -0.00005

Se5 moved by 0.00000 0.01500 0.00000
N1 -0.00486 0.00081 -0.00878
N2 -0.00186 -0.00456 -0.00180
N3 0.00187 -0.00452 0.00177
N4 0.00492 0.00115 0.00902
V1 0.00814 0.00424 0.00780
V2 -0.00813 0.00441 -0.00780
Se1 -0.00017 -0.00100 0.00093
Se2 -0.00010 -0.00071 0.00176
Se3 0.00010 -0.00050 -0.00174
Se4 0.00016 0.00135 -0.00099
Se5 -0.00017 -0.05581 -0.00033
Se6 0.00028 0.00389 0.00037
Se7 0.00014 0.00539 0.00032
Se8 -0.00029 -0.00098 -0.00040
Ba1 0.00010 0.00250 0.00143
Ba2 0.00015 0.03810 -0.00033
Ba3 -0.00012 0.00464 0.00024
Ba4 -0.00011 -0.00088 -0.00140
Ba5 -0.00066 0.00063 -0.00036
Ba6 0.00067 0.00071 0.00034
Ba7 -0.00026 0.00198 0.00010
Ba8 0.00041 -0.00003 -0.00053
Ba9 -0.00038 -0.00023 0.00054
Ba10 0.00029 -0.00065 -0.00014

Se5 moved by -0.01500 0.00000 -0.00001
N1 -0.00482 0.00087 -0.00886
N2 -0.00188 -0.00454 -0.00180
N3 0.00187 -0.00449 0.00178
N4 0.00470 0.00090 0.00859
V1 0.00818 0.00427 0.00784
V2 -0.00820 0.00428 -0.00779
Se1 -0.00246 -0.00033 0.00110
Se2 -0.00005 -0.00070 0.00179
Se3 -0.00017 -0.00070 -0.00167
Se4 0.00076 -0.00032 -0.00082
Se5 0.03737 0.00002 -0.00024
Se6 0.00177 0.00007 0.00022
Se7 -0.00605 0.00002 0.00038
Se8 -0.00372 0.00008 -0.00041
Ba1 -0.00233 -0.00003 0.00115
Ba2 -0.00309 0.00000 -0.00017
Ba3 -0.02085 0.00000 0.00039
Ba4 0.00074 -0.00003 -0.00166
Ba5 -0.00077 0.00065 -0.00041
Ba6 0.00071 0.00065 0.00032
Ba7 -0.00246 -0.00025 0.00016
Ba8 0.00045 -0.00014 -0.00056
Ba9 -0.00043 -0.00018 0.00060
Ba10 0.00086 -0.00019 0.00011

Se5 moved by 0.01500 0.00000 0.00001
N1 -0.00491 0.00086 -0.00878
N2 -0.00186 -0.00447 -0.00180
N3 0.00192 -0.00449 0.00179
N4 0.00523 0.00082 0.00905
V1 0.00810 0.00426 0.00776
V2 -0.00808 0.00424 -0.00780
Se1 0.00211 -0.00032 0.00087
Se2 -0.00014 -0.00070 0.00175
Se3 0.00038 -0.00071 -0.00183
Se4 -0.00042 -0.00032 -0.00104
Se5 -0.03756 0.00002 -0.00060
Se6 -0.00119 0.00006 0.00058
Se7 0.00633 0.00002 0.00035
Se8 0.00314 0.00005 -0.00052
Ba1 0.00255 -0.00004 0.00162
Ba2 0.00331 0.00000 -0.00024
Ba3 0.02055 0.00000 0.00010
Ba4 -0.00097 -0.00003 -0.00109
Ba5 -0.00058 0.00066 -0.00031
Ba6 0.00063 0.00066 0.00037
Ba7 0.00186 -0.00015 0.00008
Ba8 0.00030 -0.00017 -0.00057
Ba9 -0.00032 -0.00013 0.00054
Ba10 -0.00027 -0.00020 -0.00029

Se5 moved by 0.00083 0.00000 -0.01498
N1 -0.00658 0.00154 -0.01454
N2 -0.00180 -0.00395 -0.00345
N3 0.00174 -0.00496 0.00005
N4 0.00432 0.00065 -0.00337
V1 0.00905 0.00393 0.01118
V2 -0.00704 0.00469 -0.00299
Se1 -0.00012 -0.00024 -0.00156
Se2 -0.00021 -0.00078 -0.00074
Se3 -0.00015 -0.00058 -0.00788
Se4 0.00021 -0.00032 -0.00251
Se5 -0.00205 0.00001 0.04566
Se6 -0.00010 0.00006 -0.00237
Se7 0.00049 -0.00003 0.00675
Se8 0.00018 0.00015 -0.00163
Ba1 0.00060 -0.00004 -0.01782
Ba2 0.00033 0.00002 -0.01020
Ba3 0.00091 0.00000 -0.01092
Ba4 -0.00023 0.00000 -0.00125
Ba5 -0.00050 0.00054 0.00366
Ba6 0.00117 0.00077 0.00418
Ba7 -0.00125 -0.00082 0.00022
Ba8 0.00079 -0.00006 0.00379
Ba9 0.00013 -0.00061 0.00501
Ba10 0.00026 -0.00007 0.00075

Se5 moved by -0.00083 0.00000 0.01498
N1 -0.00315 0.00018 -0.00304
N2 -0.00193 -0.00508 -0.00015
N3 0.00206 -0.00401 0.00352
N4 0.00559 0.00106 0.02111
V1 0.00722 0.00460 0.00440
V2 -0.00925 0.00383 -0.01261
Se1 -0.00022 -0.00041 0.00342
Se2 0.00002 -0.00062 0.00425
Se3 0.00034 -0.00082 0.00432
Se4 0.00013 -0.00032 0.00068
Se5 0.00177 0.00002 -0.04573
Se6 0.00069 0.00006 0.00320
Se7 -0.00021 0.00007 -0.00603
Se8 -0.00075 -0.00002 0.00084
Ba1 -0.00039 -0.00003 0.01906
Ba2 -0.00009 -0.00001 0.00982
Ba3 -0.00115 0.00001 0.01134
Ba4 0.00001 -0.00007 -0.00139
Ba5 -0.00084 0.00077 -0.00435
Ba6 0.00018 0.00054 -0.00348
Ba7 0.00068 0.00044 0.00069
Ba8 -0.00004 -0.00024 -0.00492
Ba9 -0.00089 0.00030 -0.00388
Ba10 0.00033 -0.00033 -0.00103

Se6 moved by 0.00000 -0.01500 0.00000
N1 -0.00487 0.00082 -0.00887
N2 -0.00247 -0.00356 -0.00248
N3 0.00228 -0.00431 0.00210
N4 0.00499 -0.00039 0.00932
V1 0.00824 0.00475 0.00787
V2 -0.00839 0.00373 -0.00808
Se1 -0.00026 -0.00579 0.00100
Se2 0.00000 -0.00043 0.00194
Se3 0.00011 -0.00073 -0.00179
Se4 0.00017 -0.00069 -0.00097
Se5 -0.00013 -0.00381 -0.00042
Se6 0.00046 0.05084 0.00275
Se7 0.00013 0.00107 0.00030
Se8 -0.00029 0.00013 -0.00049
Ba1 0.00012 -0.00006 0.00141
Ba2 0.00011 -0.00155 -0.00012
Ba3 -0.00012 0.00100 0.00027
Ba4 -0.00006 -0.00454 -0.00132
Ba5 -0.00062 0.00125 -0.00042
Ba6 0.00062 0.00066 0.00046
Ba7 -0.00028 -0.03686 0.00043
Ba8 0.00045 -0.00126 -0.00347
Ba9 -0.00036 -0.00015 0.00065
Ba10 0.00029 -0.00017 -0.00005

Se6 moved by 0.00000 0.01500 0.00000
N1 -0.00486 0.00090 -0.00872
N2 -0.00128 -0.00545 -0.00114
N3 0.00149 -0.00469 0.00145
N4 0.00494 0.00210 0.00857
V1 0.00804 0.00378 0.00773
V2 -0.00792 0.00480 -0.00757
Se1 -0.00007 0.00515 0.00089
Se2 -0.00019 -0.00097 0.00156
Se3 0.00008 -0.00068 -0.00173
Se4 0.00017 0.00005 -0.00088
Se5 -0.00015 0.00385 -0.00042
Se6 0.00020 -0.05055 -0.00223
Se7 0.00015 -0.00103 0.00047
Se8 -0.00030 0.00000 -0.00035
Ba1 0.00011 0.00000 0.00130
Ba2 0.00013 0.00156 -0.00020
Ba3 -0.00012 -0.00099 0.00020
Ba4 -0.00016 0.00448 -0.00138
Ba5 -0.00072 0.00006 -0.00031
Ba6 0.00072 0.00065 0.00024
Ba7 -0.00037 0.03632 0.00010
Ba8 0.00031 0.00095 0.00216
Ba9 -0.00040 -0.00016 0.00048
Ba10 0.00030 -0.00022 -0.00019

Se6 moved by -0.01500 0.00000 -0.00001
N1 -0.00490 0.00086 -0.00900
N2 -0.00205 -0.00453 -0.00181
N3 0.00186 -0.00435 0.00195
N4 0.00542 0.00074 0.00916
V1 0.00803 0.00437 0.00778
V2 -0.00795 0.00411 -0.00771
Se1 -0.00630 -0.00042 0.00114
Se2 -0.00114 -0.00063 0.00235
Se3 0.00008 -0.00070 -0.00180
Se4 -0.00021 -0.00032 -0.00114
Se5 0.00134 0.00003 -0.00066
Se6 0.03330 0.00020 0.00118
Se7 -0.00329 0.00002 0.00058
Se8 -0.00020 0.00006 -0.00041
Ba1 0.00018 -0.00003 0.00146
Ba2 -0.00166 0.00001 -0.00033
Ba3 0.00100 0.00000 -0.00010
Ba4 -0.02000 -0.00002 -0.00127
Ba5 0.00003 0.00064 -0.00035
Ba6 0.00058 0.00064 0.00064
Ba7 -0.00389 -0.00041 0.00032
Ba8 -0.00001 0.00001 -0.00247
Ba9 -0.00037 -0.00016 0.00061
Ba10 0.00029 -0.00019 -0.00010

Se6 moved by 0.01500 0.00000 0.00001
N1 -0.00484 0.00086 -0.00864
N2 -0.00169 -0.00446 -0.00180
N3 0.00192 -0.00465 0.00161
N4 0.00453 0.00097 0.00846
V1 0.00827 0.00416 0.00781
V2 -0.00833 0.00441 -0.00787
Se1 0.00597 -0.00022 0.00077
Se2 0.00095 -0.00077 0.00125
Se3 0.00012 -0.00071 -0.00171
Se4 0.00054 -0.00032 -0.00071
Se5 -0.00161 0.00001 -0.00003
Se6 -0.03277 -0.00006 -0.00031
Se7 0.00357 0.00002 0.00003
Se8 -0.00038 0.00007 -0.00044
Ba1 0.00005 -0.00003 0.00124
Ba2 0.00190 0.00000 0.00000
Ba3 -0.00124 0.00000 0.00059
Ba4 0.01979 -0.00006 -0.00134
Ba5 -0.00139 0.00067 -0.00039
Ba6 0.00075 0.00067 0.00005
Ba7 0.00332 0.00004 -0.00011
Ba8 0.00078 -0.00032 0.00115
Ba9 -0.00038 -0.00014 0.00052
Ba10 0.00029 -0.00020 -0.00009

Se6 moved by 0.00083 0.00000 -0.01498
N1 -0.00677 0.00139 -0.01664
N2 -0.00339 -0.00124 -0.00583
N3 0.00009 -0.00794 -0.00214
N4 0.00524 -0.00133 0.00794
V1 0.01054 0.00407 0.01294
V2 -0.00891 0.00455 -0.00515
Se1 -0.00026 -0.00042 0.00722
Se2 0.00123 -0.00075 0.00088
Se3 0.00019 -0.00066 -0.00510
Se4 0.00025 -0.00041 -0.00871
Se5 -0.00040 0.00012 -0.00313
Se6 -0.00085 0.00246 0.08423
Se7 0.00039 0.00002 -0.00086
Se8 -0.00028 0.00013 -0.00401
Ba1 0.00031 -0.00003 0.00627
Ba2 -0.00020 -0.00005 -0.02321
Ba3 -0.00027 0.00000 -0.00043
Ba4 0.00120 0.00000 -0.01191
Ba5 -0.00133 0.00071 -0.00042
Ba6 0.00094 0.00073 0.00507
Ba7 0.00027 0.00012 -0.01042
Ba8 0.00211 -0.00115 -0.03644
Ba9 0.00006 -0.00039 0.00445
Ba10 -0.00002 -0.00003 0.00541

Se6 moved by -0.00083 0.00000 0.01498
N1 -0.00297 0.00033 -0.00099
N2 -0.00031 -0.00783 0.00227
N3 0.00375 -0.00098 0.00575
N4 0.00466 0.00306 0.00959
V1 0.00571 0.00446 0.00263
V2 -0.00734 0.00397 -0.01040
Se1 -0.00009 -0.00023 -0.00535
Se2 -0.00144 -0.00065 0.00259
Se3 0.00001 -0.00074 0.00156
Se4 0.00009 -0.00023 0.00677
Se5 0.00012 -0.00008 0.00242
Se6 0.00138 -0.00250 -0.08366
Se7 -0.00010 0.00002 0.00164
Se8 -0.00030 0.00000 0.00319
Ba1 -0.00008 -0.00004 -0.00357
Ba2 0.00040 0.00005 0.02115
Ba3 0.00003 0.00001 0.00080
Ba4 -0.00143 -0.00007 0.00917
Ba5 -0.00001 0.00060 -0.00023
Ba6 0.00041 0.00058 -0.00438
Ba7 -0.00086 -0.00050 0.01055
Ba8 -0.00131 0.00100 0.03746
Ba9 -0.00081 0.00008 -0.00331
Ba10 0.00061 -0.00037 -0.00563

Ba1 moved by 0.00000 -0.01500 0.00000
N1 -0.00494 0.00164 -0.00892
N2 -0.00200 -0.00467 -0.00182
N3 0.00201 -0.00464 0.00182
N4 0.00500 0.00088 0.00887
V1 0.00816 0.00448 0.00777
V2 -0.00816 0.00412 -0.00783
Se1 -0.00017 -0.00029 0.00096
Se2 -0.00009 -0.00069 0.00177
Se3 0.00010 -0.00237 -0.00177
Se4 0.00016 -0.03640 -0.00102
Se5 -0.00014 -0.00251 -0.00037
Se6 0.00029 0.00003 0.00042
Se7 0.00014 0.00086 0.00031
Se8 -0.00032 -0.00445 -0.00047
Ba1 0.00034 0.06264 0.00089
Ba2 0.00012 -0.00737 -0.00004
Ba3 -0.00012 0.00085 0.00017
Ba4 -0.00011 0.00003 -0.00135
Ba5 -0.00068 0.00062 -0.00036
Ba6 0.00069 -0.00326 0.00048
Ba7 -0.00029 -0.00023 0.00007
Ba8 0.00038 -0.00017 -0.00056
Ba9 -0.00048 0.00135 0.00113
Ba10 0.00024 -0.01053 -0.00016

Ba1 moved by 0.00000 0.01500 0.00000
N1 -0.00475 0.00009 -0.00859
N2 -0.00173 -0.00435 -0.00179
N3 0.00177 -0.00433 0.00174
N4 0.00493 0.00084 0.00883
V1 0.00810 0.00405 0.00780
V2 -0.00812 0.00440 -0.00775
Se1 -0.00017 -0.00036 0.00094
Se2 -0.00011 -0.00071 0.00176
Se3 0.00010 0.00096 -0.00176
Se4 0.00029 0.03579 -0.00109
Se5 -0.00014 0.00255 -0.00036
Se6 0.00029 0.00010 0.00041
Se7 0.00014 -0.00082 0.00038
Se8 -0.00029 0.00458 -0.00040
Ba1 -0.00020 -0.06273 0.00201
Ba2 0.00012 0.00738 -0.00020
Ba3 -0.00012 -0.00085 0.00020
Ba4 -0.00011 -0.00009 -0.00135
Ba5 -0.00066 0.00069 -0.00034
Ba6 0.00063 0.00456 0.00009
Ba7 -0.00029 -0.00016 0.00012
Ba8 0.00037 -0.00014 -0.00059
Ba9 -0.00027 -0.00168 0.00007
Ba10 0.00033 0.01014 -0.00009

Ba1 moved by -0.01500 0.00000 -0.00001
N1 -0.00406 0.00088 -0.00846
N2 -0.00180 -0.00424 -0.00181
N3 0.00195 -0.00474 0.00174
N4 0.00501 0.00090 0.00912
V1 0.00804 0.00429 0.00759
V2 -0.00817 0.00419 -0.00798
Se1 -0.00014 -0.00032 0.00109
Se2 -0.00014 -0.00071 0.00188
Se3 -0.00164 -0.00078 -0.00196
Se4 -0.00314 -0.00035 -0.00082
Se5 -0.00258 0.00003 -0.00004
Se6 0.00036 0.00007 0.00063
Se7 0.00099 0.00003 0.00027
Se8 -0.02019 0.00002 -0.00016
Ba1 0.04611 0.00023 0.00040
Ba2 0.00163 0.00000 -0.00065
Ba3 -0.00474 0.00000 0.00046
Ba4 -0.00007 -0.00003 -0.00146
Ba5 -0.00069 0.00065 -0.00046
Ba6 0.00164 0.00070 0.00023
Ba7 -0.00032 -0.00019 -0.00017
Ba8 0.00034 -0.00015 -0.00073
Ba9 -0.00752 -0.00030 0.00153
Ba10 -0.01076 -0.00024 -0.00022

Ba1 moved by 0.01500 0.00000 0.00001
N1 -0.00569 0.00083 -0.00906
N2 -0.00191 -0.00479 -0.00178
N3 0.00185 -0.00420 0.00185
N4 0.00492 0.00083 0.00857
V1 0.00823 0.00423 0.00798
V2 -0.00812 0.00434 -0.00761
Se1 -0.00020 -0.00032 0.00078
Se2 -0.00006 -0.00069 0.00164
Se3 0.00182 -0.00063 -0.00160
Se4 0.00347 -0.00030 -0.00105
Se5 0.00231 0.00001 -0.00075
Se6 0.00023 0.00006 0.00023
Se7 -0.00071 0.00001 0.00042
Se8 0.01961 0.00012 -0.00059
Ba1 -0.04588 -0.00030 0.00231
Ba2 -0.00140 0.00001 0.00014
Ba3 0.00450 0.00000 0.00012
Ba4 -0.00015 -0.00003 -0.00123
Ba5 -0.00064 0.00066 -0.00024
Ba6 -0.00028 0.00061 0.00052
Ba7 -0.00027 -0.00020 0.00037
Ba8 0.00040 -0.00015 -0.00041
Ba9 0.00674 0.00002 -0.00055
Ba10 0.01137 -0.00016 -0.00004

Ba1 moved by 0.00083 0.00000 -0.01498
N1 -0.00332 0.00027 -0.01047
N2 -0.00233 -0.00462 0.00036
N3 0.00186 -0.00490 0.00419
N4 0.00597 0.00137 0.01643
V1 0.00814 0.00450 0.00608
V2 -0.00895 0.00408 -0.01314
Se1 -0.00011 -0.00039 0.00580
Se2 0.00003 -0.00074 0.00531
Se3 0.00115 -0.00084 -0.00409
Se4 0.00069 -0.00028 -0.01069
Se5 -0.00022 -0.00002 -0.01805
Se6 0.00040 0.00012 0.00533
Se7 -0.00019 -0.00001 0.00044
Se8 0.00084 0.00003 -0.01096
Ba1 -0.00339 -0.00061 0.05375
Ba2 -0.00022 0.00008 -0.00473
Ba3 0.00051 -0.00002 -0.00368
Ba4 -0.00023 -0.00004 -0.00564
Ba5 -0.00145 0.00073 -0.00509
Ba6 0.00000 0.00098 -0.00344
Ba7 0.00007 -0.00001 -0.00764
Ba8 0.00007 -0.00040 -0.00476
Ba9 0.00026 0.00078 -0.00294
Ba10 0.00056 -0.00013 0.00766

Ba1 moved by -0.00083 0.00000 0.01498
N1 -0.00640 0.00145 -0.00720
N2 -0.00141 -0.00441 -0.00395
N3 0.00192 -0.00406 -0.00060
N4 0.00396 0.00035 0.00125
V1 0.00815 0.00403 0.00952
V2 -0.00737 0.00445 -0.00249
Se1 -0.00022 -0.00025 -0.00391
Se2 -0.00023 -0.00066 -0.00179
Se3 -0.00097 -0.00057 -0.00014
Se4 -0.00036 -0.00036 0.00886
Se5 -0.00004 0.00007 0.01889
Se6 0.00019 0.00001 -0.00450
Se7 0.00048 0.00005 0.00033
Se8 -0.00143 0.00009 0.01013
Ba1 0.00363 0.00053 -0.05201
Ba2 0.00046 -0.00008 0.00430
Ba3 -0.00077 0.00002 0.00413
Ba4 0.00000 -0.00003 0.00294
Ba5 0.00011 0.00058 0.00439
Ba6 0.00133 0.00034 0.00411
Ba7 -0.00065 -0.00038 0.00787
Ba8 0.00069 0.00010 0.00363
Ba9 -0.00099 -0.00108 0.00409
Ba10 0.00004 -0.00026 -0.00785

Ba2 moved by 0.00000 -0.01500 0.00000
N1 -0.00487 0.00091 -0.00882
N2 -0.00187 -0.00448 -0.00180
N3 0.00191 -0.00448 0.00181
N4 0.00495 0.00090 0.00884
V1 0.00814 0.00428 0.00779
V2 -0.00814 0.00423 -0.00780
Se1 -0.00017 0.00011 0.00092
Se2 -0.00010 -0.00070 0.00178
Se3 0.00010 -0.00070 -0.00174
Se4 0.00018 -0.00212 -0.00097
Se5 -0.00017 -0.03808 -0.00027
Se6 0.00029 -0.00150 0.00032
Se7 0.00015 -0.00462 0.00037
Se8 -0.00029 0.00106 -0.00039
Ba1 0.00011 -0.00741 0.00134
Ba2 0.00014 0.06362 -0.00048
Ba3 -0.00012 -0.01045 0.00023
Ba4 -0.00011 0.00082 -0.00136
Ba5 -0.00067 0.00069 -0.00035
Ba6 0.00067 0.00060 0.00034
Ba7 -0.00029 -0.00303 0.00038
Ba8 0.00037 -0.00019 -0.00063
Ba9 -0.00038 -0.00008 0.00055
Ba10 0.00029 0.00055 -0.00004

Ba2 moved by 0.00000 0.01500 0.00000
N1 -0.00487 0.00081 -0.00882
N2 -0.00185 -0.00454 -0.00179
N3 0.00189 -0.00448 0.00177
N4 0.00496 0.00083 0.00881
V1 0.00814 0.00425 0.00781
V2 -0.00814 0.00430 -0.00779
Se1 -0.00017 -0.00075 0.00092
Se2 -0.00010 -0.00071 0.00175
Se3 0.00009 -0.00071 -0.00176
Se4 0.00016 0.00147 -0.00090
Se5 -0.00017 0.03812 -0.00030
Se6 0.00029 0.00162 0.00041
Se7 0.00015 0.00466 0.00037
Se8 -0.00029 -0.00093 -0.00040
Ba1 0.00011 0.00734 0.00118
Ba2 0.00014 -0.06361 0.00001
Ba3 -0.00012 0.01045 0.00022
Ba4 -0.00011 -0.00088 -0.00140
Ba5 -0.00067 0.00062 -0.00034
Ba6 0.00067 0.00071 0.00037
Ba7 -0.00030 0.00263 -0.00002
Ba8 0.00038 -0.00012 -0.00052
Ba9 -0.00037 -0.00022 0.00056
Ba10 0.00029 -0.00094 -0.00013

Ba2 moved by -0.01500 0.00000 -0.00001
N1 -0.00490 0.00087 -0.00878
N2 -0.00187 -0.00452 -0.00180
N3 0.00190 -0.00448 0.00180
N4 0.00499 0.00087 0.00885
V1 0.00813 0.00427 0.00778
V2 -0.00813 0.00427 -0.00780
Se1 0.00032 -0.00032 0.00095
Se2 -0.00007 -0.00070 0.00174
Se3 0.00012 -0.00070 -0.00176
Se4 -0.00170 -0.00032 -0.00067
Se5 -0.00334 0.00002 -0.00035
Se6 -0.00149 0.00006 -0.00003
Se7 -0.02059 0.00002 0.00028
Se8 0.00083 0.00007 -0.00048
Ba1 0.00163 -0.00003 0.00113
Ba2 0.04391 0.00000 -0.00005
Ba3 -0.01145 0.00000 0.00015
Ba4 -0.00473 -0.00003 -0.00089
Ba5 -0.00064 0.00066 -0.00036
Ba6 0.00061 0.00066 0.00034
Ba7 0.00027 -0.00020 0.00022
Ba8 0.00038 -0.00015 -0.00061
Ba9 -0.00032 -0.00015 0.00057
Ba10 -0.00376 -0.00020 -0.00023

Ba2 moved by 0.01500 0.00000 0.00001
N1 -0.00484 0.00086 -0.00880
N2 -0.00186 -0.00450 -0.00180
N3 0.00190 -0.00448 0.00178
N4 0.00493 0.00086 0.00884
V1 0.00814 0.00426 0.00780
V2 -0.00815 0.00426 -0.00780
Se1 -0.00066 -0.00032 0.00090
Se2 -0.00013 -0.00070 0.00177
Se3 0.00007 -0.00070 -0.00178
Se4 0.00204 -0.00032 -0.00118
Se5 0.00306 0.00002 -0.00040
Se6 0.00207 0.00007 0.00078
Se7 0.02081 0.00002 0.00051
Se8 -0.00141 0.00006 -0.00030
Ba1 -0.00140 -0.00003 0.00165
Ba2 -0.04361 0.00000 -0.00045
Ba3 0.01120 0.00000 0.00030
Ba4 0.00450 -0.00004 -0.00166
Ba5 -0.00070 0.00065 -0.00033
Ba6 0.00074 0.00065 0.00038
Ba7 -0.00086 -0.00019 -0.00005
Ba8 0.00037 -0.00015 -0.00054
Ba9 -0.00044 -0.00015 0.00054
Ba10 0.00436 -0.00019 -0.00014

Ba2 moved by 0.00083 0.00000 -0.01498
N1 -0.00254 0.00033 -0.00114
N2 -0.00188 -0.00546 0.00016
N3 0.00197 -0.00359 0.00367
N4 0.00618 0.00176 0.01647
V1 0.00686 0.00458 0.00353
V2 -0.00898 0.00397 -0.01186
Se1 0.00017 -0.00031 0.00153
Se2 -0.00017 -0.00058 0.00524
Se3 0.00041 -0.00080 0.00181
Se4 0.00026 -0.00028 -0.01318
Se5 0.00008 0.00006 -0.01038
Se6 0.00026 0.00011 -0.02089
Se7 0.00142 0.00004 -0.01075
Se8 -0.00070 0.00003 -0.00107
Ba1 -0.00036 0.00005 -0.00317
Ba2 -0.00213 -0.00024 0.06763
Ba3 0.00042 -0.00001 0.00750
Ba4 0.00030 -0.00002 -0.00526
Ba5 -0.00085 0.00078 -0.00378
Ba6 -0.00021 0.00045 -0.00581
Ba7 -0.00002 0.00009 -0.00494
Ba8 -0.00035 -0.00078 -0.00770
Ba9 -0.00057 -0.00005 -0.00303
Ba10 0.00057 -0.00020 -0.00458

Ba2 moved by -0.00083 0.00000 0.01498
N1 -0.00719 0.00139 -0.01645
N2 -0.00184 -0.00356 -0.00375
N3 0.00183 -0.00537 -0.00009
N4 0.00374 -0.00004 0.00118
V1 0.00941 0.00395 0.01205
V2 -0.00730 0.00455 -0.00373
Se1 -0.00051 -0.00033 0.00038
Se2 -0.00003 -0.00082 -0.00173
Se3 -0.00021 -0.00060 -0.00533
Se4 0.00009 -0.00037 0.01008
Se5 -0.00035 -0.00002 0.00964
Se6 0.00036 0.00002 0.02345
Se7 -0.00115 -0.00001 0.01148
Se8 0.00011 0.00010 0.00019
Ba1 0.00058 -0.00011 0.00588
Ba2 0.00236 0.00025 -0.06862
Ba3 -0.00067 0.00001 -0.00708
Ba4 -0.00055 -0.00005 0.00258
Ba5 -0.00050 0.00053 0.00308
Ba6 0.00156 0.00086 0.00647
Ba7 -0.00056 -0.00048 0.00520
Ba8 0.00110 0.00047 0.00664
Ba9 -0.00018 -0.00026 0.00415
Ba10 0.00002 -0.00019 0.00433

Ba5 moved by 0.00000 -0.01500 0.00000
N1 -0.00594 0.00139 -0.01035
N2 -0.00307 -0.00184 0.00047
N3 0.00528 -0.00749 0.00155
N4 0.00585 -0.00895 0.00805
V1 0.00781 0.00240 0.00821
V2 -0.00964 0.00942 -0.00848
Se1 -0.00025 -0.00365 0.00061
Se2 -0.00045 -0.04674 0.00306
Se3 -0.00008 -0.00261 -0.00151
Se4 0.00016 -0.00037 -0.00110
Se5 -0.00015 0.00004 -0.00048
Se6 0.00028 0.00066 0.00049
Se7 0.00014 -0.00003 0.00026
Se8 -0.00028 0.00007 -0.00049
Ba1 0.00011 -0.00007 0.00142
Ba2 0.00012 0.00004 -0.00010
Ba3 -0.00013 -0.00005 0.00043
Ba4 -0.00017 -0.00395 -0.00175
Ba5 -0.00224 0.06986 0.00023
Ba6 0.00089 -0.00153 0.00035
Ba7 -0.00038 0.00131 0.00043
Ba8 0.00201 -0.00919 -0.00111
Ba9 -0.00002 0.00139 -0.00045
Ba10 0.00026 -0.00017 0.00026

Ba5 moved by 0.00000 0.01500 0.00000
N1 -0.00378 0.00035 -0.00726
N2 -0.00072 -0.00717 -0.00414
N3 -0.00155 -0.00150 0.00198
N4 0.00421 0.01069 0.00982
V1 0.00842 0.00606 0.00751
V2 -0.00668 -0.00093 -0.00728
Se1 -0.00010 0.00302 0.00132
Se2 0.00036 0.04531 0.00041
Se3 0.00028 0.00120 -0.00203
Se4 0.00018 -0.00028 -0.00080
Se5 -0.00013 -0.00001 -0.00026
Se6 0.00030 -0.00053 0.00039
Se7 0.00014 0.00007 0.00049
Se8 -0.00030 0.00006 -0.00034
Ba1 0.00012 0.00001 0.00128
Ba2 0.00012 -0.00003 -0.00034
Ba3 -0.00012 0.00006 0.00002
Ba4 -0.00007 0.00388 -0.00111
Ba5 0.00073 -0.06843 -0.00091
Ba6 0.00049 0.00283 0.00043
Ba7 -0.00022 -0.00171 -0.00017
Ba8 -0.00116 0.00889 -0.00003
Ba9 -0.00072 -0.00169 0.00152
Ba10 0.00033 -0.00022 -0.00048

Ba5 moved by -0.01500 0.00000 -0.00001
N1 -0.00647 0.00047 -0.00949
N2 0.00188 -0.01075 -0.00600
N3 0.00802 -0.00440 -0.00179
N4 -0.00334 0.00270 0.02436
V1 0.01111 0.00706 0.00924
V2 -0.05346 0.00720 -0.01901
Se1 -0.00335 -0.00041 0.00116
Se2 -0.00358 -0.00102 0.00097
Se3 -0.00055 -0.00129 -0.00199
Se4 0.00020 -0.00034 -0.00051
Se5 -0.00024 0.00001 -0.00020
Se6 0.00101 0.00011 -0.00018
Se7 0.00018 0.00002 0.00086
Se8 -0.00038 0.00011 -0.00017
Ba1 0.00009 -0.00005 0.00057
Ba2 0.00015 0.00000 -0.00039
Ba3 -0.00019 0.00001 -0.00066
Ba4 0.00085 -0.00006 -0.00194
Ba5 0.06392 -0.00074 -0.00286
Ba6 0.00114 0.00046 -0.00137
Ba7 -0.00648 -0.00019 0.00434
Ba8 -0.00954 0.00086 0.00083
Ba9 -0.00116 0.00038 0.00459
Ba10 0.00032 -0.00020 -0.00033

Ba5 moved by 0.01500 0.00000 0.00001
N1 -0.00333 0.00126 -0.00826
N2 -0.00571 0.00175 0.00240
N3 -0.00435 -0.00482 0.00550
N4 0.01570 -0.00112 -0.00738
V1 0.00522 0.00157 0.00635
V2 0.03733 0.00150 0.00402
Se1 0.00300 -0.00024 0.00069
Se2 0.00338 -0.00039 0.00265
Se3 0.00081 -0.00012 -0.00142
Se4 0.00014 -0.00031 -0.00139
Se5 -0.00004 0.00003 -0.00053
Se6 -0.00042 0.00001 0.00106
Se7 0.00010 0.00002 -0.00015
Se8 -0.00021 0.00002 -0.00069
Ba1 0.00014 -0.00002 0.00214
Ba2 0.00009 0.00001 -0.00004
Ba3 -0.00006 0.00000 0.00113
Ba4 -0.00107 0.00000 -0.00072
Ba5 -0.06779 0.00224 0.00219
Ba6 0.00020 0.00085 0.00207
Ba7 0.00591 -0.00020 -0.00429
Ba8 0.01034 -0.00123 -0.00200
Ba9 0.00047 -0.00070 -0.00347
Ba10 0.00027 -0.00019 0.00015

Ba5 moved by 0.00083 0.00000 -0.01498
N1 -0.00502 0.00175 -0.00578
N2 -0.00442 -0.00190 -0.00381
N3 -0.00309 -0.00290 -0.00205
N4 0.00436 -0.00023 -0.01538
V1 0.00745 0.00323 0.00923
V2 -0.00214 0.00251 0.00363
Se1 -0.00122 -0.00021 -0.01822
Se2 0.00003 -0.00101 -0.00653
Se3 0.00258 -0.00019 0.00061
Se4 0.00016 -0.00029 0.00248
Se5 -0.00019 0.00003 0.00363
Se6 0.00027 0.00000 0.00035
Se7 0.00011 0.00001 0.00418
Se8 0.00000 -0.00005 0.00430
Ba1 0.00001 -0.00004 -0.00335
Ba2 0.00011 0.00000 -0.00364
Ba3 -0.00014 0.00002 -0.00589
Ba4 -0.00031 -0.00023 -0.00512
Ba5 -0.00675 0.00132 0.05405
Ba6 -0.00105 0.00070 -0.00139
Ba7 0.00344 -0.00017 -0.00338
Ba8 0.00147 -0.00085 0.00643
Ba9 0.00394 -0.00132 -0.01026
Ba10 0.00051 -0.00027 -0.00407

Ba5 moved by -0.00083 0.00000 0.01498
N1 -0.00468 -0.00005 -0.01178
N2 0.00067 -0.00715 0.00025
N3 0.00682 -0.00610 0.00570
N4 0.00566 0.00195 0.03303
V1 0.00879 0.00529 0.00634
V2 -0.01430 0.00604 -0.01939
Se1 0.00072 -0.00042 0.01865
Se2 -0.00027 -0.00040 0.01006
Se3 -0.00226 -0.00123 -0.00389
Se4 0.00018 -0.00036 -0.00435
Se5 -0.00009 0.00001 -0.00435
Se6 0.00031 0.00012 0.00048
Se7 0.00017 0.00003 -0.00343
Se8 -0.00059 0.00018 -0.00516
Ba1 0.00022 -0.00002 0.00605
Ba2 0.00013 0.00001 0.00320
Ba3 -0.00011 -0.00001 0.00629
Ba4 0.00007 0.00016 0.00237
Ba5 0.00559 0.00002 -0.05354
Ba6 0.00243 0.00061 0.00209
Ba7 -0.00393 -0.00022 0.00355
Ba8 -0.00072 0.00055 -0.00750
Ba9 -0.00476 0.00104 0.01153
Ba10 0.00008 -0.00012 0.00383

Ba7 moved by 0.00000 -0.01500 0.00000
N1 -0.00497 0.00086 -0.00920
N2 -0.00188 -0.00405 -0.00178
N3 0.00172 -0.00460 0.00167
N4 0.00440 -0.00523 0.00961
V1 0.00819 0.00447 0.00786
V2 -0.00807 0.00470 -0.00772
Se1 -0.00004 -0.00491 0.00120
Se2 -0.00015 0.00001 0.00214
Se3 0.00012 -0.00067 -0.00185
Se4 0.00017 -0.00030 -0.00112
Se5 -0.00019 -0.00216 -0.00098
Se6 0.00011 -0.03645 0.00052
Se7 0.00014 0.00047 0.00026
Se8 -0.00029 0.00009 -0.00059
Ba1 0.00012 -0.00007 0.00153
Ba2 0.00011 -0.00283 0.00001
Ba3 -0.00011 0.00075 0.00024
Ba4 -0.00008 -0.01037 -0.00142
Ba5 -0.00066 0.00217 -0.00035
Ba6 0.00067 0.00068 0.00043
Ba7 -0.00019 0.06989 -0.00399
Ba8 0.00105 -0.01218 0.00268
Ba9 -0.00032 -0.00019 0.00076
Ba10 0.00028 -0.00016 0.00011

Ba7 moved by 0.00000 0.01500 0.00000
N1 -0.00476 0.00086 -0.00838
N2 -0.00187 -0.00496 -0.00186
N3 0.00207 -0.00440 0.00188
N4 0.00556 0.00697 0.00828
V1 0.00810 0.00407 0.00775
V2 -0.00828 0.00383 -0.00799
Se1 -0.00034 0.00428 0.00067
Se2 -0.00003 -0.00141 0.00132
Se3 0.00008 -0.00074 -0.00167
Se4 0.00017 -0.00035 -0.00074
Se5 -0.00009 0.00221 0.00030
Se6 0.00056 0.03673 -0.00009
Se7 0.00015 -0.00043 0.00052
Se8 -0.00029 0.00004 -0.00025
Ba1 0.00011 0.00000 0.00117
Ba2 0.00013 0.00283 -0.00056
Ba3 -0.00013 -0.00074 0.00024
Ba4 -0.00016 0.01030 -0.00130
Ba5 -0.00066 -0.00085 -0.00040
Ba6 0.00067 0.00063 0.00027
Ba7 -0.00047 -0.07049 0.00443
Ba8 -0.00026 0.01191 -0.00357
Ba9 -0.00043 -0.00011 0.00035
Ba10 0.00031 -0.00023 -0.00036

Ba7 moved by -0.01500 0.00000 -0.00001
N1 -0.00499 0.00096 -0.00941
N2 -0.00162 -0.00427 -0.00153
N3 0.00196 -0.00442 0.00184
N4 -0.00209 0.00056 0.00922
V1 0.00795 0.00403 0.00805
V2 -0.00752 0.00435 -0.00658
Se1 -0.02276 -0.00036 0.00120
Se2 0.00078 -0.00079 0.00165
Se3 0.00013 -0.00067 -0.00209
Se4 0.00019 -0.00033 -0.00126
Se5 -0.00229 -0.00002 -0.00145
Se6 -0.00331 0.00011 0.00080
Se7 0.00071 0.00002 0.00039
Se8 -0.00029 0.00007 -0.00072
Ba1 0.00009 -0.00003 0.00171
Ba2 0.00069 0.00001 0.00010
Ba3 -0.00418 0.00000 0.00020
Ba4 -0.01117 0.00002 -0.00170
Ba5 -0.00686 0.00057 0.00309
Ba6 0.00070 0.00069 0.00057
Ba7 0.05097 -0.00004 -0.00336
Ba8 0.00303 -0.00015 -0.00171
Ba9 -0.00028 -0.00018 0.00079
Ba10 0.00030 -0.00018 0.00022

Ba7 moved by 0.01500 0.00000 0.00001
N1 -0.00474 0.00076 -0.00818
N2 -0.00211 -0.00477 -0.00207
N3 0.00185 -0.00454 0.00172
N4 0.01205 0.00117 0.00858
V1 0.00833 0.00450 0.00754
V2 -0.00879 0.00418 -0.00908
Se1 0.02252 -0.00032 0.00064
Se2 -0.00099 -0.00061 0.00181
Se3 0.00006 -0.00074 -0.00145
Se4 0.00015 -0.00032 -0.00063
Se5 0.00203 0.00006 0.00073
Se6 0.00391 0.00002 0.00007
Se7 -0.00042 0.00002 0.00039
Se8 -0.00029 0.00006 -0.00010
Ba1 0.00014 -0.00003 0.00100
Ba2 -0.00045 0.00000 -0.00050
Ba3 0.00394 0.00000 0.00010
Ba4 0.01096 -0.00007 -0.00102
Ba5 0.00553 0.00074 -0.00360
Ba6 0.00065 0.00062 0.00013
Ba7 -0.05170 -0.00033 0.00355
Ba8 -0.00230 -0.00014 0.00050
Ba9 -0.00048 -0.00012 0.00033
Ba10 0.00029 -0.00021 -0.00046

Ba7 moved by 0.00083 0.00000 -0.01498
N1 -0.00237 -0.00019 0.00159
N2 -0.00325 -0.00723 -0.00138
N3 0.00177 -0.00388 0.00229
N4 0.01125 0.00247 0.00200
V1 0.00735 0.00543 0.00419
V2 -0.01243 0.00513 -0.02069
Se1 0.00013 -0.00009 -0.01038
Se2 -0.00037 -0.00035 -0.00088
Se3 -0.00046 -0.00117 0.00199
Se4 0.00019 -0.00026 0.00449
Se5 0.00002 0.00003 -0.00091
Se6 0.00071 0.00022 -0.01003
Se7 0.00031 -0.00002 0.00125
Se8 -0.00030 -0.00001 0.00511
Ba1 -0.00015 -0.00005 -0.00645
Ba2 0.00022 0.00020 -0.00531
Ba3 0.00007 -0.00004 -0.00424
Ba4 0.00041 0.00000 0.00642
Ba5 0.00393 0.00096 -0.00375
Ba6 0.00044 0.00029 -0.00362
Ba7 -0.00645 -0.00431 0.05186
Ba8 -0.00003 0.00274 -0.00241
Ba9 -0.00150 0.00049 -0.00472
Ba10 0.00064 -0.00043 -0.00640

Ba7 moved by -0.00083 0.00000 0.01498
N1 -0.00737 0.00192 -0.01922
N2 -0.00046 -0.00178 -0.00224
N3 0.00204 -0.00509 0.00128
N4 -0.00165 -0.00091 0.01757
V1 0.00893 0.00310 0.01140
V2 -0.00382 0.00339 0.00532
Se1 -0.00046 -0.00056 0.01231
Se2 0.00019 -0.00106 0.00444
Se3 0.00067 -0.00024 -0.00553
Se4 0.00015 -0.00038 -0.00639
Se5 -0.00030 0.00000 -0.00056
Se6 -0.00013 -0.00010 0.01095
Se7 -0.00003 0.00006 -0.00056
Se8 -0.00029 0.00014 -0.00596
Ba1 0.00038 -0.00001 0.00913
Ba2 0.00002 -0.00019 0.00485
Ba3 -0.00030 0.00005 0.00468
Ba4 -0.00063 -0.00007 -0.00911
Ba5 -0.00538 0.00035 0.00307
Ba6 0.00091 0.00102 0.00433
Ba7 0.00617 0.00412 -0.05298
Ba8 0.00079 -0.00308 0.00119
Ba9 0.00075 -0.00080 0.00586
Ba10 -0.00005 0.00004 0.00620

Ba8 moved by 0.00000 -0.01500 0.00000
N1 -0.00396 0.00075 -0.00667
N2 -0.00438 -0.01673 -0.00238
N3 0.00203 -0.01165 0.00058
N4 0.00769 0.01681 0.01063
V1 0.01078 0.01264 0.01053
V2 -0.00932 -0.03005 -0.01521
Se1 -0.00005 0.00159 0.00048
Se2 -0.00222 -0.00314 0.00081
Se3 0.00026 -0.00091 -0.00219
Se4 0.00016 -0.00035 -0.00070
Se5 -0.00013 -0.00010 -0.00028
Se6 0.00046 -0.00104 -0.00067
Se7 0.00016 0.00010 0.00081
Se8 -0.00028 0.00007 -0.00019
Ba1 0.00011 -0.00005 0.00112
Ba2 0.00012 -0.00003 -0.00082
Ba3 -0.00012 0.00007 0.00011
Ba4 0.00004 0.00148 -0.00225
Ba5 0.00032 -0.00838 -0.00097
Ba6 0.00014 0.00220 0.00148
Ba7 -0.00030 -0.01223 0.00290
Ba8 -0.00102 0.04918 0.00344
Ba9 -0.00070 -0.00008 0.00019
Ba10 0.00033 -0.00023 -0.00074

Ba8 moved by 0.00000 0.01500 0.00000
N1 -0.00580 0.00098 -0.01100
N2 0.00085 0.00731 -0.00083
N3 0.00196 0.00281 0.00329
N4 0.00212 -0.01396 0.00716
V1 0.00538 -0.00402 0.00484
V2 -0.00696 0.03901 0.00032
Se1 -0.00029 -0.00223 0.00146
Se2 0.00210 0.00177 0.00278
Se3 -0.00004 -0.00051 -0.00136
Se4 0.00018 -0.00029 -0.00122
Se5 -0.00016 0.00014 -0.00046
Se6 0.00013 0.00116 0.00147
Se7 0.00012 -0.00006 -0.00010
Se8 -0.00030 0.00006 -0.00066
Ba1 0.00011 -0.00002 0.00161
Ba2 0.00012 0.00004 0.00043
Ba3 -0.00012 -0.00006 0.00032
Ba4 -0.00028 -0.00154 -0.00040
Ba5 -0.00177 0.00969 0.00031
Ba6 0.00122 -0.00088 -0.00082
Ba7 -0.00029 0.01186 -0.00293
Ba8 0.00163 -0.05094 -0.00572
Ba9 -0.00004 -0.00023 0.00098
Ba10 0.00026 -0.00016 0.00055

Ba8 moved by -0.01500 0.00000 -0.00001
N1 -0.00192 0.00035 -0.00482
N2 -0.00534 -0.00168 -0.00418
N3 -0.00275 -0.00471 0.00006
N4 -0.00739 0.00055 0.00328
V1 -0.00626 0.00471 -0.01462
V2 -0.00018 0.00247 -0.00543
Se1 0.00181 -0.00008 0.00030
Se2 -0.02708 -0.00236 0.00635
Se3 0.00001 -0.00076 -0.00187
Se4 0.00013 -0.00032 -0.00076
Se5 -0.00007 -0.00002 0.00005
Se6 -0.00015 0.00014 0.00216
Se7 0.00008 0.00002 0.00088
Se8 -0.00029 0.00004 0.00002
Ba1 0.00008 -0.00003 0.00104
Ba2 0.00012 0.00000 -0.00093
Ba3 -0.00006 0.00001 0.00001
Ba4 -0.00725 0.00007 -0.00121
Ba5 -0.01062 0.00228 0.00022
Ba6 -0.00011 0.00030 0.00466
Ba7 0.00238 0.00045 -0.00011
Ba8 0.06497 -0.00142 0.01579
Ba9 -0.00039 0.00018 0.00035
Ba10 0.00040 -0.00025 -0.00123

Ba8 moved by 0.01500 0.00000 0.00001
N1 -0.00779 0.00138 -0.01279
N2 0.00159 -0.00751 0.00071
N3 0.00665 -0.00405 0.00373
N4 0.01717 0.00123 0.01441
V1 0.02241 0.00379 0.03039
V2 -0.01613 0.00599 -0.01033
Se1 -0.00214 -0.00057 0.00164
Se2 0.02562 0.00079 -0.00240
Se3 0.00017 -0.00065 -0.00167
Se4 0.00021 -0.00032 -0.00114
Se5 -0.00021 0.00006 -0.00079
Se6 0.00065 0.00000 -0.00119
Se7 0.00019 0.00002 -0.00013
Se8 -0.00030 0.00008 -0.00085
Ba1 0.00014 -0.00004 0.00167
Ba2 0.00011 0.00001 0.00053
Ba3 -0.00018 0.00000 0.00041
Ba4 0.00701 -0.00014 -0.00166
Ba5 0.00926 -0.00088 -0.00088
Ba6 0.00151 0.00101 -0.00396
Ba7 -0.00295 -0.00087 0.00041
Ba8 -0.06269 0.00122 -0.01786
Ba9 -0.00038 -0.00048 0.00078
Ba10 0.00019 -0.00014 0.00101

Ba8 moved by 0.00083 0.00000 -0.01498
N1 -0.00261 -0.00010 -0.00026
N2 -0.00124 0.00072 -0.01153
N3 0.00359 -0.00286 -0.00361
N4 -0.00051 -0.00219 -0.02125
V1 -0.01871 0.00531 -0.01729
V2 -0.00334 -0.00530 -0.00589
Se1 -0.00135 -0.00086 -0.00072
Se2 0.00711 -0.00019 -0.01009
Se3 -0.00019 0.00014 0.00081
Se4 0.00036 -0.00021 0.00387
Se5 -0.00014 -0.00003 0.00398
Se6 -0.00155 -0.00285 -0.03782
Se7 0.00017 0.00000 0.00480
Se8 -0.00025 -0.00002 0.00346
Ba1 -0.00004 -0.00002 -0.00284
Ba2 0.00009 -0.00005 -0.00738
Ba3 -0.00011 0.00001 -0.00338
Ba4 0.00133 -0.00057 -0.00482
Ba5 0.00129 0.00002 0.00667
Ba6 0.00470 0.00165 -0.01050
Ba7 -0.00155 0.00291 -0.00171
Ba8 0.01315 0.00459 0.12297
Ba9 -0.00059 0.00022 -0.00211
Ba10 0.00052 -0.00040 -0.00534

Ba8 moved by -0.00083 0.00000 0.01498
N1 -0.00713 0.00185 -0.01734
N2 -0.00221 -0.01046 0.00859
N3 0.00053 -0.00563 0.00781
N4 0.01044 0.00400 0.03885
V1 0.03555 0.00320 0.03315
V2 -0.01289 0.01399 -0.00981
Se1 0.00100 0.00021 0.00257
Se2 -0.00738 -0.00121 0.01347
Se3 0.00039 -0.00157 -0.00434
Se4 -0.00002 -0.00043 -0.00576
Se5 -0.00014 0.00006 -0.00469
Se6 0.00198 0.00279 0.03647
Se7 0.00011 0.00004 -0.00404
Se8 -0.00034 0.00015 -0.00426
Ba1 0.00027 -0.00005 0.00553
Ba2 0.00015 0.00006 0.00689
Ba3 -0.00013 0.00000 0.00378
Ba4 -0.00153 0.00050 0.00212
Ba5 -0.00263 0.00127 -0.00736
Ba6 -0.00345 -0.00036 0.01131
Ba7 0.00095 -0.00325 0.00198
Ba8 -0.01330 -0.00470 -0.12321
Ba9 -0.00016 -0.00053 0.00320
Ba10 0.00007 0.00001 0.00509
```

### The modes' shifts

Each relaxed mode's eigenvector was applied to the two cells' dynamical matrices, which gives its frequency in each to first order and keeps the modes paired. The bulk modulus from the two cells is 0.9591/0.02400 = 40.0 GPa. For the highest mode the slope is (742.10 − 732.17)/0.9591 = 10.35 cm⁻¹ per GPa, and its Grüneisen parameter, the modulus times the slope over the frequency, is 40.0 × 10.35/737.9 = 0.56. An error bar is half the difference between the slopes from squeezing and from stretching, so it holds both the noise and the curvature.

| cm⁻¹ | Symmetry | Squeezed | Stretched | Slope (cm⁻¹ per GPa) | Grüneisen parameter | Kinetic energy and motion |
| --- | --- | --- | --- | --- | --- | --- |
| 31.20 | B | 30.82 | 31.57 | -0.79 ± 0.01 | -1.01 | Ba 61%, Se 31% |
| 32.23 | A | 31.78 | 32.73 | -1.00 ± 0.08 | -1.24 | Ba 65%, Se 22% |
| 33.79 | A | 33.55 | 34.03 | -0.50 ± 0.01 | -0.59 | Ba 62%, Se 37% |
| 35.78 | B | 35.61 | 35.97 | -0.38 ± 0.04 | -0.42 | Ba 63%, Se 36% |
| 42.78 | A | 42.58 | 43.42 | -0.87 ± 0.47 | -0.81 | Ba 61%, Se 36% |
| 47.58 | A | 47.76 | 47.81 | -0.05 ± 0.43 | -0.04 | Ba 59%, Se 33% |
| 48.24 | B | 47.74 | 48.71 | -1.02 ± 0.01 | -0.84 | Ba 60%, Se 39% |
| 52.02 | A | 51.55 | 52.45 | -0.94 ± 0.02 | -0.73 | Ba 63%, Se 36% |
| 55.22 | A | 54.83 | 55.59 | -0.79 ± 0.01 | -0.57 | Ba 63%, Se 34% |
| 55.73 | B | 55.30 | 56.33 | -1.07 ± 0.21 | -0.77 | Ba 58%, Se 40% |
| 60.34 | A | 60.18 | 60.48 | -0.31 ± 0.01 | -0.21 | Ba 69%, Se 30% |
| 60.82 | B | 60.90 | 60.77 | 0.13 ± 0.04 | 0.08 | Ba 70%, Se 30% |
| 63.59 | B | 64.08 | 63.16 | 0.97 ± 0.04 | 0.61 | Ba 51%, Se 45% |
| 66.37 | A | 67.61 | 65.20 | 2.51 ± 0.01 | 1.51 | Ba 74%, Se 25% |
| 68.85 | B | 71.05 | 66.73 | 4.50 ± 0.03 | 2.61 | Ba 71%, Se 24% |
| 70.69 | A | 71.10 | 70.24 | 0.90 ± 0.07 | 0.51 | Ba 66%, Se 33% |
| 72.21 | B | 72.85 | 71.64 | 1.26 ± 0.05 | 0.70 | Ba 65%, Se 34% |
| 77.24 | A | 77.17 | 77.33 | -0.17 ± 0.03 | -0.09 | Ba 67%, Se 31% |
| 77.34 | B | 78.27 | 76.43 | 1.92 ± 0.03 | 0.99 | Ba 75%, Se 24% |
| 78.57 | A | 78.58 | 78.52 | 0.07 ± 0.05 | 0.04 | Ba 72%, Se 25% |
| 79.56 | B | 80.65 | 78.48 | 2.27 ± 0.04 | 1.14 | Ba 87% |
| 85.02 | B | 86.17 | 83.95 | 2.32 ± 0.04 | 1.09 | Ba 70%, Se 21% |
| 87.74 | A | 87.69 | 87.74 | -0.05 ± 0.07 | -0.02 | Ba 76%, Se 22% |
| 88.30 | B | 88.41 | 88.18 | 0.24 ± 0.03 | 0.11 | Ba 68%, Se 31% |
| 89.21 | A | 90.32 | 88.13 | 2.28 ± 0.02 | 1.02 | Ba 63%, Se 34% |
| 92.21 | A | 94.21 | 90.26 | 4.11 ± 0.06 | 1.78 | Ba 83%, Se 17% |
| 95.72 | B | 97.37 | 94.09 | 3.41 ± 0.06 | 1.43 | Ba 83% |
| 100.24 | B | 101.74 | 98.89 | 2.96 ± 0.09 | 1.18 | Ba 84% |
| 101.85 | B | 104.96 | 98.79 | 6.43 ± 0.11 | 2.52 | Se 58%, Ba 41% |
| 103.45 | A | 106.08 | 100.86 | 5.44 ± 0.09 | 2.10 | Se 60%, Ba 36% |
| 103.81 | A | 106.24 | 101.42 | 5.03 ± 0.08 | 1.94 | Se 48%, Ba 47% |
| 105.10 | B | 108.51 | 101.73 | 7.07 ± 0.14 | 2.69 | Se 64%, Ba 35% |
| 107.81 | A | 109.65 | 106.14 | 3.66 ± 0.08 | 1.36 | Ba 32%, V 24%, Se 24% |
| 109.88 | B | 112.87 | 107.01 | 6.11 ± 0.01 | 2.22 | Se 53%, Ba 32% |
| 112.01 | A | 115.46 | 108.59 | 7.16 ± 0.15 | 2.56 | Se 62%, Ba 37% |
| 113.71 | B | 116.98 | 110.46 | 6.80 ± 0.13 | 2.39 | Se 63%, Ba 36% |
| 115.58 | A | 119.11 | 112.09 | 7.32 ± 0.15 | 2.53 | Se 67%, Ba 32% |
| 120.12 | A | 121.93 | 118.34 | 3.74 ± 0.05 | 1.24 | Ba 60%, Se 26% |
| 120.15 | B | 122.86 | 117.49 | 5.60 ± 0.08 | 1.86 | Se 76%, Ba 23% |
| 124.79 | B | 126.69 | 123.03 | 3.82 ± 0.07 | 1.22 | Se 54%, Ba 35% |
| 126.51 | A | 128.86 | 124.20 | 4.86 ± 0.08 | 1.53 | Se 64%, Ba 34% |
| 129.51 | A | 131.79 | 127.22 | 4.76 ± 0.13 | 1.47 | Se 60%, Ba 38% |
| 129.94 | B | 132.38 | 127.48 | 5.10 ± 0.15 | 1.57 | Se 61%, Ba 39% |
| 133.10 | B | 135.77 | 130.42 | 5.58 ± 0.15 | 1.67 | Se 60%, Ba 39% |
| 133.65 | A | 136.33 | 130.94 | 5.62 ± 0.16 | 1.68 | Se 62%, Ba 38% |
| 134.96 | A | 137.61 | 132.30 | 5.54 ± 0.14 | 1.64 | Se 62%, Ba 38% |
| 137.33 | A | 140.35 | 134.46 | 6.15 ± 0.01 | 1.79 | Se 67%, Ba 20% |
| 138.45 | B | 141.37 | 135.52 | 6.10 ± 0.16 | 1.76 | Se 67%, Ba 33% |
| 144.99 | A | 147.77 | 142.20 | 5.81 ± 0.15 | 1.60 | Se 63%, Ba 36% |
| 147.07 | B | 149.90 | 144.22 | 5.91 ± 0.17 | 1.61 | Se 67%, Ba 33% |
| 152.66 | B | 155.24 | 150.10 | 5.37 ± 0.11 | 1.40 | Se 73%, Ba 23% |
| 165.50 | A | 167.42 | 163.59 | 4.00 ± 0.08 | 0.96 | Se 68%, Ba 29% |
| 192.20 | B | 194.00 | 190.44 | 3.72 ± 0.06 | 0.77 | V 39%, N 26%, Ba 20% |
| 198.38 | B | 201.89 | 194.79 | 7.41 ± 0.25 | 1.49 | V 42%, Se 28%, N 17% |
| 202.33 | B | 203.93 | 201.03 | 3.03 ± 0.25 | 0.60 | N 82% |
| 205.01 | A | 206.70 | 203.56 | 3.27 ± 0.19 | 0.64 | N 89% |
| 227.80 | A | 231.52 | 224.28 | 7.54 ± 0.04 | 1.32 | V 60%, Se 17%, N 16% |
| 260.38 | A | 262.22 | 259.65 | 2.68 ± 1.11 | 0.41 | N 71%, V 27% |
| 273.49 | A | 274.00 | 273.36 | 0.66 ± 0.38 | 0.10 | N 55%, V 43% |
| 279.51 | B | 279.90 | 279.60 | 0.31 ± 0.50 | 0.04 | N 95% |
| 323.58 | A | 323.92 | 323.45 | 0.49 ± 0.22 | 0.06 | N 59%, V 39% |
| 344.60 | A | 347.46 | 342.07 | 5.61 ± 0.21 | 0.65 | N 85% |
| 357.98 | B | 361.03 | 354.91 | 6.38 ± 0.18 | 0.71 | N 83%, V 17% |
| 379.74 | B | 379.17 | 380.67 | -1.57 ± 0.42 | -0.16 | N 79%, V 21% |
| 396.40 | B | 400.40 | 392.82 | 7.91 ± 0.25 | 0.80 | V 77%, N 23% |
| 477.21 | A | 477.24 | 480.51 | -3.41 ± 3.55 | -0.29 | N 92%; stretches V–N |
| 505.55 | B | 507.77 | 506.11 | 1.74 ± 2.87 | 0.14 | N 90%; stretches V–N |
| 716.37 | B | 721.75 | 710.26 | 11.98 ± 1.05 | 0.67 | N 73%, V 27%; stretches V–N |
| 737.92 | A | 742.10 | 732.17 | 10.35 ± 1.88 | 0.56 | N 78%, V 22%; stretches V–N |

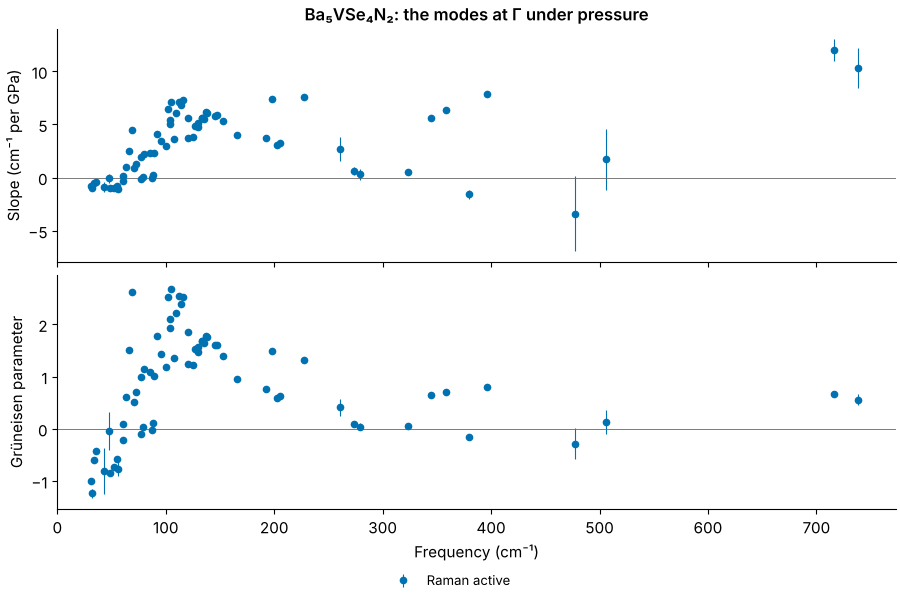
The slope with pressure (top) and the Grüneisen parameter (bottom) of each mode at Γ of polymorph S1 of Ba5VSe4N2. An error bar is half the difference between the slopes from squeezing and from stretching.

The error bars are numerical, and rounded up. They leave out the functional's own error, which is usually the larger, and all effects of temperature.


```
Our DFT code, r²SCAN+rVV10+U with spin, the forces in the squeezed cell: 24 atoms (P2_1 at rest), 5×5×2 k-points, 500 eV, 7 s (median of 73 runs) on one NVIDIA H100 GPU
Our DFT code, r²SCAN+rVV10+U with spin, the forces in the stretched cell: 24 atoms (P2_1 at rest), 5×5×2 k-points, 500 eV, 7 s (median of 73 runs) on one NVIDIA H100 GPU
```

## Molecular dynamics of Ba5VSe4N2, polymorph S1

Classical molecular dynamics in a learned interatomic potential, by velocity Verlet with stochastic rescaling of the velocities and of the cell, which sample the constant-temperature, constant-pressure ensemble. It asks whether the structure survives heat, where it melts, and how its atoms move. The nuclei are classical, which overstates the heat capacity and the expansion of light or stiffly bound atoms near room temperature, and understates their motion. The potential has no explicit electrons or spins. The runs last tens of picoseconds in small boxes, so surviving them shows that nothing happens quickly, and says nothing of slow decomposition.

### The box

Relaxed again in the learned potential, the cell has 24 atoms, with a = 6.396, b = 6.621 and c = 16.590 Å, α = 93.1°, β = 90.0° and γ = 90.0°. Its volume is 29.229 Å³ per atom, 1.3% less than in r²SCAN+rVV10. This is the smallest cell with its shortest edges, and all directions below refer to it.

| Atom | Element | x | y | z |
| --- | --- | --- | --- | --- |
| 1 | N | 0.0360 | 0.2480 | 0.8757 |
| 2 | N | 0.2639 | 0.5070 | 0.0020 |
| 3 | N | 0.7639 | 0.4930 | 0.9980 |
| 4 | N | 0.5360 | 0.7520 | 0.1243 |
| 5 | V | 0.0166 | 0.3609 | 0.9722 |
| 6 | V | 0.5166 | 0.6391 | 0.0278 |
| 7 | Se | 0.5232 | 0.2292 | 0.2921 |
| 8 | Se | 0.0263 | 0.1377 | 0.0966 |
| 9 | Se | 0.5263 | 0.8623 | 0.9034 |
| 10 | Se | 0.0232 | 0.7708 | 0.7079 |
| 11 | Se | 0.5220 | 0.7556 | 0.4981 |
| 12 | Se | 0.0212 | 0.7132 | 0.3141 |
| 13 | Se | 0.0220 | 0.2444 | 0.5019 |
| 14 | Se | 0.5212 | 0.2868 | 0.6859 |
| 15 | Ba | 0.5230 | 0.7875 | 0.6950 |
| 16 | Ba | 0.0221 | 0.7463 | 0.5072 |
| 17 | Ba | 0.5221 | 0.2537 | 0.4928 |
| 18 | Ba | 0.0230 | 0.2125 | 0.3050 |
| 19 | Ba | 0.5261 | 0.1575 | 0.0946 |
| 20 | Ba | 0.0261 | 0.8425 | 0.9054 |
| 21 | Ba | 0.5202 | 0.7269 | 0.2911 |
| 22 | Ba | 0.0056 | 0.6698 | 0.1249 |
| 23 | Ba | 0.5056 | 0.3302 | 0.8751 |
| 24 | Ba | 0.0202 | 0.2731 | 0.7089 |

It was repeated 3×3×1 times, which gives 216 atoms and a box 16.6 Å wide at its narrowest. The time step was 2 fs, set by the lightest atom.

### Heating until it flows

Three independent runs began at 100 K and were heated at 20 K/ps at zero pressure, with the cell free to change size and shape. The first run's table has every element. Each row is a mean over 2 ps. An element's order is the projection of its 20 strongest Bragg amplitudes on those of the crystal at rest, Re Σ F(hkl) F₀(hkl)* / Σ |F₀(hkl)|². Vibration lowers it gently, and melting takes it to 0. Its move is the mean squared shift, in Å², of its atoms' mean positions since two rows before. The order counts as lost from where its mean over the atoms stays under 0.25, which sliding layers or turning groups can bring about too. The box flows from where every element's move stays over 1.5 Å².

| T (K) | Enthalpy (meV/atom) | V (Å³/atom) | N order | V order | Se order | Ba order | Mean order | N move | V move | Se move | Ba move |
| --- | --- | --- | --- | --- | --- | --- | --- | --- | --- | --- | --- |
| 120 | 0.0 | 29.295 | 0.99 | 0.99 | 0.99 | 0.99 | 0.99 | 0.00 | 0.00 | 0.00 | 0.00 |
| 160 | 9.5 | 29.321 | 0.99 | 0.99 | 0.98 | 0.98 | 0.98 | 0.00 | 0.00 | 0.00 | 0.00 |
| 200 | 22.0 | 29.494 | 0.98 | 0.99 | 0.98 | 0.98 | 0.98 | 0.00 | 0.00 | 0.00 | 0.00 |
| 240 | 32.0 | 29.500 | 0.97 | 0.99 | 0.97 | 0.98 | 0.98 | 0.00 | 0.00 | 0.00 | 0.00 |
| 280 | 43.3 | 29.632 | 0.97 | 0.99 | 0.97 | 0.97 | 0.97 | 0.00 | 0.00 | 0.00 | 0.00 |
| 320 | 57.4 | 29.655 | 0.97 | 0.99 | 0.97 | 0.96 | 0.97 | 0.00 | 0.00 | 0.00 | 0.00 |
| 360 | 63.6 | 29.626 | 0.97 | 0.99 | 0.96 | 0.96 | 0.96 | 0.00 | 0.00 | 0.00 | 0.00 |
| 400 | 75.9 | 29.680 | 0.96 | 0.98 | 0.95 | 0.95 | 0.95 | 0.00 | 0.00 | 0.00 | 0.00 |
| 440 | 83.6 | 29.801 | 0.95 | 0.98 | 0.95 | 0.94 | 0.95 | 0.00 | 0.00 | 0.00 | 0.00 |
| 480 | 92.6 | 29.719 | 0.95 | 0.98 | 0.95 | 0.94 | 0.95 | 0.00 | 0.00 | 0.00 | 0.00 |
| 520 | 108.1 | 29.786 | 0.95 | 0.98 | 0.94 | 0.94 | 0.94 | 0.00 | 0.00 | 0.00 | 0.00 |
| 560 | 114.9 | 29.708 | 0.95 | 0.98 | 0.93 | 0.94 | 0.94 | 0.00 | 0.00 | 0.00 | 0.00 |
| 600 | 127.8 | 29.924 | 0.95 | 0.98 | 0.93 | 0.93 | 0.94 | 0.00 | 0.00 | 0.00 | 0.00 |
| 640 | 139.1 | 30.085 | 0.94 | 0.98 | 0.93 | 0.93 | 0.93 | 0.00 | 0.00 | 0.00 | 0.00 |
| 680 | 143.5 | 29.964 | 0.93 | 0.98 | 0.93 | 0.92 | 0.93 | 0.00 | 0.00 | 0.00 | 0.00 |
| 720 | 149.8 | 29.765 | 0.93 | 0.98 | 0.92 | 0.92 | 0.93 | 0.00 | 0.00 | 0.00 | 0.00 |
| 760 | 174.7 | 30.205 | 0.92 | 0.97 | 0.91 | 0.91 | 0.91 | 0.00 | 0.00 | 0.00 | 0.00 |
| 800 | 180.6 | 30.098 | 0.92 | 0.97 | 0.90 | 0.90 | 0.91 | 0.00 | 0.00 | 0.00 | 0.00 |
| 840 | 192.5 | 30.115 | 0.91 | 0.97 | 0.89 | 0.89 | 0.90 | 0.00 | 0.00 | 0.00 | 0.00 |
| 880 | 190.7 | 30.265 | 0.92 | 0.97 | 0.90 | 0.89 | 0.91 | 0.00 | 0.00 | 0.00 | 0.00 |
| 920 | 204.3 | 30.300 | 0.92 | 0.97 | 0.89 | 0.90 | 0.90 | 0.01 | 0.00 | 0.00 | 0.01 |
| 960 | 223.4 | 30.463 | 0.91 | 0.97 | 0.89 | 0.88 | 0.89 | 0.00 | 0.00 | 0.00 | 0.00 |
| 1000 | 229.4 | 30.326 | 0.91 | 0.97 | 0.88 | 0.88 | 0.89 | 0.00 | 0.00 | 0.00 | 0.00 |
| 1040 | 254.8 | 30.597 | 0.89 | 0.96 | 0.86 | 0.87 | 0.88 | 0.01 | 0.00 | 0.00 | 0.01 |
| 1080 | 253.1 | 30.502 | 0.90 | 0.96 | 0.87 | 0.86 | 0.88 | 0.00 | 0.00 | 0.00 | 0.01 |
| 1120 | 263.7 | 30.506 | 0.89 | 0.96 | 0.86 | 0.86 | 0.87 | 0.01 | 0.00 | 0.01 | 0.01 |
| 1160 | 286.8 | 30.619 | 0.89 | 0.96 | 0.85 | 0.85 | 0.87 | 0.01 | 0.00 | 0.00 | 0.01 |
| 1200 | 288.6 | 30.463 | 0.88 | 0.96 | 0.85 | 0.85 | 0.87 | 0.01 | 0.00 | 0.01 | 0.01 |
| 1240 | 297.9 | 31.016 | 0.88 | 0.96 | 0.85 | 0.87 | 0.87 | 0.01 | 0.00 | 0.01 | 0.01 |
| 1280 | 314.8 | 31.005 | 0.89 | 0.96 | 0.84 | 0.83 | 0.86 | 0.01 | 0.00 | 0.01 | 0.01 |
| 1320 | 324.2 | 31.134 | 0.87 | 0.96 | 0.83 | 0.83 | 0.85 | 0.01 | 0.00 | 0.01 | 0.01 |
| 1360 | 342.0 | 31.143 | 0.86 | 0.95 | 0.82 | 0.83 | 0.84 | 0.01 | 0.00 | 0.01 | 0.01 |
| 1400 | 357.3 | 31.097 | 0.86 | 0.95 | 0.83 | 0.82 | 0.84 | 0.01 | 0.01 | 0.01 | 0.01 |
| 1440 | 360.9 | 31.023 | 0.84 | 0.94 | 0.81 | 0.81 | 0.83 | 0.01 | 0.00 | 0.01 | 0.01 |
| 1480 | 384.5 | 31.221 | 0.81 | 0.93 | 0.80 | 0.80 | 0.81 | 0.02 | 0.01 | 0.01 | 0.01 |
| 1520 | 396.1 | 31.216 | 0.82 | 0.94 | 0.79 | 0.80 | 0.81 | 0.01 | 0.01 | 0.01 | 0.01 |
| 1560 | 410.9 | 31.044 | 0.84 | 0.94 | 0.80 | 0.80 | 0.82 | 0.01 | 0.01 | 0.01 | 0.01 |
| 1600 | 394.2 | 31.207 | 0.84 | 0.95 | 0.82 | 0.82 | 0.84 | 0.01 | 0.01 | 0.01 | 0.01 |
| 1640 | 403.7 | 31.358 | 0.83 | 0.94 | 0.80 | 0.81 | 0.82 | 0.01 | 0.01 | 0.01 | 0.01 |
| 1680 | 425.2 | 31.549 | 0.81 | 0.93 | 0.79 | 0.79 | 0.80 | 0.02 | 0.01 | 0.01 | 0.02 |
| 1720 | 441.7 | 31.964 | 0.80 | 0.93 | 0.78 | 0.77 | 0.79 | 0.01 | 0.01 | 0.02 | 0.01 |
| 1760 | 460.6 | 32.125 | 0.79 | 0.93 | 0.75 | 0.76 | 0.78 | 0.03 | 0.01 | 0.02 | 0.02 |
| 1800 | 458.1 | 31.559 | 0.80 | 0.93 | 0.77 | 0.76 | 0.79 | 0.02 | 0.01 | 0.02 | 0.02 |
| 1840 | 488.2 | 32.009 | 0.77 | 0.92 | 0.77 | 0.76 | 0.78 | 0.03 | 0.01 | 0.02 | 0.02 |
| 1880 | 483.7 | 32.135 | 0.79 | 0.92 | 0.77 | 0.76 | 0.78 | 0.02 | 0.01 | 0.02 | 0.02 |
| 1920 | 540.3 | 32.532 | 0.76 | 0.92 | 0.72 | 0.73 | 0.75 | 0.03 | 0.02 | 0.02 | 0.03 |
| 1960 | 521.5 | 32.019 | 0.77 | 0.92 | 0.74 | 0.74 | 0.76 | 0.03 | 0.02 | 0.02 | 0.03 |
| 2000 | 522.1 | 32.390 | 0.78 | 0.92 | 0.73 | 0.74 | 0.76 | 0.03 | 0.02 | 0.03 | 0.03 |
| 2040 | 530.8 | 32.052 | 0.79 | 0.92 | 0.73 | 0.73 | 0.76 | 0.03 | 0.02 | 0.02 | 0.04 |
| 2080 | 531.4 | 32.340 | 0.75 | 0.91 | 0.72 | 0.73 | 0.74 | 0.02 | 0.01 | 0.03 | 0.03 |
| 2120 | 542.7 | 32.018 | 0.75 | 0.90 | 0.74 | 0.72 | 0.75 | 0.03 | 0.02 | 0.02 | 0.03 |
| 2160 | 597.2 | 32.717 | 0.75 | 0.91 | 0.70 | 0.70 | 0.73 | 0.03 | 0.02 | 0.03 | 0.04 |
| 2200 | 606.4 | 32.800 | 0.75 | 0.90 | 0.70 | 0.70 | 0.73 | 0.03 | 0.02 | 0.03 | 0.03 |
| 2240 | 570.0 | 32.167 | 0.74 | 0.90 | 0.72 | 0.71 | 0.73 | 0.04 | 0.02 | 0.03 | 0.04 |
| 2280 | 624.4 | 32.942 | 0.71 | 0.89 | 0.67 | 0.65 | 0.69 | 0.06 | 0.04 | 0.05 | 0.05 |
| 2320 | 631.2 | 33.018 | 0.71 | 0.87 | 0.67 | 0.67 | 0.69 | 0.06 | 0.03 | 0.03 | 0.04 |
| 2360 | 659.6 | 33.048 | 0.63 | 0.83 | 0.67 | 0.66 | 0.67 | 0.11 | 0.09 | 0.04 | 0.06 |
| 2400 | 658.2 | 33.295 | 0.68 | 0.87 | 0.66 | 0.65 | 0.68 | 0.07 | 0.06 | 0.04 | 0.05 |
| 2440 | 711.0 | 33.908 | 0.61 | 0.81 | 0.59 | 0.56 | 0.60 | 0.18 | 0.12 | 0.09 | 0.10 |
| 2480 | 706.3 | 33.520 | 0.64 | 0.85 | 0.62 | 0.61 | 0.64 | 0.10 | 0.06 | 0.05 | 0.08 |
| 2520 | 724.6 | 33.404 | 0.64 | 0.83 | 0.63 | 0.61 | 0.64 | 0.17 | 0.11 | 0.09 | 0.12 |
| 2560 | 756.0 | 33.331 | 0.54 | 0.76 | 0.60 | 0.58 | 0.60 | 0.69 | 0.29 | 0.11 | 0.12 |
| 2600 | 788.0 | 34.646 | 0.42 | 0.63 | 0.54 | 0.50 | 0.51 | 1.04 | 0.63 | 0.29 | 0.25 |
| 2640 | 783.9 | 34.553 | 0.42 | 0.63 | 0.54 | 0.49 | 0.51 | 1.29 | 0.86 | 0.34 | 0.34 |
| 2680 | 850.9 | 35.471 | 0.29 | 0.51 | 0.48 | 0.44 | 0.43 | 2.67 | 1.86 | 0.49 | 0.55 |
| 2720 | 901.5 | 36.091 | 0.26 | 0.43 | 0.42 | 0.35 | 0.37 | 3.69 | 2.16 | 0.93 | 0.72 |
| 2760 | 944.0 | 37.496 | 0.11 | 0.26 | 0.19 | 0.16 | 0.17 | 4.84 | 2.26 | 2.96 | 3.59 |
| 2800 | 1008.9 | 38.054 | 0.07 | 0.08 | 0.04 | 0.03 | 0.04 | 9.21 | 5.72 | 7.00 | 9.66 |
| 2840 | 998.6 | 37.647 | 0.04 | 0.13 | -0.01 | 0.01 | 0.02 | 11.25 | 7.84 | 13.17 | 9.94 |
| 2880 | 1043.4 | 38.030 | 0.02 | 0.06 | 0.02 | 0.02 | 0.02 | 11.38 | 8.39 | 14.56 | 12.20 |
| 2920 | 1038.5 | 37.801 | 0.01 | 0.06 | 0.02 | 0.03 | 0.03 | 11.05 | 5.10 | 17.12 | 14.66 |
| 2960 | 1102.4 | 39.160 | 0.05 | 0.06 | 0.00 | 0.00 | 0.01 | 13.84 | 7.80 | 15.88 | 16.39 |

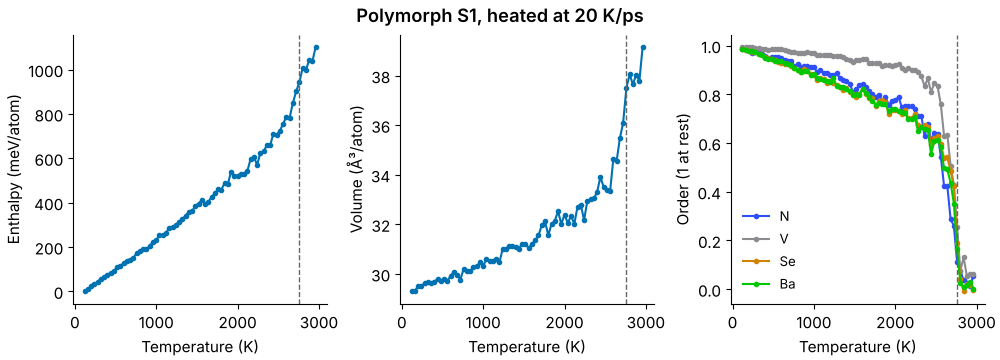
The enthalpy (from the first point), volume and each element's order as polymorph S1 is heated at 20 K/ps in the learned potential. The dashed line, at 2760 K, is where the order's mean over the atoms falls under 0.25 for good.

Heated at 20 K/ps, the crystal lost its order at about 2760 K and flowed from there. A perfect crystal with no surface superheats at this rate, so it would melt below where it flowed.

Another run, with the order's mean over the atoms, and the least move among the elements:

| T (K) | Enthalpy (meV/atom) | V (Å³/atom) | Mean order | Move |
| --- | --- | --- | --- | --- |
| 120 | 0.0 | 29.358 | 0.99 | 0.00 |
| 160 | 11.0 | 29.379 | 0.98 | 0.00 |
| 200 | 20.4 | 29.466 | 0.98 | 0.00 |
| 240 | 29.6 | 29.567 | 0.98 | 0.00 |
| 280 | 41.1 | 29.560 | 0.97 | 0.00 |
| 320 | 52.1 | 29.596 | 0.97 | 0.00 |
| 360 | 60.6 | 29.624 | 0.97 | 0.00 |
| 400 | 71.2 | 29.685 | 0.96 | 0.00 |
| 440 | 85.6 | 29.616 | 0.95 | 0.00 |
| 480 | 92.9 | 29.824 | 0.95 | 0.00 |
| 520 | 108.3 | 29.848 | 0.94 | 0.00 |
| 560 | 118.7 | 29.908 | 0.93 | 0.00 |
| 600 | 132.4 | 29.932 | 0.93 | 0.00 |
| 640 | 135.6 | 29.962 | 0.93 | 0.00 |
| 680 | 144.1 | 30.007 | 0.93 | 0.00 |
| 720 | 161.6 | 30.192 | 0.92 | 0.00 |
| 760 | 157.8 | 30.112 | 0.92 | 0.00 |
| 800 | 179.4 | 30.310 | 0.91 | 0.00 |
| 840 | 205.3 | 30.228 | 0.90 | 0.00 |
| 880 | 209.7 | 30.517 | 0.90 | 0.00 |
| 920 | 211.4 | 30.406 | 0.90 | 0.00 |
| 960 | 226.5 | 30.359 | 0.90 | 0.00 |
| 1000 | 248.7 | 30.534 | 0.89 | 0.00 |
| 1040 | 243.0 | 30.462 | 0.89 | 0.00 |
| 1080 | 264.2 | 30.612 | 0.88 | 0.00 |
| 1120 | 275.6 | 30.860 | 0.87 | 0.00 |
| 1160 | 280.6 | 30.565 | 0.86 | 0.00 |
| 1200 | 289.0 | 30.687 | 0.87 | 0.01 |
| 1240 | 296.2 | 30.634 | 0.86 | 0.01 |
| 1280 | 311.4 | 30.808 | 0.86 | 0.00 |
| 1320 | 331.6 | 31.018 | 0.85 | 0.01 |
| 1360 | 335.6 | 30.797 | 0.85 | 0.00 |
| 1400 | 348.1 | 30.884 | 0.84 | 0.01 |
| 1440 | 356.9 | 30.736 | 0.84 | 0.01 |
| 1480 | 352.8 | 30.910 | 0.84 | 0.00 |
| 1520 | 379.4 | 30.961 | 0.83 | 0.01 |
| 1560 | 406.3 | 31.104 | 0.81 | 0.00 |
| 1600 | 413.9 | 31.686 | 0.80 | 0.01 |
| 1640 | 412.6 | 31.208 | 0.81 | 0.01 |
| 1680 | 425.2 | 31.414 | 0.80 | 0.01 |
| 1720 | 414.3 | 31.431 | 0.81 | 0.01 |
| 1760 | 431.8 | 31.188 | 0.81 | 0.01 |
| 1800 | 458.6 | 31.646 | 0.80 | 0.01 |
| 1840 | 484.2 | 31.586 | 0.78 | 0.01 |
| 1880 | 478.7 | 32.042 | 0.79 | 0.01 |
| 1920 | 504.9 | 31.922 | 0.78 | 0.01 |
| 1960 | 509.4 | 32.098 | 0.78 | 0.01 |
| 2000 | 528.9 | 32.339 | 0.77 | 0.02 |
| 2040 | 544.1 | 32.365 | 0.73 | 0.01 |
| 2080 | 540.1 | 32.244 | 0.75 | 0.01 |
| 2120 | 591.6 | 32.456 | 0.72 | 0.02 |
| 2160 | 597.1 | 32.484 | 0.72 | 0.01 |
| 2200 | 585.6 | 32.343 | 0.73 | 0.02 |
| 2240 | 646.8 | 33.058 | 0.63 | 0.08 |
| 2280 | 627.8 | 33.127 | 0.66 | 0.06 |
| 2320 | 645.9 | 33.162 | 0.67 | 0.07 |
| 2360 | 641.8 | 32.762 | 0.70 | 0.06 |
| 2400 | 644.0 | 33.044 | 0.68 | 0.04 |
| 2440 | 642.7 | 32.889 | 0.70 | 0.04 |
| 2480 | 686.0 | 32.694 | 0.67 | 0.05 |
| 2520 | 749.4 | 33.937 | 0.57 | 0.09 |
| 2560 | 781.9 | 34.658 | 0.59 | 0.09 |
| 2600 | 767.8 | 34.608 | 0.57 | 0.16 |
| 2640 | 784.6 | 34.171 | 0.53 | 0.15 |
| 2680 | 807.9 | 34.875 | 0.50 | 0.32 |
| 2720 | 882.2 | 35.808 | 0.37 | 1.00 |
| 2760 | 979.0 | 37.939 | 0.16 | 3.43 |
| 2800 | 1014.0 | 38.467 | 0.04 | 5.71 |
| 2840 | 1049.6 | 38.855 | 0.02 | 6.52 |
| 2880 | 1061.9 | 38.920 | 0.02 | 7.26 |
| 2920 | 1024.6 | 39.325 | 0.03 | 6.91 |
| 2960 | 1077.5 | 39.773 | 0.02 | 7.90 |

Another run, with the order's mean over the atoms, and the least move among the elements:

| T (K) | Enthalpy (meV/atom) | V (Å³/atom) | Mean order | Move |
| --- | --- | --- | --- | --- |
| 120 | 0.0 | 29.393 | 0.99 | 0.00 |
| 160 | 10.9 | 29.413 | 0.98 | 0.00 |
| 200 | 21.0 | 29.507 | 0.98 | 0.00 |
| 240 | 31.1 | 29.489 | 0.98 | 0.00 |
| 280 | 37.9 | 29.567 | 0.97 | 0.00 |
| 320 | 52.6 | 29.509 | 0.97 | 0.00 |
| 360 | 60.5 | 29.688 | 0.97 | 0.00 |
| 400 | 71.7 | 29.633 | 0.96 | 0.00 |
| 440 | 85.1 | 29.626 | 0.95 | 0.00 |
| 480 | 93.9 | 29.739 | 0.95 | 0.00 |
| 520 | 104.4 | 29.920 | 0.95 | 0.00 |
| 560 | 120.8 | 29.950 | 0.94 | 0.00 |
| 600 | 123.3 | 29.836 | 0.94 | 0.00 |
| 640 | 130.3 | 29.813 | 0.94 | 0.00 |
| 680 | 150.9 | 29.993 | 0.93 | 0.00 |
| 720 | 158.2 | 29.964 | 0.92 | 0.00 |
| 760 | 167.0 | 30.045 | 0.92 | 0.00 |
| 800 | 185.6 | 30.122 | 0.92 | 0.00 |
| 840 | 187.3 | 30.291 | 0.91 | 0.00 |
| 880 | 191.4 | 30.313 | 0.91 | 0.00 |
| 920 | 210.6 | 30.153 | 0.90 | 0.00 |
| 960 | 222.6 | 30.512 | 0.90 | 0.00 |
| 1000 | 240.1 | 30.372 | 0.89 | 0.00 |
| 1040 | 243.3 | 30.382 | 0.89 | 0.00 |
| 1080 | 256.3 | 30.514 | 0.88 | 0.00 |
| 1120 | 274.9 | 30.820 | 0.87 | 0.00 |
| 1160 | 277.3 | 30.815 | 0.87 | 0.00 |
| 1200 | 287.1 | 30.706 | 0.87 | 0.00 |
| 1240 | 292.6 | 30.940 | 0.87 | 0.00 |
| 1280 | 314.0 | 30.832 | 0.85 | 0.00 |
| 1320 | 342.0 | 31.207 | 0.85 | 0.01 |
| 1360 | 336.9 | 31.164 | 0.85 | 0.01 |
| 1400 | 347.8 | 31.098 | 0.84 | 0.01 |
| 1440 | 354.5 | 30.764 | 0.83 | 0.00 |
| 1480 | 359.3 | 30.902 | 0.83 | 0.01 |
| 1520 | 371.9 | 31.092 | 0.83 | 0.00 |
| 1560 | 381.5 | 30.960 | 0.82 | 0.01 |
| 1600 | 390.3 | 31.239 | 0.82 | 0.01 |
| 1640 | 411.0 | 31.200 | 0.81 | 0.01 |
| 1680 | 431.9 | 31.311 | 0.80 | 0.01 |
| 1720 | 448.7 | 31.495 | 0.80 | 0.01 |
| 1760 | 465.4 | 31.991 | 0.79 | 0.01 |
| 1800 | 481.7 | 31.916 | 0.78 | 0.01 |
| 1840 | 482.5 | 32.088 | 0.78 | 0.01 |
| 1880 | 486.3 | 31.943 | 0.77 | 0.02 |
| 1920 | 506.1 | 31.989 | 0.76 | 0.02 |
| 1960 | 528.9 | 32.204 | 0.75 | 0.02 |
| 2000 | 519.8 | 31.970 | 0.75 | 0.02 |
| 2040 | 528.3 | 32.218 | 0.75 | 0.02 |
| 2080 | 549.7 | 32.227 | 0.73 | 0.03 |
| 2120 | 587.5 | 32.460 | 0.72 | 0.01 |
| 2160 | 601.2 | 32.879 | 0.71 | 0.03 |
| 2200 | 614.0 | 32.793 | 0.69 | 0.04 |
| 2240 | 621.3 | 32.953 | 0.68 | 0.05 |
| 2280 | 623.1 | 33.068 | 0.67 | 0.05 |
| 2320 | 621.8 | 32.515 | 0.70 | 0.05 |
| 2360 | 643.4 | 33.053 | 0.68 | 0.05 |
| 2400 | 663.4 | 33.127 | 0.66 | 0.05 |
| 2440 | 712.9 | 33.471 | 0.63 | 0.06 |
| 2480 | 725.4 | 33.867 | 0.59 | 0.07 |
| 2520 | 710.9 | 33.618 | 0.65 | 0.05 |
| 2560 | 742.2 | 33.739 | 0.60 | 0.12 |
| 2600 | 764.4 | 34.171 | 0.56 | 0.14 |
| 2640 | 781.9 | 34.467 | 0.55 | 0.19 |
| 2680 | 844.8 | 35.215 | 0.48 | 0.23 |
| 2720 | 830.8 | 34.485 | 0.48 | 0.40 |
| 2760 | 874.0 | 35.225 | 0.32 | 0.78 |
| 2800 | 947.1 | 36.778 | 0.11 | 4.44 |
| 2840 | 1005.4 | 37.393 | 0.01 | 8.23 |
| 2880 | 1008.1 | 37.853 | 0.00 | 6.86 |
| 2920 | 1064.7 | 38.477 | 0.01 | 6.91 |
| 2960 | 1081.4 | 38.656 | 0.01 | 7.70 |
| 3000 | 1081.5 | 38.715 | 0.01 | 11.00 |

Read in the same way, the runs give:

| Run | Order lost (K) | Flows (K) |
| --- | --- | --- |
| 1 | 2760 | 2760 |
| 2 | 2760 | 2760 |
| 3 | 2800 | 2800 |

Over 3 independent heating runs the order was lost at 2773 ± 20 K. That error is the runs' scatter, and leaves out the potential's own. It is the standard error of the mean, or half the step between rows if that is larger.

### The crystal beside its own melt

A second copy of the box was melted, and cooled to 1960 K. That melt and the crystal were each followed there for 8 ps at zero pressure. The enthalpy is from the crystal at rest. Errors are from five blocks, and are doubled, since blocks so short are correlated.

|  | Enthalpy (meV/atom) | V (Å³/atom) |
| --- | --- | --- |
| Crystal | 542.6 ± 18.0 | 31.962 ± 0.191 |
| Melt | 745.8 ± 4.3 | 34.388 ± 0.365 |

So the heat of melting at that temperature is 745.8 − 542.6 = 203 ± 19 meV per atom, and the volume changes by 34.388/31.962 − 1 = 8%. A melt that is thick at that temperature may not have had time to settle, which those errors leave out.

A surface takes away the barrier to melting, so such a melt was stacked on a slab of the crystal 34.4 Å thick, cut across the c axis where that leaves the least dipole. That gave 648 atoms, 54.6 Å long, with two interfaces of 403 Å². Copies settled for 4 ps at each temperature and then ran for 40 ps at zero pressure. Melting takes up heat and freezing gives it out, so the enthalpy shows which side grows. The table has it in meV per atom, from the mean of each run's first three values.

| Time (ps) | 1570 K | 1760 K | 1960 K | 2160 K | 2350 K | 2550 K |
| --- | --- | --- | --- | --- | --- | --- |
| 1 | 9.3 | 4.9 | 3.1 | 7.3 | 8.0 | -20.1 |
| 3 | -2.8 | 4.6 | 2.7 | -9.9 | -2.8 | 2.4 |
| 5 | -6.5 | -9.5 | -5.8 | 2.6 | -5.3 | 17.7 |
| 7 | -13.8 | -2.3 | -6.9 | 4.8 | -3.3 | 46.1 |
| 9 | -2.8 | -13.0 | -5.2 | 1.4 | 4.0 | 79.5 |
| 11 | -7.2 | -6.5 | -22.9 | -0.7 | 24.7 | 85.9 |
| 13 | -18.9 | -18.2 | -4.0 | -4.4 | 23.2 | 74.8 |
| 15 | -14.4 | -21.1 | -7.3 | 10.1 | 28.2 | 101.2 |
| 17 | -26.9 | -23.9 | -10.5 | 6.2 | 14.9 | 113.1 |
| 19 | -20.2 | -28.8 | -1.6 | -7.3 | 26.0 | 108.2 |
| 21 | -33.7 | -25.4 | -2.5 | 8.0 | 40.5 | 82.4 |
| 23 | -33.5 | -35.9 | -16.7 | -4.5 | 38.0 | 84.5 |
| 25 | -34.0 | -28.3 | -18.9 | 22.8 | 39.9 | 98.9 |
| 27 | -41.4 | -26.3 | -10.7 | -1.0 | 39.4 | 93.3 |
| 29 | -46.0 | -22.9 | -4.6 | -8.8 | 56.3 | 108.8 |
| 31 | -44.8 | -40.6 | 7.2 | -4.0 | 29.9 | 86.9 |
| 33 | -39.4 | -40.3 | -10.3 | -5.1 | 40.2 | 98.2 |
| 35 | -46.4 | -40.5 | -26.5 | 2.3 | 25.5 | 113.2 |
| 37 | -41.5 | -48.0 | -24.8 | 5.6 | 15.8 | 88.3 |
| 39 | -48.6 | -53.4 | -10.1 | 1.8 | 32.0 | 87.0 |

The mean of the last three values, over the heat of melting of 203 meV per atom, is the run's rise, which is about the share of the box that melted between those times. It misses what melted sooner, so it can be small in a hot run whose slab has gone. Its error is from the scatter between successive values, taken 1.6 times since they are correlated. The table also gives the share of each element's atoms in the slab that ended within 1.5 Å of where they began, and the share of the melt's atoms within 0.7 Å of the crystal's lattice, carried on beyond its faces, at the start and at the end. A run melts if its rise is over 6% and over twice its error. If instead no element kept 30% of its places, its slab counts as gone, by melting while it settled, provided that a colder run melted. Otherwise it has only left its places, as sliding would do too. It grows if half the melt ends on the lattice, or if the enthalpy fell by 6% and the share on the lattice rose by 10 points, since a cold melt also gives out heat by relaxing.

| T (K) | Rise (%) | N kept (%) | V kept (%) | Se kept (%) | Ba kept (%) | Melt on the lattice (%) | Verdict |
| --- | --- | --- | --- | --- | --- | --- | --- |
| 1570 | -22 ± 3 | 100 | 100 | 99 | 99 | 6 to 10 | steady |
| 1760 | -23 ± 3 | 100 | 100 | 100 | 99 | 2 to 16 | grows |
| 1960 | -10 ± 5 | 97 | 100 | 87 | 84 | 1 to 10 | steady |
| 2160 | 2 ± 5 | 50 | 53 | 72 | 71 | 5 to 3 | steady |
| 2350 | 12 ± 6 | 3 | 0 | 1 | 2 | 1 to 2 | melts |
| 2550 | 47 ± 8 | 1 | 0 | 0 | 0 | 1 to 2 | melts |

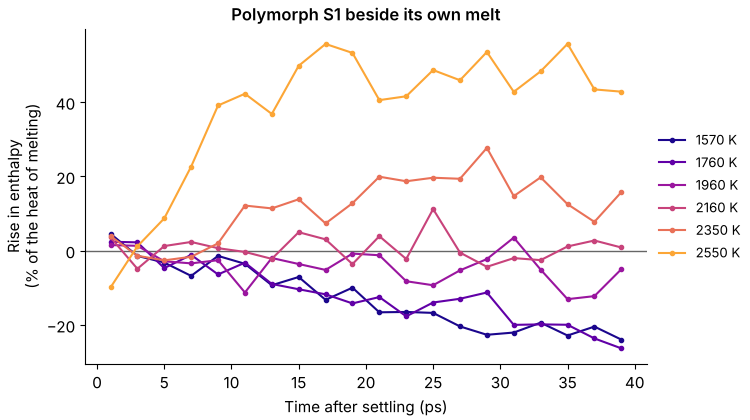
The enthalpy of a box of polymorph S1 and its melt against time, at 6 temperatures, from each run's start and as a share of the heat of melting. A rising line is melting, and a falling one is growth or a relaxing melt. A level line is a slab that neither melts nor grows, or one that has already gone.

Beside its own melt it grew at 1760 K and melted from 2350 K, so the potential's melting point lies between the two. A complex crystal grows far more slowly than it melts, and a slab this thin can melt a little below the bulk. This is melting to a liquid of the same composition, and a real sample may first split into other compounds, which takes longer than any of these runs.

### Runs at fixed temperatures

Independent runs began from the crystal at rest. Each settled for 10 ps and was measured for 20 ps at zero pressure, and then ran for 20 ps in its mean cell with a weak thermostat, so that the vibrations are undisturbed. The temperatures were chosen from the runs above. The enthalpy is measured from the crystal at rest, and errors are from five blocks.

| T set (K) | T found (K) | Enthalpy (meV/atom) | V (Å³/atom) | a (Å) | b (Å) | c (Å) | α (°) | β (°) | γ (°) |
| --- | --- | --- | --- | --- | --- | --- | --- | --- | --- |
| 300 | 301 | 78.3 ± 0.8 | 29.592 ± 0.011 | 6.418 ± 0.002 | 6.657 ± 0.004 | 16.650 ± 0.008 | 93.10 ± 0.09 | 89.97 ± 0.11 | 89.84 ± 0.05 |
| 750 | 756 | 199.5 ± 2.3 | 30.140 ± 0.033 | 6.447 ± 0.003 | 6.692 ± 0.009 | 16.801 ± 0.017 | 93.56 ± 0.18 | 89.81 ± 0.05 | 89.95 ± 0.16 |
| 1225 | 1209 | 326.3 ± 2.5 | 30.856 ± 0.056 | 6.476 ± 0.005 | 6.743 ± 0.017 | 16.993 ± 0.031 | 93.35 ± 0.34 | 90.14 ± 0.08 | 90.06 ± 0.18 |
| 1700 | 1675 | 461.6 ± 3.6 | 31.529 ± 0.077 | 6.491 ± 0.008 | 6.845 ± 0.025 | 17.079 ± 0.055 | 93.94 ± 0.29 | 89.80 ± 0.19 | 89.21 ± 0.35 |
| 2150 | 2148 | 620.8 ± 3.8 | 32.591 ± 0.123 | 6.550 ± 0.018 | 6.888 ± 0.029 | 17.393 ± 0.050 | 94.25 ± 0.18 | 89.81 ± 0.23 | 89.68 ± 0.22 |

A run that is still changing shows a drift. These are successive tenths of each measured stretch, as the enthalpy in meV per atom and V in Å³ per atom.

| Tenth | 300 K | 750 K | 1225 K | 1700 K | 2150 K |
| --- | --- | --- | --- | --- | --- |
| 1 | 80.8, 29.562 | 196.3, 30.249 | 325.4, 30.674 | 439.6, 31.448 | 619.6, 32.670 |
| 2 | 75.8, 29.644 | 194.4, 30.069 | 328.6, 30.793 | 461.0, 31.644 | 604.3, 32.520 |
| 3 | 78.3, 29.634 | 198.2, 30.185 | 327.7, 30.858 | 476.3, 31.771 | 618.7, 32.711 |
| 4 | 77.5, 29.624 | 195.5, 30.100 | 317.6, 30.781 | 455.0, 31.701 | 612.5, 32.461 |
| 5 | 78.6, 29.567 | 200.9, 30.224 | 327.1, 30.995 | 454.4, 31.152 | 613.2, 32.704 |
| 6 | 77.2, 29.595 | 205.5, 30.222 | 328.5, 30.648 | 463.7, 31.360 | 652.9, 33.164 |
| 7 | 81.4, 29.591 | 195.2, 30.186 | 318.5, 31.033 | 474.0, 31.754 | 620.0, 32.226 |
| 8 | 81.1, 29.581 | 195.8, 30.119 | 321.0, 31.098 | 470.6, 31.385 | 615.2, 32.109 |
| 9 | 78.2, 29.575 | 206.7, 30.038 | 332.1, 30.865 | 450.3, 31.465 | 621.8, 32.482 |
| 10 | 74.4, 29.546 | 206.3, 30.005 | 336.5, 30.815 | 471.5, 31.608 | 630.2, 32.864 |

Straight lines were put through the runs at 300, 750, 1225 and 1700 K. They take the two coldest runs, and further ones for as long as the framework stands, no element diffuses and the relaxed frame stays within 3 meV per atom of the coldest's (below). A line's slope is Σ (T − T̄) y / Σ (T − T̄)², where T is the temperature found and Σ (T − T̄)² = 1046573 K². With y = ln V, the volume's expansion is 48.883/1046573 = 47 ± 2 × 10⁻⁶/K. The same for a, b and c gives 8 ± 1, 20 ± 3 and 19 ± 2 × 10⁻⁶/K. With y the enthalpy in meV, the heat capacity is 292101/1046573 = 0.2791 meV/K per atom, or 3.24 ± 0.04 k. The errors are from the blocks' errors, or from the points' scatter about the line where that is larger. These are means over that range with classical nuclei, and a classical harmonic crystal has exactly 3 k.

### Whether it survives

The last frame of each run was relaxed at 0 K, cell and all. A crystal that only vibrated returns to its starting energy, one that gathered defects ends above it, and an end below it is a lower structure or distortion that this box can hold. The framework counts as standing if the order's mean over the atoms is over 0.2 and some element's is over 0.3.

| T (K) | N order | V order | Se order | Ba order | Mean order | Relaxed energy (meV/atom) | Relaxed V (Å³/atom) | Atoms off their sites |
| --- | --- | --- | --- | --- | --- | --- | --- | --- |
| 300 | 0.97 | 0.99 | 0.96 | 0.97 | 0.97 | 0.0 | 29.232 | 0 |
| 750 | 0.93 | 0.97 | 0.91 | 0.91 | 0.92 | 0.0 | 29.233 | 0 |
| 1225 | 0.88 | 0.96 | 0.86 | 0.85 | 0.87 | 0.0 | 29.233 | 0 |
| 1700 | 0.83 | 0.94 | 0.79 | 0.79 | 0.81 | 0.1 | 29.228 | 0 |
| 2150 | 0.74 | 0.88 | 0.72 | 0.71 | 0.73 | 3.3 | 29.259 | 1 N, 1 V, 1 Se |

The framework stood for 50 ps at 300, 750, 1225, 1700 and 2150 K. Relaxed at 0 K, the last frame from 300, 750, 1225 and 1700 K returned to the starting structure. That from 2150 K ended 3.3 meV per atom above the starting structure, with 3 atoms more than 0.7 Å from any starting site of their element. No element's own diffusion was resolved while the framework stood.

### Thermal motion

The atoms' paths were followed over the last 40 ps of each run.

The mean squared displacement of N, in Å²:

| Time (ps) | 300 K | 750 K | 1225 K | 1700 K | 2150 K |
| --- | --- | --- | --- | --- | --- |
| 0.05 | 0.055 | 0.141 | 0.233 | 0.328 | 0.415 |
| 0.10 | 0.073 | 0.190 | 0.318 | 0.476 | 0.625 |
| 0.15 | 0.070 | 0.182 | 0.310 | 0.491 | 0.682 |
| 0.25 | 0.087 | 0.218 | 0.366 | 0.560 | 0.810 |
| 0.45 | 0.088 | 0.210 | 0.366 | 0.563 | 0.904 |
| 0.75 | 0.088 | 0.195 | 0.340 | 0.523 | 0.904 |
| 1.35 | 0.078 | 0.191 | 0.319 | 0.498 | 0.859 |
| 2.30 | 0.081 | 0.180 | 0.318 | 0.507 | 0.918 |
| 4.00 | 0.081 | 0.199 | 0.346 | 0.520 | 0.967 |
| 6.00 | 0.078 | 0.197 | 0.319 | 0.516 | 1.075 |
| 8.00 | 0.073 | 0.190 | 0.354 | 0.547 | 1.083 |
| 10.00 | 0.083 | 0.187 | 0.351 | 0.525 | 1.168 |
| 12.00 | 0.071 | 0.192 | 0.320 | 0.509 | 1.182 |
| 14.00 | 0.074 | 0.190 | 0.343 | 0.527 | 1.348 |
| 16.00 | 0.073 | 0.184 | 0.375 | 0.524 | 1.414 |

The mean squared displacement of V, in Å²:

| Time (ps) | 300 K | 750 K | 1225 K | 1700 K | 2150 K |
| --- | --- | --- | --- | --- | --- |
| 0.05 | 0.019 | 0.049 | 0.081 | 0.119 | 0.152 |
| 0.10 | 0.031 | 0.082 | 0.138 | 0.216 | 0.292 |
| 0.15 | 0.035 | 0.091 | 0.158 | 0.255 | 0.357 |
| 0.25 | 0.044 | 0.107 | 0.188 | 0.301 | 0.448 |
| 0.45 | 0.045 | 0.109 | 0.202 | 0.322 | 0.536 |
| 0.75 | 0.047 | 0.099 | 0.177 | 0.278 | 0.516 |
| 1.35 | 0.034 | 0.090 | 0.153 | 0.246 | 0.456 |
| 2.30 | 0.037 | 0.085 | 0.150 | 0.250 | 0.507 |
| 4.00 | 0.039 | 0.106 | 0.184 | 0.270 | 0.542 |
| 6.00 | 0.042 | 0.093 | 0.154 | 0.270 | 0.593 |
| 8.00 | 0.038 | 0.092 | 0.177 | 0.290 | 0.585 |
| 10.00 | 0.043 | 0.089 | 0.187 | 0.278 | 0.554 |
| 12.00 | 0.038 | 0.093 | 0.168 | 0.258 | 0.580 |
| 14.00 | 0.037 | 0.099 | 0.163 | 0.275 | 0.636 |
| 16.00 | 0.035 | 0.091 | 0.180 | 0.291 | 0.677 |

The mean squared displacement of Se, in Å²:

| Time (ps) | 300 K | 750 K | 1225 K | 1700 K | 2150 K |
| --- | --- | --- | --- | --- | --- |
| 0.05 | 0.022 | 0.053 | 0.086 | 0.118 | 0.152 |
| 0.10 | 0.064 | 0.156 | 0.255 | 0.352 | 0.460 |
| 0.15 | 0.087 | 0.217 | 0.371 | 0.522 | 0.703 |
| 0.25 | 0.076 | 0.198 | 0.370 | 0.554 | 0.805 |
| 0.45 | 0.077 | 0.190 | 0.366 | 0.547 | 0.827 |
| 0.75 | 0.077 | 0.181 | 0.307 | 0.455 | 0.733 |
| 1.35 | 0.068 | 0.172 | 0.299 | 0.449 | 0.700 |
| 2.30 | 0.064 | 0.158 | 0.289 | 0.440 | 0.721 |
| 4.00 | 0.075 | 0.180 | 0.322 | 0.476 | 0.762 |
| 6.00 | 0.068 | 0.170 | 0.298 | 0.466 | 0.778 |
| 8.00 | 0.067 | 0.170 | 0.322 | 0.492 | 0.772 |
| 10.00 | 0.071 | 0.173 | 0.321 | 0.464 | 0.733 |
| 12.00 | 0.067 | 0.172 | 0.312 | 0.480 | 0.796 |
| 14.00 | 0.065 | 0.171 | 0.312 | 0.492 | 0.842 |
| 16.00 | 0.063 | 0.168 | 0.330 | 0.469 | 0.868 |

The mean squared displacement of Ba, in Å²:

| Time (ps) | 300 K | 750 K | 1225 K | 1700 K | 2150 K |
| --- | --- | --- | --- | --- | --- |
| 0.05 | 0.013 | 0.032 | 0.052 | 0.072 | 0.092 |
| 0.10 | 0.042 | 0.106 | 0.173 | 0.241 | 0.308 |
| 0.15 | 0.071 | 0.179 | 0.299 | 0.422 | 0.548 |
| 0.25 | 0.091 | 0.236 | 0.423 | 0.621 | 0.852 |
| 0.45 | 0.066 | 0.161 | 0.323 | 0.516 | 0.814 |
| 0.75 | 0.072 | 0.174 | 0.307 | 0.455 | 0.727 |
| 1.35 | 0.059 | 0.154 | 0.278 | 0.427 | 0.682 |
| 2.30 | 0.062 | 0.147 | 0.274 | 0.429 | 0.697 |
| 4.00 | 0.068 | 0.172 | 0.306 | 0.457 | 0.730 |
| 6.00 | 0.067 | 0.155 | 0.290 | 0.462 | 0.759 |
| 8.00 | 0.063 | 0.159 | 0.312 | 0.477 | 0.729 |
| 10.00 | 0.068 | 0.166 | 0.320 | 0.453 | 0.732 |
| 12.00 | 0.065 | 0.160 | 0.306 | 0.449 | 0.751 |
| 14.00 | 0.065 | 0.158 | 0.294 | 0.456 | 0.731 |
| 16.00 | 0.062 | 0.159 | 0.301 | 0.455 | 0.740 |

U is the variance of an atom's position along one direction, for the atoms that kept to one site, with their mean position over each picosecond within 1 Å of it, and B = 8π²U is the thermal factor that diffraction would measure. Their errors are from the scatter among copies of one site, and from how far the run was off its temperature, and are doubled, since the copies don't move independently. The counts and the furthest move compare an atom's mean position in the last picosecond with that in the first, so they leave out vibration and fast turning. D is a sixth of the slope of the mean squared displacement, between a tenth and four tenths of the run. It is resolved if it's over three times its error, from resampling the atoms, and ten atoms went beyond 2 Å, or if it's over twice its error and five went beyond 6 Å. The element then diffuses if two went beyond 6 Å, and otherwise D is an upper limit. Short of that, it changes place if any atom went beyond 2 Å, and strays if over a quarter of its atoms didn't keep to one site. Otherwise it vibrates, off its site if half its atoms ended over 0.5 Å from any.

| T (K) | Element | Atoms | Kept one site | Median from a site (Å) | U (Å²) | B (Å²) | Over 2 Å | Over 6 Å | Furthest (Å) | D (cm²/s) | Verdict |
| --- | --- | --- | --- | --- | --- | --- | --- | --- | --- | --- | --- |
| 300 | N | 36 | 36 | 0.09 | 0.0134 ± 0.0003 | 1.06 ± 0.02 | 0 | 0 | 0.1 | not resolved | vibrates |
| 300 | V | 18 | 18 | 0.05 | 0.0066 ± 0.0003 | 0.52 ± 0.02 | 0 | 0 | 0.1 | not resolved | vibrates |
| 300 | Se | 72 | 72 | 0.03 | 0.0113 ± 0.0002 | 0.89 ± 0.02 | 0 | 0 | 0.1 | not resolved | vibrates |
| 300 | Ba | 90 | 90 | 0.03 | 0.0108 ± 0.0002 | 0.85 ± 0.01 | 0 | 0 | 0.1 | not resolved | vibrates |
| 750 | N | 36 | 36 | 0.09 | 0.0324 ± 0.0007 | 2.56 ± 0.06 | 0 | 0 | 0.2 | not resolved | vibrates |
| 750 | V | 18 | 18 | 0.04 | 0.0157 ± 0.0004 | 1.24 ± 0.03 | 0 | 0 | 0.1 | not resolved | vibrates |
| 750 | Se | 72 | 72 | 0.04 | 0.0286 ± 0.0006 | 2.26 ± 0.05 | 0 | 0 | 0.1 | not resolved | vibrates |
| 750 | Ba | 90 | 90 | 0.07 | 0.0272 ± 0.0006 | 2.14 ± 0.04 | 0 | 0 | 0.2 | not resolved | vibrates |
| 1225 | N | 36 | 36 | 0.13 | 0.0559 ± 0.0017 | 4.41 ± 0.13 | 0 | 0 | 0.2 | not resolved | vibrates |
| 1225 | V | 18 | 18 | 0.06 | 0.0283 ± 0.0009 | 2.24 ± 0.07 | 0 | 0 | 0.2 | not resolved | vibrates |
| 1225 | Se | 72 | 72 | 0.07 | 0.0526 ± 0.0017 | 4.16 ± 0.13 | 0 | 0 | 0.3 | not resolved | vibrates |
| 1225 | Ba | 90 | 90 | 0.08 | 0.0502 ± 0.0015 | 3.97 ± 0.12 | 0 | 0 | 0.3 | not resolved | vibrates |
| 1700 | N | 36 | 36 | 0.15 | 0.0869 ± 0.0029 | 6.86 ± 0.23 | 0 | 0 | 0.4 | not resolved | vibrates |
| 1700 | V | 18 | 18 | 0.11 | 0.0459 ± 0.0016 | 3.62 ± 0.13 | 0 | 0 | 0.2 | not resolved | vibrates |
| 1700 | Se | 72 | 72 | 0.09 | 0.0793 ± 0.0027 | 6.26 ± 0.21 | 0 | 0 | 0.5 | not resolved | vibrates |
| 1700 | Ba | 90 | 90 | 0.11 | 0.0768 ± 0.0026 | 6.07 ± 0.20 | 0 | 0 | 0.5 | not resolved | vibrates |
| 2150 | N | 36 | 25 | 0.19 | 0.1360 ± 0.0057 | 10.74 ± 0.45 | 2 | 0 | 3.7 | not resolved | changes place |
| 2150 | V | 18 | 14 | 0.15 | 0.0784 ± 0.0052 | 6.19 ± 0.41 | 0 | 0 | 1.0 | not resolved | vibrates |
| 2150 | Se | 72 | 71 | 0.14 | 0.1207 ± 0.0026 | 9.53 ± 0.20 | 1 | 0 | 4.1 | not resolved | changes place |
| 2150 | Ba | 90 | 86 | 0.15 | 0.1183 ± 0.0022 | 9.34 ± 0.18 | 0 | 0 | 0.7 | not resolved | vibrates |

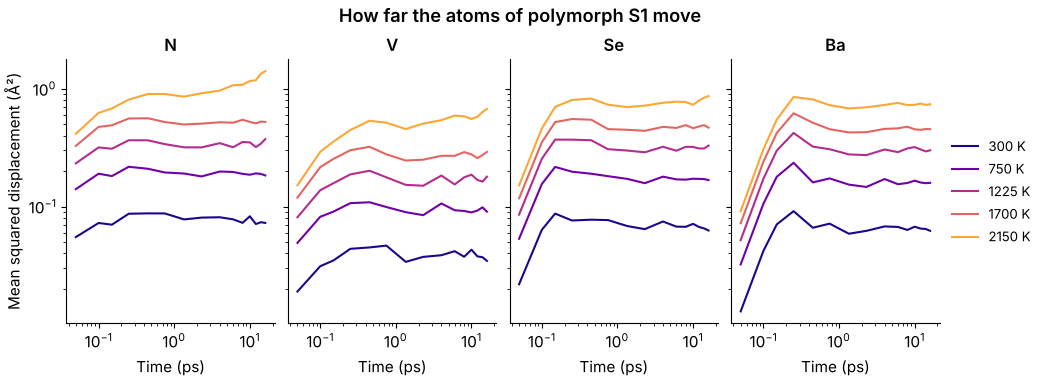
Each element's mean squared displacement against time in polymorph S1, with no defects put in. A level line is bounded motion, such as vibration or a group's turning, and one that keeps rising is hopping, diffusion or the sliding of layers or chains.

### Radial distributions

g(r) is the density of one element's atoms at a distance r from another's, over their mean density. It was gathered in the mean cell in steps of 0.05 Å, and is printed in steps of 0.1 Å from the first that isn't empty.

At 300 K:

| r (Å) | N–N | N–V | N–Se | N–Ba | V–V | V–Se | V–Ba | Se–Se | Se–Ba | Ba–Ba |
| --- | --- | --- | --- | --- | --- | --- | --- | --- | --- | --- |
| 1.65 | 0 | 5.93 | 0 | 0 | 0 | 0 | 0 | 0 | 0 | 0 |
| 1.75 | 0 | 44.03 | 0 | 0 | 0 | 0 | 0 | 0 | 0 | 0 |
| 1.85 | 0 | 40.68 | 0 | 0 | 0 | 0 | 0 | 0 | 0 | 0 |
| 1.95 | 0 | 29.75 | 0 | 0 | 0 | 0 | 0 | 0 | 0 | 0 |
| 2.05 | 0 | 4.75 | 0 | 0 | 0 | 0 | 0 | 0 | 0 | 0 |
| 2.15 | 0 | 0.31 | 0 | 0 | 0 | 0 | 0 | 0 | 0 | 0 |
| 2.25 | 0 | 0 | 0 | 0 | 0 | 0 | 0 | 0 | 0 | 0 |
| 2.35 | 0 | 0 | 0 | 0 | 0 | 0 | 0 | 0 | 0 | 0 |
| 2.45 | 0 | 0 | 0 | 0.02 | 0 | 0.59 | 0 | 0 | 0 | 0 |
| 2.55 | 0 | 0 | 0 | 0.31 | 0 | 3.85 | 0 | 0 | 0 | 0 |
| 2.65 | 0 | 0 | 0 | 2.22 | 0 | 4.40 | 0 | 0 | 0 | 0 |
| 2.75 | 0.06 | 0 | 0 | 5.06 | 0 | 1.32 | 0 | 0 | 0 | 0 |
| 2.85 | 1.62 | 0 | 0 | 4.82 | 0 | 0.15 | 0 | 0 | 0 | 0 |
| 2.95 | 8.91 | 0 | 0 | 2.78 | 0 | 0.01 | 0.03 | 0 | 0.14 | 0 |
| 3.05 | 13.95 | 0 | 0.01 | 1.71 | 0 | 0 | 0.75 | 0 | 2.09 | 0 |
| 3.15 | 10.80 | 0 | 0.20 | 2.13 | 0 | 0 | 2.66 | 0 | 7.12 | 0 |
| 3.25 | 6.43 | 0 | 1.10 | 2.12 | 0 | 0 | 2.30 | 0 | 8.99 | 0 |
| 3.35 | 1.95 | 0 | 2.39 | 1.74 | 0 | 0 | 2.17 | 0 | 6.32 | 0 |
| 3.45 | 0.48 | 0 | 1.97 | 1.20 | 0 | 0 | 4.19 | 0 | 3.34 | 0 |
| 3.55 | 0.03 | 0 | 0.68 | 0.58 | 0 | 0 | 5.53 | 0 | 1.66 | 0 |
| 3.65 | 0 | 0 | 0.47 | 0.35 | 2.05 | 0 | 3.75 | 0 | 0.83 | 0.03 |
| 3.75 | 0 | 0 | 0.82 | 0.33 | 21.09 | 0 | 1.65 | 0 | 0.42 | 0.26 |
| 3.85 | 0 | 0 | 0.93 | 0.43 | 15.49 | 0 | 0.99 | 0 | 0.18 | 0.49 |
| 3.95 | 0 | 0 | 0.97 | 0.46 | 0.73 | 0 | 1.49 | 0 | 0.08 | 0.56 |
| 4.05 | 0 | 0 | 1.50 | 0.43 | 0 | 0 | 2.06 | 0.01 | 0.03 | 0.50 |
| 4.15 | 0 | 0 | 1.79 | 0.19 | 0 | 0 | 1.78 | 0.16 | 0.01 | 0.78 |
| 4.25 | 0 | 0 | 1.41 | 0.06 | 0 | 0 | 1.41 | 0.64 | 0 | 1.32 |
| 4.35 | 0 | 0.01 | 1.35 | 0.01 | 0 | 0.07 | 1.24 | 2.04 | 0 | 2.00 |
| 4.45 | 0 | 0.11 | 1.47 | 0.02 | 0 | 0.30 | 0.81 | 3.99 | 0 | 3.44 |
| 4.55 | 0 | 0.92 | 1.75 | 0.09 | 0 | 1.11 | 0.36 | 5.85 | 0 | 4.71 |
| 4.65 | 0 | 3.05 | 1.78 | 0.34 | 0 | 2.59 | 0.10 | 6.49 | 0.01 | 5.47 |
| 4.75 | 0 | 5.31 | 1.33 | 1.19 | 0 | 3.71 | 0.01 | 5.37 | 0.02 | 4.95 |
| 4.85 | 0.01 | 6.54 | 0.86 | 1.86 | 0 | 2.86 | 0 | 3.27 | 0.08 | 3.31 |
| 4.95 | 0.03 | 5.65 | 0.59 | 1.58 | 0 | 1.46 | 0 | 1.55 | 0.23 | 1.61 |
| 5.05 | 0.15 | 2.16 | 0.56 | 1.17 | 0 | 0.49 | 0.01 | 0.67 | 0.42 | 0.52 |
| 5.15 | 0.58 | 0.38 | 0.64 | 1.35 | 0 | 0.46 | 0.11 | 0.39 | 0.56 | 0.11 |
| 5.25 | 1.26 | 0.02 | 0.77 | 1.69 | 0 | 0.97 | 0.40 | 0.30 | 0.78 | 0.02 |
| 5.35 | 1.84 | 0.03 | 0.95 | 1.61 | 0 | 1.28 | 0.63 | 0.12 | 1.07 | 0.02 |
| 5.45 | 2.49 | 0.04 | 1.41 | 1.30 | 0 | 1.12 | 0.71 | 0.06 | 1.37 | 0.09 |
| 5.55 | 2.97 | 0.29 | 1.82 | 1.26 | 0.02 | 1.17 | 0.51 | 0.02 | 1.56 | 0.18 |
| 5.65 | 3.17 | 0.96 | 1.64 | 1.36 | 0.33 | 2.02 | 0.60 | 0 | 1.73 | 0.23 |
| 5.75 | 2.63 | 2.16 | 0.89 | 1.39 | 2.54 | 2.25 | 0.46 | 0 | 1.98 | 0.14 |
| 5.85 | 2.12 | 3.41 | 0.38 | 1.00 | 5.41 | 1.63 | 0.20 | 0 | 1.80 | 0.04 |
| 5.95 | 1.72 | 4.12 | 0.15 | 0.64 | 4.91 | 1.02 | 0.07 | 0 | 1.25 | 0.01 |

At 750 K:

| r (Å) | N–N | N–V | N–Se | N–Ba | V–V | V–Se | V–Ba | Se–Se | Se–Ba | Ba–Ba |
| --- | --- | --- | --- | --- | --- | --- | --- | --- | --- | --- |
| 1.55 | 0 | 0.06 | 0 | 0 | 0 | 0 | 0 | 0 | 0 | 0 |
| 1.65 | 0 | 11.20 | 0 | 0 | 0 | 0 | 0 | 0 | 0 | 0 |
| 1.75 | 0 | 39.87 | 0 | 0 | 0 | 0 | 0 | 0 | 0 | 0 |
| 1.85 | 0 | 37.61 | 0 | 0 | 0 | 0 | 0 | 0 | 0 | 0 |
| 1.95 | 0 | 26.24 | 0 | 0 | 0 | 0 | 0 | 0 | 0 | 0 |
| 2.05 | 0 | 9.12 | 0 | 0 | 0 | 0 | 0 | 0 | 0 | 0 |
| 2.15 | 0 | 2.10 | 0 | 0 | 0 | 0 | 0 | 0 | 0 | 0 |
| 2.25 | 0 | 0.51 | 0 | 0 | 0 | 0 | 0 | 0 | 0 | 0 |
| 2.35 | 0 | 0.03 | 0 | 0.01 | 0 | 0.21 | 0 | 0 | 0 | 0 |
| 2.45 | 0 | 0 | 0 | 0.25 | 0 | 0.93 | 0 | 0 | 0 | 0 |
| 2.55 | 0 | 0 | 0 | 1.00 | 0 | 2.95 | 0 | 0 | 0 | 0 |
| 2.65 | 0.07 | 0 | 0 | 2.59 | 0 | 3.07 | 0 | 0 | 0 | 0 |
| 2.75 | 0.85 | 0 | 0 | 3.56 | 0 | 2.01 | 0 | 0 | 0.01 | 0 |
| 2.85 | 3.57 | 0 | 0 | 3.92 | 0 | 0.79 | 0 | 0 | 0.15 | 0 |
| 2.95 | 8.07 | 0 | 0.01 | 3.12 | 0 | 0.25 | 0.15 | 0 | 1.08 | 0 |
| 3.05 | 11.17 | 0 | 0.12 | 2.45 | 0 | 0.07 | 0.91 | 0 | 3.21 | 0 |
| 3.15 | 9.89 | 0 | 0.46 | 2.13 | 0 | 0.01 | 2.02 | 0 | 5.83 | 0 |
| 3.25 | 6.07 | 0 | 0.99 | 1.78 | 0 | 0 | 2.71 | 0 | 6.64 | 0 |
| 3.35 | 3.22 | 0 | 1.57 | 1.44 | 0 | 0 | 3.19 | 0 | 5.52 | 0 |
| 3.45 | 1.31 | 0 | 1.67 | 1.18 | 0 | 0 | 3.62 | 0 | 3.76 | 0 |
| 3.55 | 0.41 | 0 | 1.22 | 0.84 | 0.35 | 0 | 4.04 | 0 | 2.30 | 0.04 |
| 3.65 | 0.18 | 0 | 0.84 | 0.64 | 4.48 | 0 | 3.18 | 0 | 1.29 | 0.08 |
| 3.75 | 0.01 | 0 | 0.81 | 0.58 | 14.99 | 0 | 2.38 | 0.01 | 0.75 | 0.22 |
| 3.85 | 0 | 0 | 0.89 | 0.46 | 14.35 | 0 | 1.76 | 0.01 | 0.42 | 0.37 |
| 3.95 | 0 | 0 | 1.01 | 0.39 | 4.37 | 0 | 1.75 | 0.06 | 0.22 | 0.56 |
| 4.05 | 0 | 0 | 1.29 | 0.33 | 1.18 | 0 | 1.41 | 0.18 | 0.12 | 0.70 |
| 4.15 | 0 | 0 | 1.45 | 0.20 | 0.04 | 0.04 | 1.66 | 0.54 | 0.05 | 0.95 |
| 4.25 | 0 | 0.06 | 1.54 | 0.17 | 0 | 0.10 | 1.45 | 1.27 | 0.03 | 1.46 |
| 4.35 | 0 | 0.19 | 1.61 | 0.10 | 0 | 0.27 | 1.27 | 2.24 | 0.02 | 2.21 |
| 4.45 | 0 | 0.69 | 1.58 | 0.15 | 0 | 0.78 | 0.85 | 3.41 | 0.01 | 3.25 |
| 4.55 | 0 | 1.45 | 1.58 | 0.27 | 0 | 1.29 | 0.56 | 4.57 | 0.01 | 4.05 |
| 4.65 | 0.01 | 2.91 | 1.43 | 0.51 | 0 | 1.99 | 0.32 | 4.89 | 0.04 | 4.46 |
| 4.75 | 0.01 | 4.41 | 1.28 | 0.96 | 0 | 2.41 | 0.16 | 4.42 | 0.07 | 4.12 |
| 4.85 | 0.07 | 5.15 | 1.04 | 1.34 | 0 | 2.35 | 0.06 | 3.69 | 0.14 | 3.32 |
| 4.95 | 0.20 | 4.67 | 0.87 | 1.39 | 0 | 1.86 | 0.04 | 2.59 | 0.26 | 2.18 |
| 5.05 | 0.41 | 2.98 | 0.74 | 1.33 | 0 | 1.21 | 0.06 | 1.49 | 0.36 | 1.28 |
| 5.15 | 0.89 | 1.33 | 0.73 | 1.48 | 0 | 0.96 | 0.13 | 0.83 | 0.52 | 0.61 |
| 5.25 | 1.16 | 0.56 | 0.83 | 1.38 | 0 | 0.90 | 0.31 | 0.45 | 0.74 | 0.28 |
| 5.35 | 1.77 | 0.18 | 1.02 | 1.46 | 0 | 1.01 | 0.44 | 0.22 | 0.99 | 0.16 |
| 5.45 | 2.20 | 0.25 | 1.13 | 1.49 | 0.04 | 1.22 | 0.54 | 0.13 | 1.29 | 0.12 |
| 5.55 | 2.33 | 0.51 | 1.28 | 1.26 | 0.23 | 1.44 | 0.55 | 0.07 | 1.52 | 0.13 |
| 5.65 | 2.31 | 1.11 | 1.24 | 1.26 | 0.82 | 1.58 | 0.51 | 0.04 | 1.60 | 0.16 |
| 5.75 | 2.26 | 1.73 | 1.03 | 1.12 | 2.16 | 1.85 | 0.45 | 0.01 | 1.69 | 0.15 |
| 5.85 | 2.22 | 2.44 | 0.68 | 1.01 | 3.16 | 1.58 | 0.34 | 0.01 | 1.56 | 0.10 |
| 5.95 | 2.40 | 2.98 | 0.47 | 0.86 | 3.83 | 1.35 | 0.27 | 0.02 | 1.21 | 0.08 |

At 1225 K:

| r (Å) | N–N | N–V | N–Se | N–Ba | V–V | V–Se | V–Ba | Se–Se | Se–Ba | Ba–Ba |
| --- | --- | --- | --- | --- | --- | --- | --- | --- | --- | --- |
| 1.55 | 0 | 0.99 | 0 | 0 | 0 | 0 | 0 | 0 | 0 | 0 |
| 1.65 | 0 | 14.33 | 0 | 0 | 0 | 0 | 0 | 0 | 0 | 0 |
| 1.75 | 0 | 36.91 | 0 | 0 | 0 | 0 | 0 | 0 | 0 | 0 |
| 1.85 | 0 | 36.23 | 0 | 0 | 0 | 0 | 0 | 0 | 0 | 0 |
| 1.95 | 0 | 22.68 | 0 | 0 | 0 | 0 | 0 | 0 | 0 | 0 |
| 2.05 | 0 | 11.54 | 0 | 0 | 0 | 0 | 0 | 0 | 0 | 0 |
| 2.15 | 0 | 4.43 | 0 | 0 | 0 | 0 | 0 | 0 | 0 | 0 |
| 2.25 | 0 | 1.41 | 0 | 0.01 | 0 | 0.02 | 0 | 0 | 0 | 0 |
| 2.35 | 0 | 0.21 | 0 | 0.10 | 0 | 0.32 | 0 | 0 | 0 | 0 |
| 2.45 | 0 | 0.03 | 0 | 0.49 | 0 | 1.37 | 0 | 0 | 0 | 0 |
| 2.55 | 0.05 | 0.03 | 0 | 1.53 | 0 | 2.16 | 0 | 0 | 0 | 0 |
| 2.65 | 0.51 | 0.02 | 0 | 2.72 | 0 | 2.28 | 0 | 0 | 0 | 0 |
| 2.75 | 2.09 | 0 | 0.01 | 3.09 | 0 | 1.82 | 0.02 | 0 | 0.04 | 0 |
| 2.85 | 4.39 | 0 | 0.01 | 3.35 | 0 | 1.04 | 0.06 | 0 | 0.44 | 0 |
| 2.95 | 7.29 | 0 | 0.04 | 2.86 | 0 | 0.57 | 0.28 | 0 | 1.60 | 0 |
| 3.05 | 8.96 | 0 | 0.23 | 2.55 | 0 | 0.25 | 1.00 | 0 | 3.55 | 0 |
| 3.15 | 8.09 | 0 | 0.50 | 2.04 | 0 | 0.21 | 1.95 | 0 | 4.93 | 0 |
| 3.25 | 6.63 | 0 | 0.90 | 1.64 | 0 | 0.08 | 2.69 | 0 | 5.50 | 0 |
| 3.35 | 4.26 | 0 | 1.29 | 1.42 | 0 | 0.04 | 3.07 | 0 | 4.88 | 0 |
| 3.45 | 1.85 | 0 | 1.37 | 1.21 | 0.27 | 0 | 3.59 | 0 | 3.54 | 0.04 |
| 3.55 | 1.01 | 0 | 1.39 | 0.89 | 1.29 | 0.03 | 3.26 | 0.01 | 2.61 | 0.05 |
| 3.65 | 0.38 | 0 | 0.98 | 0.83 | 6.07 | 0.01 | 2.95 | 0.01 | 1.70 | 0.14 |
| 3.75 | 0.09 | 0 | 0.90 | 0.67 | 11.81 | 0.01 | 2.71 | 0.03 | 1.07 | 0.21 |
| 3.85 | 0.03 | 0 | 0.95 | 0.54 | 11.50 | 0.01 | 1.90 | 0.11 | 0.66 | 0.38 |
| 3.95 | 0.01 | 0 | 0.89 | 0.45 | 6.78 | 0.01 | 1.89 | 0.24 | 0.40 | 0.61 |
| 4.05 | 0 | 0.03 | 1.19 | 0.33 | 2.17 | 0.02 | 1.61 | 0.48 | 0.27 | 0.83 |
| 4.15 | 0 | 0.10 | 1.24 | 0.26 | 0.38 | 0.10 | 1.36 | 0.83 | 0.18 | 1.21 |
| 4.25 | 0 | 0.17 | 1.40 | 0.28 | 0.18 | 0.20 | 1.48 | 1.50 | 0.11 | 1.69 |
| 4.35 | 0.01 | 0.47 | 1.56 | 0.23 | 0.04 | 0.41 | 1.24 | 2.14 | 0.07 | 2.21 |
| 4.45 | 0 | 1.09 | 1.56 | 0.25 | 0.03 | 0.81 | 0.94 | 3.09 | 0.07 | 2.93 |
| 4.55 | 0.02 | 1.85 | 1.53 | 0.34 | 0 | 1.12 | 0.72 | 3.54 | 0.06 | 3.28 |
| 4.65 | 0.07 | 2.72 | 1.48 | 0.57 | 0 | 1.65 | 0.47 | 3.98 | 0.08 | 3.60 |
| 4.75 | 0.10 | 3.69 | 1.27 | 0.88 | 0 | 1.86 | 0.25 | 3.80 | 0.13 | 3.48 |
| 4.85 | 0.24 | 4.20 | 1.16 | 1.10 | 0 | 2.02 | 0.20 | 3.40 | 0.18 | 2.98 |
| 4.95 | 0.37 | 3.88 | 1.12 | 1.29 | 0 | 1.98 | 0.14 | 2.73 | 0.28 | 2.43 |
| 5.05 | 0.72 | 3.20 | 0.93 | 1.30 | 0 | 1.56 | 0.10 | 1.94 | 0.39 | 1.73 |
| 5.15 | 0.86 | 1.97 | 0.90 | 1.37 | 0 | 1.15 | 0.21 | 1.39 | 0.56 | 1.19 |
| 5.25 | 1.24 | 1.10 | 0.87 | 1.39 | 0 | 1.08 | 0.25 | 0.95 | 0.74 | 0.77 |
| 5.35 | 1.51 | 0.65 | 0.93 | 1.41 | 0.14 | 1.00 | 0.38 | 0.56 | 0.90 | 0.45 |
| 5.45 | 1.74 | 0.57 | 0.97 | 1.38 | 0.15 | 1.17 | 0.40 | 0.32 | 1.09 | 0.29 |
| 5.55 | 2.15 | 0.69 | 1.06 | 1.27 | 0.28 | 1.21 | 0.46 | 0.18 | 1.25 | 0.23 |
| 5.65 | 2.13 | 1.03 | 0.97 | 1.24 | 1.07 | 1.50 | 0.45 | 0.11 | 1.43 | 0.17 |
| 5.75 | 2.30 | 1.31 | 0.96 | 1.12 | 1.47 | 1.50 | 0.43 | 0.07 | 1.44 | 0.15 |
| 5.85 | 2.21 | 1.78 | 0.89 | 0.94 | 1.93 | 1.51 | 0.39 | 0.05 | 1.33 | 0.12 |
| 5.95 | 2.44 | 2.44 | 0.64 | 0.89 | 2.92 | 1.46 | 0.37 | 0.09 | 1.21 | 0.17 |

At 1700 K:

| r (Å) | N–N | N–V | N–Se | N–Ba | V–V | V–Se | V–Ba | Se–Se | Se–Ba | Ba–Ba |
| --- | --- | --- | --- | --- | --- | --- | --- | --- | --- | --- |
| 1.55 | 0 | 1.43 | 0 | 0 | 0 | 0 | 0 | 0 | 0 | 0 |
| 1.65 | 0 | 15.34 | 0 | 0 | 0 | 0 | 0 | 0 | 0 | 0 |
| 1.75 | 0 | 38.63 | 0 | 0 | 0 | 0 | 0 | 0 | 0 | 0 |
| 1.85 | 0 | 33.33 | 0 | 0 | 0 | 0 | 0 | 0 | 0 | 0 |
| 1.95 | 0 | 21.09 | 0 | 0 | 0 | 0 | 0 | 0 | 0 | 0 |
| 2.05 | 0 | 12.35 | 0 | 0 | 0 | 0 | 0 | 0 | 0 | 0 |
| 2.15 | 0 | 4.49 | 0 | 0.01 | 0 | 0.02 | 0 | 0 | 0 | 0 |
| 2.25 | 0 | 2.42 | 0 | 0.07 | 0 | 0.08 | 0 | 0 | 0 | 0 |
| 2.35 | 0 | 1.06 | 0 | 0.26 | 0 | 0.54 | 0 | 0 | 0 | 0 |
| 2.45 | 0 | 0.28 | 0 | 0.96 | 0 | 1.25 | 0 | 0 | 0 | 0 |
| 2.55 | 0.23 | 0.13 | 0 | 1.79 | 0 | 1.72 | 0 | 0 | 0 | 0 |
| 2.65 | 0.87 | 0 | 0.01 | 2.47 | 0 | 1.91 | 0 | 0 | 0.02 | 0 |
| 2.75 | 2.66 | 0.07 | 0.01 | 2.76 | 0 | 1.69 | 0.03 | 0 | 0.18 | 0 |
| 2.85 | 5.77 | 0 | 0.05 | 2.98 | 0 | 1.01 | 0.16 | 0 | 0.85 | 0 |
| 2.95 | 7.17 | 0 | 0.08 | 2.78 | 0 | 0.71 | 0.41 | 0 | 2.06 | 0 |
| 3.05 | 8.45 | 0 | 0.26 | 2.34 | 0 | 0.42 | 1.07 | 0 | 3.43 | 0 |
| 3.15 | 6.51 | 0 | 0.41 | 1.99 | 0 | 0.25 | 1.80 | 0 | 4.42 | 0 |
| 3.25 | 5.58 | 0 | 0.78 | 1.66 | 0 | 0.21 | 2.74 | 0 | 4.79 | 0 |
| 3.35 | 4.16 | 0 | 1.04 | 1.39 | 0 | 0.13 | 3.02 | 0.01 | 4.15 | 0.02 |
| 3.45 | 2.08 | 0 | 1.24 | 1.07 | 0.56 | 0.06 | 3.07 | 0 | 3.50 | 0.05 |
| 3.55 | 1.56 | 0 | 1.16 | 1.12 | 3.18 | 0.02 | 3.05 | 0.02 | 2.52 | 0.06 |
| 3.65 | 0.82 | 0 | 1.22 | 0.85 | 6.87 | 0.02 | 2.71 | 0.05 | 1.95 | 0.15 |
| 3.75 | 0.47 | 0 | 1.13 | 0.66 | 10.14 | 0.04 | 2.44 | 0.07 | 1.30 | 0.26 |
| 3.85 | 0.16 | 0 | 1.04 | 0.53 | 9.66 | 0.03 | 2.29 | 0.21 | 0.89 | 0.43 |
| 3.95 | 0.08 | 0.03 | 1.04 | 0.52 | 5.79 | 0.05 | 1.90 | 0.35 | 0.62 | 0.65 |
| 4.05 | 0.02 | 0.07 | 1.13 | 0.41 | 3.15 | 0.11 | 1.80 | 0.62 | 0.41 | 0.97 |
| 4.15 | 0 | 0.18 | 1.29 | 0.34 | 1.36 | 0.21 | 1.53 | 1.01 | 0.30 | 1.33 |
| 4.25 | 0 | 0.43 | 1.36 | 0.32 | 0.33 | 0.29 | 1.47 | 1.58 | 0.18 | 1.66 |
| 4.35 | 0.02 | 0.91 | 1.36 | 0.28 | 0.32 | 0.48 | 1.20 | 2.09 | 0.15 | 2.21 |
| 4.45 | 0.05 | 1.42 | 1.43 | 0.41 | 0.03 | 0.78 | 0.94 | 2.68 | 0.12 | 2.59 |
| 4.55 | 0.06 | 2.03 | 1.46 | 0.42 | 0 | 1.08 | 0.72 | 3.07 | 0.11 | 2.90 |
| 4.65 | 0.11 | 2.55 | 1.41 | 0.68 | 0 | 1.36 | 0.56 | 3.35 | 0.12 | 3.12 |
| 4.75 | 0.13 | 3.51 | 1.31 | 0.86 | 0 | 1.59 | 0.43 | 3.43 | 0.15 | 3.08 |
| 4.85 | 0.40 | 3.46 | 1.19 | 1.04 | 0 | 1.79 | 0.24 | 3.11 | 0.24 | 2.79 |
| 4.95 | 0.42 | 3.48 | 1.14 | 1.17 | 0 | 1.64 | 0.24 | 2.68 | 0.30 | 2.36 |
| 5.05 | 0.75 | 2.78 | 1.07 | 1.26 | 0 | 1.46 | 0.21 | 2.19 | 0.41 | 1.95 |
| 5.15 | 0.83 | 2.05 | 1.02 | 1.28 | 0 | 1.51 | 0.16 | 1.67 | 0.55 | 1.47 |
| 5.25 | 1.29 | 1.33 | 0.86 | 1.36 | 0.07 | 1.29 | 0.23 | 1.22 | 0.66 | 1.06 |
| 5.35 | 1.48 | 0.96 | 1.00 | 1.27 | 0.07 | 1.18 | 0.29 | 0.81 | 0.86 | 0.73 |
| 5.45 | 1.59 | 0.73 | 0.97 | 1.27 | 0.09 | 1.24 | 0.38 | 0.55 | 1.02 | 0.51 |
| 5.55 | 1.76 | 0.76 | 1.01 | 1.25 | 0.32 | 1.30 | 0.41 | 0.39 | 1.16 | 0.38 |
| 5.65 | 2.00 | 0.93 | 0.94 | 1.16 | 0.63 | 1.44 | 0.44 | 0.23 | 1.21 | 0.27 |
| 5.75 | 2.02 | 1.14 | 0.88 | 1.07 | 1.27 | 1.45 | 0.44 | 0.16 | 1.25 | 0.22 |
| 5.85 | 2.08 | 1.45 | 0.80 | 1.00 | 1.49 | 1.44 | 0.45 | 0.15 | 1.26 | 0.20 |
| 5.95 | 2.27 | 1.80 | 0.74 | 0.94 | 2.42 | 1.40 | 0.51 | 0.16 | 1.16 | 0.26 |

At 2150 K:

| r (Å) | N–N | N–V | N–Se | N–Ba | V–V | V–Se | V–Ba | Se–Se | Se–Ba | Ba–Ba |
| --- | --- | --- | --- | --- | --- | --- | --- | --- | --- | --- |
| 1.45 | 0 | 0.32 | 0 | 0 | 0 | 0 | 0 | 0 | 0 | 0 |
| 1.55 | 0 | 2.40 | 0 | 0 | 0 | 0 | 0 | 0 | 0 | 0 |
| 1.65 | 0 | 19.14 | 0 | 0 | 0 | 0 | 0 | 0 | 0 | 0 |
| 1.75 | 0 | 35.79 | 0 | 0 | 0 | 0 | 0 | 0 | 0 | 0 |
| 1.85 | 0 | 31.45 | 0 | 0 | 0 | 0 | 0 | 0 | 0 | 0 |
| 1.95 | 0 | 20.56 | 0 | 0 | 0 | 0 | 0 | 0 | 0 | 0 |
| 2.05 | 0 | 11.84 | 0 | 0 | 0 | 0 | 0 | 0 | 0 | 0 |
| 2.15 | 0 | 6.71 | 0 | 0.04 | 0 | 0.06 | 0 | 0 | 0 | 0 |
| 2.25 | 0 | 3.08 | 0 | 0.13 | 0 | 0.19 | 0 | 0 | 0 | 0 |
| 2.35 | 0 | 1.07 | 0 | 0.48 | 0 | 0.58 | 0 | 0 | 0 | 0 |
| 2.45 | 0.14 | 0.52 | 0 | 1.02 | 0 | 1.25 | 0 | 0 | 0 | 0 |
| 2.55 | 0.66 | 0.32 | 0 | 1.88 | 0 | 1.80 | 0 | 0 | 0 | 0 |
| 2.65 | 1.50 | 0.24 | 0 | 2.61 | 0 | 1.70 | 0 | 0 | 0.09 | 0 |
| 2.75 | 3.38 | 0.05 | 0.02 | 2.55 | 0 | 1.40 | 0.05 | 0 | 0.41 | 0 |
| 2.85 | 5.00 | 0.08 | 0.07 | 2.80 | 0 | 0.95 | 0.20 | 0 | 1.15 | 0 |
| 2.95 | 6.94 | 0.04 | 0.16 | 2.44 | 0.08 | 0.61 | 0.53 | 0 | 2.07 | 0 |
| 3.05 | 7.49 | 0.02 | 0.23 | 2.31 | 0.15 | 0.44 | 1.07 | 0 | 3.35 | 0 |
| 3.15 | 6.73 | 0 | 0.50 | 1.86 | 0.14 | 0.30 | 1.77 | 0 | 4.03 | 0.01 |
| 3.25 | 5.38 | 0.03 | 0.70 | 1.61 | 0.26 | 0.18 | 2.53 | 0 | 4.17 | 0.01 |
| 3.35 | 3.81 | 0.06 | 1.01 | 1.37 | 0.49 | 0.16 | 2.74 | 0.03 | 3.67 | 0.05 |
| 3.45 | 2.60 | 0.01 | 1.09 | 1.20 | 1.39 | 0.08 | 3.07 | 0.03 | 3.17 | 0.06 |
| 3.55 | 1.72 | 0.04 | 1.11 | 0.89 | 3.29 | 0.17 | 3.13 | 0.04 | 2.65 | 0.11 |
| 3.65 | 1.03 | 0.03 | 1.06 | 0.86 | 6.12 | 0.07 | 2.66 | 0.06 | 1.98 | 0.22 |
| 3.75 | 0.64 | 0.04 | 1.10 | 0.77 | 8.80 | 0.11 | 2.37 | 0.20 | 1.53 | 0.31 |
| 3.85 | 0.40 | 0.07 | 1.09 | 0.65 | 7.98 | 0.11 | 2.12 | 0.27 | 1.11 | 0.48 |
| 3.95 | 0.37 | 0.19 | 0.98 | 0.58 | 6.52 | 0.13 | 1.93 | 0.58 | 0.80 | 0.71 |
| 4.05 | 0.30 | 0.24 | 1.02 | 0.52 | 3.38 | 0.15 | 1.81 | 0.84 | 0.60 | 0.98 |
| 4.15 | 0.24 | 0.44 | 1.10 | 0.48 | 1.97 | 0.21 | 1.60 | 1.01 | 0.41 | 1.31 |
| 4.25 | 0.11 | 0.72 | 1.18 | 0.44 | 0.61 | 0.35 | 1.34 | 1.79 | 0.33 | 1.65 |
| 4.35 | 0.26 | 0.92 | 1.33 | 0.45 | 0.29 | 0.51 | 1.21 | 1.86 | 0.26 | 1.98 |
| 4.45 | 0.22 | 1.76 | 1.26 | 0.49 | 0.18 | 0.72 | 1.02 | 2.25 | 0.19 | 2.29 |
| 4.55 | 0.31 | 1.75 | 1.32 | 0.54 | 0.23 | 0.91 | 0.80 | 2.58 | 0.22 | 2.56 |
| 4.65 | 0.34 | 2.77 | 1.31 | 0.71 | 0.06 | 1.13 | 0.70 | 2.91 | 0.22 | 2.74 |
| 4.75 | 0.32 | 3.15 | 1.33 | 0.84 | 0.06 | 1.31 | 0.56 | 2.89 | 0.23 | 2.69 |
| 4.85 | 0.54 | 3.17 | 1.29 | 0.93 | 0.12 | 1.32 | 0.41 | 2.91 | 0.25 | 2.57 |
| 4.95 | 0.69 | 3.27 | 1.13 | 1.07 | 0.06 | 1.52 | 0.29 | 2.64 | 0.36 | 2.32 |
| 5.05 | 0.89 | 2.69 | 1.11 | 1.18 | 0.11 | 1.53 | 0.31 | 2.26 | 0.45 | 1.97 |
| 5.15 | 1.02 | 2.17 | 0.96 | 1.21 | 0.05 | 1.52 | 0.29 | 1.88 | 0.51 | 1.67 |
| 5.25 | 1.26 | 1.89 | 0.98 | 1.24 | 0.30 | 1.26 | 0.29 | 1.52 | 0.62 | 1.34 |
| 5.35 | 1.49 | 1.39 | 0.96 | 1.20 | 0.24 | 1.28 | 0.28 | 1.14 | 0.74 | 1.05 |
| 5.45 | 1.73 | 1.10 | 0.90 | 1.16 | 0.40 | 1.23 | 0.35 | 0.84 | 0.87 | 0.80 |
| 5.55 | 1.73 | 1.08 | 0.91 | 1.20 | 0.74 | 1.23 | 0.34 | 0.60 | 0.98 | 0.59 |
| 5.65 | 2.03 | 1.08 | 0.84 | 1.09 | 0.87 | 1.38 | 0.47 | 0.44 | 1.12 | 0.45 |
| 5.75 | 1.94 | 1.18 | 0.87 | 1.03 | 0.98 | 1.38 | 0.38 | 0.33 | 1.12 | 0.38 |
| 5.85 | 1.91 | 1.45 | 0.81 | 0.98 | 1.41 | 1.35 | 0.49 | 0.25 | 1.12 | 0.35 |
| 5.95 | 2.02 | 1.52 | 0.82 | 0.94 | 1.54 | 1.32 | 0.57 | 0.33 | 1.10 | 0.35 |

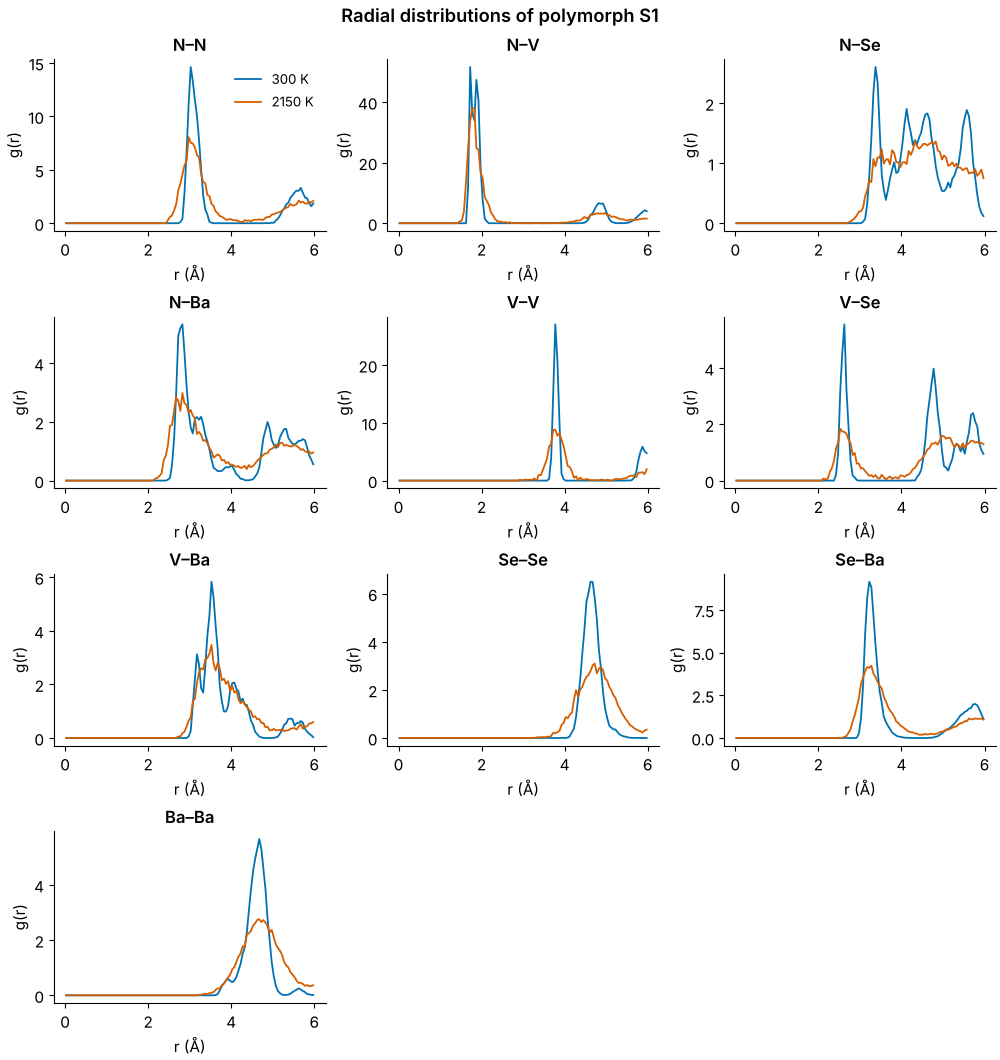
The radial distribution of each pair of elements in polymorph S1, at 300 and 2150 K.

The number of neighbours is the integral of 4πr²ρ g(r) out to the minimum after the first peak, on the finer steps. A peak under 0.8 doesn't count, and a pair is left out unless g(r), smoothed, then falls to under 1 and under 0.6 of the peak within the range gathered.

| T (K) | Pair | Peak (Å) | Height | Minimum (Å) | Of the second round the first | Of the first round the second |
| --- | --- | --- | --- | --- | --- | --- |
| 300 | N–N | 3.03 | 14.6 | 3.70 | 3.00 | 3.00 |
| 750 | N–N | 3.08 | 11.6 | 3.95 | 3.00 | 3.00 |
| 1225 | N–N | 3.03 | 9.3 | 4.15 | 3.00 | 3.00 |
| 1700 | N–N | 3.08 | 8.6 | 4.20 | 3.00 | 3.00 |
| 2150 | N–N | 2.98 | 8.1 | 4.25 | 3.05 | 3.05 |
| 300 | N–V | 1.73 | 51.6 | 2.30 | 1.50 | 3.00 |
| 750 | N–V | 1.78 | 40.4 | 2.50 | 1.50 | 3.00 |
| 1225 | N–V | 1.83 | 38.9 | 2.80 | 1.50 | 3.00 |
| 1700 | N–V | 1.78 | 43.9 | 2.90 | 1.50 | 3.00 |
| 2150 | N–V | 1.83 | 38.0 | 3.15 | 1.49 | 2.98 |
| 300 | N–Se | 3.38 | 2.6 | 3.65 | 1.06 | 0.53 |
| 750 | N–Se | 3.38 | 1.8 | 3.80 | 1.28 | 0.64 |
| 300 | N–Ba | 2.83 | 5.3 | 4.40 | 4.50 | 1.80 |
| 750 | N–Ba | 2.83 | 4.0 | 4.40 | 4.50 | 1.80 |
| 1225 | N–Ba | 2.83 | 3.4 | 4.40 | 4.50 | 1.80 |
| 1700 | N–Ba | 2.88 | 3.1 | 4.30 | 4.36 | 1.74 |
| 2150 | N–Ba | 2.83 | 3.0 | 4.30 | 4.29 | 1.71 |
| 300 | V–V | 3.78 | 27.1 | 4.15 | 2.00 | 2.00 |
| 750 | V–V | 3.83 | 16.4 | 4.35 | 2.00 | 2.00 |
| 1225 | V–V | 3.78 | 12.9 | 4.65 | 2.00 | 2.00 |
| 1700 | V–V | 3.78 | 10.1 | 4.65 | 2.00 | 2.00 |
| 2150 | V–V | 3.78 | 8.8 | 4.75 | 1.96 | 1.96 |
| 300 | V–Se | 2.62 | 5.6 | 3.10 | 1.00 | 0.25 |
| 750 | V–Se | 2.62 | 3.2 | 3.30 | 1.00 | 0.25 |
| 1225 | V–Se | 2.58 | 2.4 | 3.75 | 1.00 | 0.25 |
| 1700 | V–Se | 2.58 | 2.0 | 3.60 | 0.98 | 0.24 |
| 2150 | V–Se | 2.53 | 1.8 | 3.70 | 0.95 | 0.24 |
| 750 | V–Ba | 3.53 | 4.1 | 4.95 | 7.99 | 1.60 |
| 1225 | V–Ba | 3.48 | 3.8 | 5.05 | 8.01 | 1.60 |
| 1700 | V–Ba | 3.53 | 3.3 | 5.15 | 8.04 | 1.61 |
| 2150 | V–Ba | 3.53 | 3.5 | 5.30 | 8.15 | 1.63 |
| 750 | Se–Se | 4.67 | 5.0 | 5.85 | 9.50 | 9.50 |
| 1225 | Se–Se | 4.62 | 4.0 | 5.85 | 9.48 | 9.48 |
| 1700 | Se–Se | 4.78 | 3.6 | 5.85 | 9.45 | 9.45 |
| 300 | Se–Ba | 3.23 | 9.1 | 4.45 | 6.00 | 4.80 |
| 750 | Se–Ba | 3.23 | 6.8 | 4.50 | 6.00 | 4.80 |
| 1225 | Se–Ba | 3.23 | 5.6 | 4.55 | 6.01 | 4.81 |
| 1700 | Se–Ba | 3.23 | 4.9 | 4.55 | 5.99 | 4.80 |
| 2150 | Se–Ba | 3.28 | 4.2 | 4.50 | 5.90 | 4.72 |
| 300 | Ba–Ba | 4.67 | 5.7 | 5.35 | 11.20 | 11.20 |
| 1225 | Ba–Ba | 4.62 | 3.7 | 5.85 | 11.50 | 11.50 |
| 1700 | Ba–Ba | 4.62 | 3.2 | 5.85 | 11.48 | 11.48 |

### Vibrational spectra

Each element's spectrum is the power of the Fourier transform of its velocities, in overlapping windows of 4 ps, with the frequencies corrected for the time step. For comparison the 648 harmonic modes of the same box were found at 0 K by finite displacements, up to 24.8 THz, and none is imaginary beyond 0.3i THz. The difference between the two is from expansion and anharmonic motion.

The spectrum of N in 1/THz, smoothed by a Gaussian of σ = 0.30 THz, up to 28.2 THz and without the empty rows:

| THz | Harmonic | 300 K | 750 K | 1225 K | 1700 K | 2150 K |
| --- | --- | --- | --- | --- | --- | --- |
| 0.25 | 0.002 | 0.001 | 0.001 | 0.001 | 0.001 | 0.002 |
| 0.75 | 0.006 | 0.005 | 0.004 | 0.005 | 0.006 | 0.010 |
| 1.25 | 0.012 | 0.011 | 0.011 | 0.012 | 0.013 | 0.016 |
| 1.75 | 0.019 | 0.019 | 0.017 | 0.018 | 0.019 | 0.022 |
| 2.25 | 0.023 | 0.026 | 0.025 | 0.023 | 0.027 | 0.029 |
| 2.75 | 0.019 | 0.026 | 0.029 | 0.027 | 0.035 | 0.035 |
| 3.25 | 0.019 | 0.029 | 0.032 | 0.034 | 0.039 | 0.041 |
| 3.75 | 0.034 | 0.036 | 0.036 | 0.041 | 0.045 | 0.048 |
| 4.25 | 0.036 | 0.039 | 0.039 | 0.045 | 0.053 | 0.059 |
| 4.75 | 0.041 | 0.043 | 0.048 | 0.056 | 0.061 | 0.068 |
| 5.25 | 0.037 | 0.046 | 0.063 | 0.068 | 0.070 | 0.071 |
| 5.75 | 0.060 | 0.069 | 0.088 | 0.086 | 0.084 | 0.080 |
| 6.25 | 0.082 | 0.093 | 0.102 | 0.110 | 0.098 | 0.090 |
| 6.75 | 0.173 | 0.152 | 0.142 | 0.121 | 0.104 | 0.093 |
| 7.25 | 0.192 | 0.185 | 0.149 | 0.110 | 0.098 | 0.086 |
| 7.75 | 0.120 | 0.110 | 0.088 | 0.084 | 0.078 | 0.077 |
| 8.25 | 0.046 | 0.047 | 0.047 | 0.058 | 0.064 | 0.070 |
| 8.75 | 0.010 | 0.028 | 0.039 | 0.053 | 0.062 | 0.064 |
| 9.25 | 0.026 | 0.037 | 0.046 | 0.054 | 0.058 | 0.061 |
| 9.75 | 0.060 | 0.051 | 0.049 | 0.054 | 0.054 | 0.062 |
| 10.25 | 0.057 | 0.054 | 0.052 | 0.057 | 0.056 | 0.063 |
| 10.75 | 0.053 | 0.057 | 0.059 | 0.067 | 0.059 | 0.068 |
| 11.25 | 0.075 | 0.074 | 0.067 | 0.077 | 0.067 | 0.070 |
| 11.75 | 0.071 | 0.084 | 0.073 | 0.075 | 0.067 | 0.063 |
| 12.25 | 0.092 | 0.084 | 0.072 | 0.061 | 0.056 | 0.046 |
| 12.75 | 0.050 | 0.053 | 0.047 | 0.041 | 0.039 | 0.035 |
| 13.25 | 0.037 | 0.030 | 0.025 | 0.027 | 0.029 | 0.028 |
| 13.75 | 0.012 | 0.021 | 0.019 | 0.022 | 0.024 | 0.025 |
| 14.25 | 0.038 | 0.026 | 0.020 | 0.022 | 0.023 | 0.024 |
| 14.75 | 0.059 | 0.033 | 0.024 | 0.025 | 0.024 | 0.023 |
| 15.25 | 0.042 | 0.041 | 0.031 | 0.028 | 0.025 | 0.022 |
| 15.75 | 0.014 | 0.043 | 0.037 | 0.030 | 0.026 | 0.022 |
| 16.25 | 0.071 | 0.043 | 0.037 | 0.030 | 0.026 | 0.022 |
| 16.75 | 0.050 | 0.035 | 0.035 | 0.025 | 0.024 | 0.020 |
| 17.25 | 0.006 | 0.020 | 0.027 | 0.021 | 0.021 | 0.020 |
| 17.75 | 0.000 | 0.011 | 0.018 | 0.018 | 0.020 | 0.019 |
| 18.25 | 0.000 | 0.006 | 0.013 | 0.015 | 0.018 | 0.018 |
| 18.75 | 0.000 | 0.005 | 0.011 | 0.012 | 0.015 | 0.016 |
| 19.25 | 0.000 | 0.004 | 0.008 | 0.009 | 0.012 | 0.015 |
| 19.75 | 0.000 | 0.003 | 0.006 | 0.008 | 0.011 | 0.014 |
| 20.25 | 0.000 | 0.002 | 0.005 | 0.007 | 0.011 | 0.014 |
| 20.75 | 0.000 | 0.002 | 0.004 | 0.008 | 0.012 | 0.015 |
| 21.25 | 0.000 | 0.002 | 0.005 | 0.009 | 0.015 | 0.017 |
| 21.75 | 0.000 | 0.002 | 0.005 | 0.012 | 0.020 | 0.021 |
| 22.25 | 0.000 | 0.002 | 0.007 | 0.019 | 0.026 | 0.028 |
| 22.75 | 0.000 | 0.003 | 0.013 | 0.037 | 0.034 | 0.034 |
| 23.25 | 0.005 | 0.016 | 0.048 | 0.060 | 0.045 | 0.035 |
| 23.75 | 0.078 | 0.075 | 0.089 | 0.048 | 0.039 | 0.030 |
| 24.25 | 0.132 | 0.078 | 0.050 | 0.023 | 0.025 | 0.022 |
| 24.75 | 0.038 | 0.023 | 0.013 | 0.012 | 0.014 | 0.015 |
| 25.25 | 0.003 | 0.004 | 0.006 | 0.007 | 0.009 | 0.010 |
| 25.75 | 0.000 | 0.002 | 0.004 | 0.004 | 0.006 | 0.007 |
| 26.25 | 0.000 | 0.001 | 0.002 | 0.003 | 0.005 | 0.005 |
| 26.75 | 0.000 | 0.001 | 0.002 | 0.002 | 0.003 | 0.004 |
| 27.25 | 0.000 | 0.001 | 0.001 | 0.002 | 0.003 | 0.003 |
| 27.75 | 0.000 | 0.001 | 0.001 | 0.002 | 0.002 | 0.003 |
| 28.25 | 0.000 | 0.000 | 0.001 | 0.001 | 0.002 | 0.002 |

The spectrum of V in 1/THz, smoothed by a Gaussian of σ = 0.30 THz, up to 28.2 THz and without the empty rows:

| THz | Harmonic | 300 K | 750 K | 1225 K | 1700 K | 2150 K |
| --- | --- | --- | --- | --- | --- | --- |
| 0.25 | 0.010 | 0.002 | 0.002 | 0.002 | 0.003 | 0.007 |
| 0.75 | 0.016 | 0.013 | 0.012 | 0.014 | 0.018 | 0.028 |
| 1.25 | 0.020 | 0.023 | 0.024 | 0.028 | 0.037 | 0.043 |
| 1.75 | 0.038 | 0.037 | 0.037 | 0.041 | 0.045 | 0.052 |
| 2.25 | 0.052 | 0.055 | 0.054 | 0.050 | 0.055 | 0.061 |
| 2.75 | 0.044 | 0.056 | 0.063 | 0.060 | 0.070 | 0.070 |
| 3.25 | 0.040 | 0.059 | 0.069 | 0.072 | 0.077 | 0.081 |
| 3.75 | 0.075 | 0.072 | 0.074 | 0.080 | 0.084 | 0.096 |
| 4.25 | 0.074 | 0.070 | 0.074 | 0.080 | 0.094 | 0.104 |
| 4.75 | 0.060 | 0.062 | 0.072 | 0.088 | 0.104 | 0.112 |
| 5.25 | 0.027 | 0.046 | 0.084 | 0.102 | 0.110 | 0.106 |
| 5.75 | 0.054 | 0.098 | 0.123 | 0.110 | 0.111 | 0.103 |
| 6.25 | 0.168 | 0.167 | 0.130 | 0.111 | 0.106 | 0.102 |
| 6.75 | 0.221 | 0.160 | 0.123 | 0.112 | 0.104 | 0.098 |
| 7.25 | 0.135 | 0.127 | 0.110 | 0.101 | 0.094 | 0.091 |
| 7.75 | 0.062 | 0.075 | 0.073 | 0.073 | 0.071 | 0.079 |
| 8.25 | 0.044 | 0.043 | 0.046 | 0.058 | 0.060 | 0.066 |
| 8.75 | 0.013 | 0.030 | 0.046 | 0.062 | 0.069 | 0.058 |
| 9.25 | 0.024 | 0.049 | 0.060 | 0.066 | 0.065 | 0.056 |
| 9.75 | 0.084 | 0.076 | 0.064 | 0.064 | 0.054 | 0.056 |
| 10.25 | 0.097 | 0.071 | 0.058 | 0.060 | 0.051 | 0.052 |
| 10.75 | 0.045 | 0.049 | 0.052 | 0.060 | 0.049 | 0.046 |
| 11.25 | 0.042 | 0.055 | 0.058 | 0.063 | 0.049 | 0.042 |
| 11.75 | 0.051 | 0.058 | 0.063 | 0.063 | 0.047 | 0.036 |
| 12.25 | 0.054 | 0.073 | 0.076 | 0.055 | 0.042 | 0.029 |
| 12.75 | 0.099 | 0.087 | 0.057 | 0.035 | 0.029 | 0.024 |
| 13.25 | 0.100 | 0.047 | 0.026 | 0.021 | 0.020 | 0.018 |
| 13.75 | 0.009 | 0.017 | 0.014 | 0.015 | 0.015 | 0.014 |
| 14.25 | 0.006 | 0.011 | 0.011 | 0.012 | 0.012 | 0.013 |
| 14.75 | 0.014 | 0.011 | 0.010 | 0.011 | 0.011 | 0.012 |
| 15.25 | 0.010 | 0.012 | 0.011 | 0.011 | 0.011 | 0.011 |
| 15.75 | 0.005 | 0.013 | 0.013 | 0.011 | 0.011 | 0.011 |
| 16.25 | 0.028 | 0.014 | 0.012 | 0.011 | 0.010 | 0.011 |
| 16.75 | 0.021 | 0.012 | 0.012 | 0.009 | 0.010 | 0.010 |
| 17.25 | 0.003 | 0.007 | 0.009 | 0.008 | 0.009 | 0.009 |
| 17.75 | 0.000 | 0.004 | 0.006 | 0.007 | 0.008 | 0.008 |
| 18.25 | 0.000 | 0.003 | 0.005 | 0.006 | 0.007 | 0.008 |
| 18.75 | 0.000 | 0.002 | 0.004 | 0.005 | 0.006 | 0.008 |
| 19.25 | 0.000 | 0.002 | 0.004 | 0.004 | 0.006 | 0.007 |
| 19.75 | 0.000 | 0.001 | 0.003 | 0.004 | 0.005 | 0.007 |
| 20.25 | 0.000 | 0.001 | 0.002 | 0.004 | 0.006 | 0.008 |
| 20.75 | 0.000 | 0.001 | 0.002 | 0.004 | 0.007 | 0.009 |
| 21.25 | 0.000 | 0.001 | 0.003 | 0.005 | 0.008 | 0.010 |
| 21.75 | 0.000 | 0.001 | 0.003 | 0.007 | 0.011 | 0.012 |
| 22.25 | 0.000 | 0.002 | 0.004 | 0.011 | 0.015 | 0.016 |
| 22.75 | 0.000 | 0.002 | 0.008 | 0.021 | 0.020 | 0.019 |
| 23.25 | 0.003 | 0.010 | 0.029 | 0.035 | 0.025 | 0.019 |
| 23.75 | 0.047 | 0.045 | 0.053 | 0.028 | 0.022 | 0.016 |
| 24.25 | 0.080 | 0.046 | 0.029 | 0.013 | 0.013 | 0.011 |
| 24.75 | 0.023 | 0.013 | 0.007 | 0.006 | 0.007 | 0.008 |
| 25.25 | 0.002 | 0.002 | 0.003 | 0.004 | 0.004 | 0.005 |
| 25.75 | 0.000 | 0.001 | 0.002 | 0.002 | 0.003 | 0.003 |
| 26.25 | 0.000 | 0.001 | 0.001 | 0.002 | 0.002 | 0.002 |
| 26.75 | 0.000 | 0.000 | 0.001 | 0.001 | 0.002 | 0.002 |
| 27.25 | 0.000 | 0.000 | 0.001 | 0.001 | 0.001 | 0.001 |
| 27.75 | 0.000 | 0.000 | 0.001 | 0.001 | 0.001 | 0.001 |
| 28.25 | 0.000 | 0.000 | 0.000 | 0.001 | 0.001 | 0.001 |

The spectrum of Se in 1/THz, smoothed by a Gaussian of σ = 0.30 THz, up to 28.2 THz and without the empty rows:

| THz | Harmonic | 300 K | 750 K | 1225 K | 1700 K | 2150 K |
| --- | --- | --- | --- | --- | --- | --- |
| 0.25 | 0.007 | 0.002 | 0.003 | 0.005 | 0.007 | 0.011 |
| 0.75 | 0.024 | 0.021 | 0.024 | 0.035 | 0.043 | 0.056 |
| 1.25 | 0.071 | 0.065 | 0.073 | 0.105 | 0.112 | 0.125 |
| 1.75 | 0.145 | 0.135 | 0.144 | 0.163 | 0.174 | 0.182 |
| 2.25 | 0.172 | 0.171 | 0.189 | 0.194 | 0.224 | 0.245 |
| 2.75 | 0.191 | 0.238 | 0.265 | 0.293 | 0.305 | 0.310 |
| 3.25 | 0.372 | 0.404 | 0.367 | 0.347 | 0.304 | 0.312 |
| 3.75 | 0.327 | 0.338 | 0.311 | 0.319 | 0.308 | 0.289 |
| 4.25 | 0.335 | 0.312 | 0.308 | 0.254 | 0.234 | 0.183 |
| 4.75 | 0.225 | 0.181 | 0.160 | 0.117 | 0.110 | 0.099 |
| 5.25 | 0.063 | 0.052 | 0.059 | 0.059 | 0.058 | 0.062 |
| 5.75 | 0.010 | 0.022 | 0.032 | 0.037 | 0.039 | 0.041 |
| 6.25 | 0.023 | 0.026 | 0.024 | 0.026 | 0.027 | 0.028 |
| 6.75 | 0.019 | 0.016 | 0.017 | 0.018 | 0.018 | 0.018 |
| 7.25 | 0.007 | 0.008 | 0.010 | 0.010 | 0.012 | 0.012 |
| 7.75 | 0.003 | 0.004 | 0.005 | 0.006 | 0.007 | 0.008 |
| 8.25 | 0.001 | 0.002 | 0.003 | 0.004 | 0.005 | 0.005 |
| 8.75 | 0.000 | 0.001 | 0.002 | 0.002 | 0.003 | 0.004 |
| 9.25 | 0.000 | 0.001 | 0.001 | 0.002 | 0.002 | 0.003 |
| 9.75 | 0.000 | 0.001 | 0.001 | 0.001 | 0.002 | 0.002 |
| 10.25 | 0.000 | 0.000 | 0.001 | 0.001 | 0.001 | 0.001 |
| 10.75 | 0.000 | 0.000 | 0.000 | 0.001 | 0.001 | 0.001 |
| 11.25 | 0.000 | 0.000 | 0.000 | 0.000 | 0.001 | 0.001 |
| 11.75 | 0.000 | 0.000 | 0.000 | 0.000 | 0.001 | 0.001 |

The spectrum of Ba in 1/THz, smoothed by a Gaussian of σ = 0.30 THz, up to 28.2 THz and without the empty rows:

| THz | Harmonic | 300 K | 750 K | 1225 K | 1700 K | 2150 K |
| --- | --- | --- | --- | --- | --- | --- |
| 0.25 | 0.014 | 0.006 | 0.006 | 0.009 | 0.013 | 0.022 |
| 0.75 | 0.048 | 0.046 | 0.048 | 0.069 | 0.086 | 0.117 |
| 1.25 | 0.146 | 0.155 | 0.171 | 0.236 | 0.261 | 0.290 |
| 1.75 | 0.337 | 0.342 | 0.369 | 0.410 | 0.411 | 0.421 |
| 2.25 | 0.437 | 0.417 | 0.436 | 0.416 | 0.394 | 0.374 |
| 2.75 | 0.338 | 0.348 | 0.334 | 0.302 | 0.299 | 0.270 |
| 3.25 | 0.258 | 0.273 | 0.244 | 0.211 | 0.196 | 0.184 |
| 3.75 | 0.167 | 0.168 | 0.151 | 0.134 | 0.127 | 0.119 |
| 4.25 | 0.114 | 0.114 | 0.108 | 0.089 | 0.084 | 0.071 |
| 4.75 | 0.076 | 0.068 | 0.061 | 0.047 | 0.045 | 0.042 |
| 5.25 | 0.028 | 0.024 | 0.027 | 0.025 | 0.025 | 0.026 |
| 5.75 | 0.007 | 0.011 | 0.014 | 0.016 | 0.017 | 0.018 |
| 6.25 | 0.007 | 0.008 | 0.010 | 0.011 | 0.012 | 0.012 |
| 6.75 | 0.006 | 0.007 | 0.007 | 0.008 | 0.008 | 0.009 |
| 7.25 | 0.004 | 0.004 | 0.004 | 0.005 | 0.005 | 0.006 |
| 7.75 | 0.002 | 0.002 | 0.002 | 0.003 | 0.004 | 0.004 |
| 8.25 | 0.001 | 0.001 | 0.002 | 0.002 | 0.003 | 0.003 |
| 8.75 | 0.000 | 0.001 | 0.001 | 0.002 | 0.002 | 0.002 |
| 9.25 | 0.000 | 0.001 | 0.001 | 0.001 | 0.002 | 0.002 |
| 9.75 | 0.000 | 0.000 | 0.001 | 0.001 | 0.001 | 0.001 |
| 10.25 | 0.000 | 0.000 | 0.001 | 0.001 | 0.001 | 0.001 |
| 10.75 | 0.000 | 0.000 | 0.000 | 0.001 | 0.001 | 0.001 |
| 11.25 | 0.000 | 0.000 | 0.000 | 0.000 | 0.000 | 0.001 |

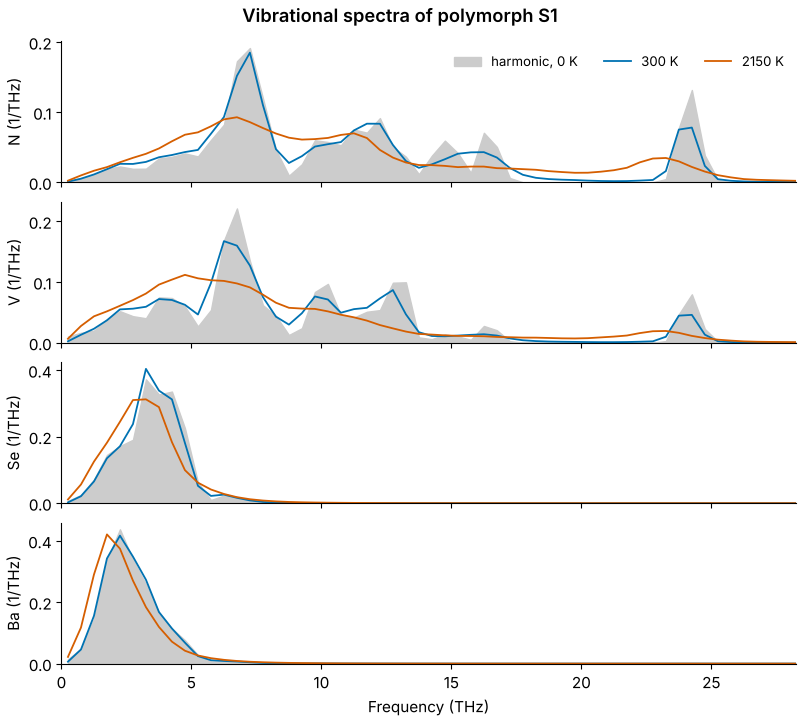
Each element's vibrational spectrum in polymorph S1, from its velocities at 300 and 2150 K, over the harmonic spectrum of the same box at 0 K (grey). Each curve has an area of 1.

Each element's mean frequency is the first moment of its spectrum before smoothing, from 0.2 THz to a quarter above the highest harmonic mode. Broad tails count in it, so it can rise while the peaks fall. The table has it in THz, with the error from the scatter between parts of the run, and its change from the harmonic one.

| Element | Harmonic | 300 K | 750 K | 1225 K | 1700 K | 2150 K |
| --- | --- | --- | --- | --- | --- | --- |
| N | 11.16 | 10.82 ± 0.20 (−3.1%) | 11.04 ± 0.17 (−1.0%) | 10.92 ± 0.23 (−2.1%) | 10.96 ± 0.14 (−1.8%) | 10.83 ± 0.13 (−2.9%) |
| V | 9.16 | 8.83 ± 0.14 (−3.7%) | 8.85 ± 0.15 (−3.4%) | 8.65 ± 0.17 (−5.5%) | 8.40 ± 0.11 (−8.3%) | 8.17 ± 0.12 (−10.8%) |
| Se | 3.48 | 3.47 ± 0.01 (−0.3%) | 3.45 ± 0.01 (−0.9%) | 3.35 ± 0.02 (−3.9%) | 3.30 ± 0.01 (−5.1%) | 3.23 ± 0.01 (−7.3%) |
| Ba | 2.69 | 2.72 ± 0.01 (+1.0%) | 2.68 ± 0.02 (−0.4%) | 2.56 ± 0.02 (−4.9%) | 2.53 ± 0.01 (−6.1%) | 2.45 ± 0.01 (−8.7%) |

## Ion migration in Ba5VSe4N2, polymorph S1

Barriers to a vacancy's hops by the climbing-image nudged elastic band, in a learned interatomic potential that is given the cell's charge. It asks whether any ion moves easily enough to conduct. Only single vacancies are followed. Interstitials, the cost of making a vacancy, its trapping by dopants, grain boundaries and electronic conduction are left out, and the nuclei are classical. No run with vacancies was made. No barrier was checked in DFT.

### The cell

The hops below are between the numbered atoms of the cell as the potential relaxed it.

Relaxed again in the learned potential, the cell has 24 atoms, with a = 6.396, b = 6.621 and c = 16.590 Å, α = 93.1°, β = 90.0° and γ = 90.0°. Its volume is 29.229 Å³ per atom, 1.3% less than in r²SCAN+rVV10. This is the smallest cell with its shortest edges, and all directions below refer to it.

(This table is printed above, under “Molecular dynamics of Ba5VSe4N2, polymorph S1”.)

### Hops of a Ba vacancy

Taking out one Ba ion leaves a cell of charge -2, by the nominal charges, and that was given to the potential. The box was 3×2×1 cells, with 144 sites and a width of 13.2 Å. All energies are differences at one charge. In P2_1 the cell's 10 Ba sites are of 5 kinds, with 37 distinct hops of up to 6.5 Å. The shortest, and any others needed to join the sites, were calculated, 29 in all. A longer hop, or a way through another element's sites, can be easier, so the barriers below are upper bounds in that respect.

For each hop both ends were relaxed, and a band of seven images between them was relaxed with its highest image climbing to the saddle, until no nudged force was over 0.03 eV/Å. Each band follows, with the moving ion's fractional coordinates. Energies are measured from the lowest point of all the bands, which is the vacancy's lowest form and can lie between two sites. A band can settle on a ridge or fail to converge, so those that failed, and those within 0.25 eV of the highest crossing, were tried twice more from other starts. The lowest is kept.

Hop 1 takes the ion from the site of atom 23 in cell [0 0 −1] to that of atom 19. At the highest image its neighbours are N at 2.70, N at 2.70, Se at 2.99, V at 3.05, V at 3.41, V at 3.44 Å. The tries that converged had saddles at 1.194, 1.195 and 1.195 eV.

| Path (Å) | x | y | z | Energy (eV) |
| --- | --- | --- | --- | --- |
| 0.00 | 0.512 | 0.298 | -0.111 | 0.699 |
| 0.49 | 0.517 | 0.276 | -0.100 | 0.759 |
| 0.99 | 0.518 | 0.247 | -0.077 | 1.019 |
| 1.51 | 0.518 | 0.222 | -0.050 | 1.194 |
| 2.03 | 0.519 | 0.201 | -0.022 | 1.026 |
| 2.55 | 0.520 | 0.186 | 0.006 | 0.672 |
| 3.08 | 0.521 | 0.175 | 0.030 | 0.336 |
| 3.60 | 0.522 | 0.167 | 0.053 | 0.087 |
| 4.12 | 0.524 | 0.164 | 0.073 | 0.000 |

Hop 2 takes the ion from the site of atom 22 in cell [1 0 0] to that of atom 21. At the highest image its neighbours are N at 2.54, Se at 3.06, N at 3.14, V at 3.35, Se at 3.43, Se at 3.99 Å. The tries that converged had saddles at 0.868, 0.870 and 0.867 eV.

| Path (Å) | x | y | z | Energy (eV) |
| --- | --- | --- | --- | --- |
| 0.00 | 0.939 | 0.667 | 0.133 | 0.603 |
| 0.64 | 0.894 | 0.667 | 0.144 | 0.638 |
| 1.28 | 0.833 | 0.661 | 0.159 | 0.707 |
| 1.92 | 0.768 | 0.656 | 0.178 | 0.794 |
| 2.56 | 0.702 | 0.672 | 0.200 | 0.867 |
| 3.13 | 0.646 | 0.693 | 0.223 | 0.712 |
| 3.69 | 0.593 | 0.710 | 0.245 | 0.346 |
| 4.26 | 0.552 | 0.721 | 0.267 | 0.061 |
| 4.83 | 0.534 | 0.723 | 0.280 | 0.001 |

Hop 3 takes the ion from the site of atom 22 in cell [0 0 0] to that of atom 21. At the highest image its neighbours are N at 2.54, Se at 3.06, N at 3.13, V at 3.35, Se at 3.42, Se at 4.01 Å. The tries that converged had saddles at 0.871, 0.870 and 0.871 eV.

| Path (Å) | x | y | z | Energy (eV) |
| --- | --- | --- | --- | --- |
| 0.00 | 0.092 | 0.669 | 0.131 | 0.605 |
| 0.66 | 0.142 | 0.668 | 0.142 | 0.627 |
| 1.32 | 0.203 | 0.662 | 0.157 | 0.694 |
| 1.99 | 0.271 | 0.654 | 0.176 | 0.783 |
| 2.67 | 0.341 | 0.670 | 0.199 | 0.870 |
| 3.22 | 0.395 | 0.692 | 0.221 | 0.731 |
| 3.78 | 0.448 | 0.710 | 0.244 | 0.368 |
| 4.35 | 0.490 | 0.721 | 0.266 | 0.070 |
| 4.94 | 0.509 | 0.724 | 0.280 | 0.000 |

Hop 4 takes the ion from the site of atom 23 in cell [0 0 0] to that of atom 15. At the highest image its neighbours are Se at 3.02, Se at 3.07, N at 3.40, Se at 3.48, N at 3.51, V at 3.51 Å. The tries that converged had saddles at 1.137, 1.136 and 1.137 eV.

| Path (Å) | x | y | z | Energy (eV) |
| --- | --- | --- | --- | --- |
| 0.00 | 0.503 | 0.355 | 0.870 | 0.284 |
| 0.73 | 0.531 | 0.377 | 0.864 | 0.314 |
| 1.46 | 0.536 | 0.444 | 0.849 | 0.602 |
| 2.19 | 0.541 | 0.519 | 0.829 | 0.949 |
| 2.93 | 0.532 | 0.592 | 0.801 | 1.136 |
| 3.58 | 0.527 | 0.649 | 0.773 | 0.963 |
| 4.23 | 0.525 | 0.701 | 0.746 | 0.539 |
| 4.87 | 0.524 | 0.744 | 0.720 | 0.127 |
| 5.52 | 0.523 | 0.772 | 0.702 | 0.001 |

Hop 5 takes the ion from the site of atom 24 in cell [0 1 0] to that of atom 20. At the highest image its neighbours are N at 2.46, Se at 3.03, Se at 3.43, V at 3.65, Se at 3.69, Se at 3.74 Å. The tries that converged had saddles at 2.093, 2.095 and 2.097 eV.

| Path (Å) | x | y | z | Energy (eV) |
| --- | --- | --- | --- | --- |
| 0.00 | 0.019 | 1.267 | 0.708 | 0.699 |
| 0.71 | 0.018 | 1.238 | 0.719 | 0.808 |
| 1.42 | 0.012 | 1.183 | 0.742 | 1.271 |
| 2.13 | -0.001 | 1.121 | 0.770 | 1.876 |
| 2.85 | -0.009 | 1.057 | 0.802 | 2.093 |
| 3.70 | 0.011 | 0.984 | 0.836 | 1.847 |
| 4.54 | 0.018 | 0.918 | 0.864 | 1.319 |
| 5.39 | 0.021 | 0.862 | 0.889 | 0.779 |
| 6.26 | 0.022 | 0.831 | 0.904 | 0.605 |

Hop 6 takes the ion from the site of atom 18 in cell [0 0 0] to that of atom 17. At the highest image its neighbours are Se at 2.94, Se at 3.01, Se at 3.40, Se at 3.48, Ba at 3.82, Ba at 3.91 Å. The tries that converged had saddles at 2.101, 2.070 and 2.091 eV.

| Path (Å) | x | y | z | Energy (eV) |
| --- | --- | --- | --- | --- |
| 0.00 | 0.040 | 0.217 | 0.315 | 0.938 |
| 0.62 | 0.067 | 0.215 | 0.329 | 1.026 |
| 1.24 | 0.124 | 0.208 | 0.349 | 1.410 |
| 1.86 | 0.190 | 0.189 | 0.370 | 1.877 |
| 2.47 | 0.257 | 0.165 | 0.392 | 2.070 |
| 3.19 | 0.334 | 0.194 | 0.419 | 1.839 |
| 3.90 | 0.407 | 0.227 | 0.446 | 1.104 |
| 4.62 | 0.471 | 0.248 | 0.472 | 0.431 |
| 5.33 | 0.507 | 0.254 | 0.487 | 0.284 |

Hop 7 takes the ion from the site of atom 16 in cell [0 0 0] to that of atom 15. At the highest image its neighbours are Se at 2.94, Se at 3.00, Se at 3.40, Se at 3.50, Ba at 3.84, Ba at 3.91 Å. The tries that converged had saddles at 2.058, 2.082 and 2.083 eV.

| Path (Å) | x | y | z | Energy (eV) |
| --- | --- | --- | --- | --- |
| 0.00 | 0.037 | 0.747 | 0.512 | 0.285 |
| 0.71 | 0.071 | 0.752 | 0.528 | 0.425 |
| 1.43 | 0.136 | 0.773 | 0.554 | 1.095 |
| 2.15 | 0.210 | 0.806 | 0.580 | 1.833 |
| 2.88 | 0.288 | 0.833 | 0.608 | 2.058 |
| 3.49 | 0.355 | 0.810 | 0.630 | 1.860 |
| 4.11 | 0.421 | 0.791 | 0.651 | 1.395 |
| 4.74 | 0.478 | 0.784 | 0.671 | 1.019 |
| 5.37 | 0.507 | 0.784 | 0.685 | 0.937 |

Hop 8 takes the ion from the site of atom 22 in cell [1 −1 0] to that of atom 19. At the highest image its neighbours are N at 2.56, Se at 2.97, V at 3.12, Se at 3.30, Se at 3.31, N at 3.36 Å. The tries that converged had saddles at 1.898, 1.898 and 1.899 eV.

| Path (Å) | x | y | z | Energy (eV) |
| --- | --- | --- | --- | --- |
| 0.00 | 0.991 | -0.326 | 0.124 | 0.699 |
| 0.79 | 0.952 | -0.296 | 0.126 | 0.807 |
| 1.57 | 0.887 | -0.246 | 0.132 | 1.209 |
| 2.36 | 0.813 | -0.177 | 0.141 | 1.693 |
| 3.15 | 0.738 | -0.095 | 0.149 | 1.898 |
| 3.95 | 0.659 | -0.020 | 0.135 | 1.620 |
| 4.76 | 0.590 | 0.049 | 0.116 | 0.800 |
| 5.56 | 0.547 | 0.112 | 0.102 | 0.180 |
| 6.35 | 0.521 | 0.156 | 0.095 | 0.000 |

Hop 9 takes the ion from the site of atom 21 in cell [0 −1 0] to that of atom 18. At the highest image its neighbours are Se at 2.95, Se at 2.98, Se at 3.30, Se at 3.35, Ba at 3.63, Ba at 3.82 Å. The tries that converged had saddles at 2.240, 2.238 and 2.240 eV.

| Path (Å) | x | y | z | Energy (eV) |
| --- | --- | --- | --- | --- |
| 0.00 | 0.509 | -0.260 | 0.292 | 0.283 |
| 0.74 | 0.480 | -0.219 | 0.298 | 0.458 |
| 1.47 | 0.424 | -0.156 | 0.312 | 1.188 |
| 2.19 | 0.356 | -0.088 | 0.329 | 2.002 |
| 2.92 | 0.282 | -0.018 | 0.342 | 2.238 |
| 3.65 | 0.202 | 0.048 | 0.332 | 2.049 |
| 4.37 | 0.128 | 0.108 | 0.319 | 1.361 |
| 5.09 | 0.066 | 0.165 | 0.309 | 0.742 |
| 5.78 | 0.034 | 0.199 | 0.305 | 0.604 |

Hop 10 takes the ion from the site of atom 24 in cell [0 1 0] to that of atom 15. At the highest image its neighbours are Se at 2.95, Se at 2.98, Se at 3.28, Se at 3.35, Ba at 3.62, Ba at 3.81 Å. The tries that converged had saddles at 2.242, 2.239 and 2.315 eV.

| Path (Å) | x | y | z | Energy (eV) |
| --- | --- | --- | --- | --- |
| 0.00 | 0.030 | 1.261 | 0.707 | 0.284 |
| 0.84 | 0.048 | 1.237 | 0.704 | 0.345 |
| 1.66 | 0.103 | 1.172 | 0.690 | 0.980 |
| 2.47 | 0.177 | 1.098 | 0.672 | 1.932 |
| 3.28 | 0.259 | 1.020 | 0.657 | 2.239 |
| 4.03 | 0.341 | 0.952 | 0.666 | 2.049 |
| 4.78 | 0.418 | 0.890 | 0.681 | 1.331 |
| 5.53 | 0.483 | 0.831 | 0.692 | 0.702 |
| 6.29 | 0.513 | 0.801 | 0.695 | 0.604 |

Hop 11 takes the ion from the site of atom 23 in cell [0 1 0] to that of atom 15. At the highest image its neighbours are N at 2.84, Se at 2.90, Se at 2.95, Se at 3.21, Ba at 3.43, Ba at 3.62 Å. The tries that converged had saddles at 2.054, 2.054 and 2.052 eV.

| Path (Å) | x | y | z | Energy (eV) |
| --- | --- | --- | --- | --- |
| 0.00 | 0.505 | 1.326 | 0.873 | 0.285 |
| 0.83 | 0.490 | 1.294 | 0.865 | 0.420 |
| 1.64 | 0.436 | 1.230 | 0.847 | 1.074 |
| 2.44 | 0.399 | 1.143 | 0.820 | 1.863 |
| 3.23 | 0.395 | 1.054 | 0.792 | 2.052 |
| 4.04 | 0.451 | 0.975 | 0.765 | 1.703 |
| 4.84 | 0.495 | 0.899 | 0.738 | 0.765 |
| 5.63 | 0.515 | 0.834 | 0.711 | 0.127 |
| 6.42 | 0.523 | 0.800 | 0.699 | 0.001 |

Hop 12 takes the ion from the site of atom 17 in cell [0 0 0] to that of atom 16. At the highest image its neighbours are Se at 2.94, Se at 2.94, Se at 3.56, Se at 3.60, Se at 4.05, Se at 4.06 Å.

| Path (Å) | x | y | z | Energy (eV) |
| --- | --- | --- | --- | --- |
| 0.00 | 0.511 | 0.265 | 0.492 | 0.936 |
| 0.71 | 0.480 | 0.306 | 0.492 | 1.070 |
| 1.42 | 0.420 | 0.367 | 0.492 | 1.636 |
| 2.11 | 0.348 | 0.432 | 0.493 | 2.348 |
| 2.80 | 0.273 | 0.499 | 0.501 | 2.699 |
| 3.52 | 0.194 | 0.570 | 0.507 | 2.332 |
| 4.24 | 0.120 | 0.636 | 0.509 | 1.598 |
| 4.94 | 0.061 | 0.697 | 0.508 | 1.055 |
| 5.62 | 0.033 | 0.735 | 0.508 | 0.937 |

Hop 13 takes the ion from the site of atom 22 in cell [1 0 0] to that of atom 19. At the highest image its neighbours are N at 2.64, N at 2.75, V at 3.07, Se at 3.07, Se at 3.19, V at 3.46 Å. The tries that converged had saddles at 1.398, 1.398 and 1.398 eV.

| Path (Å) | x | y | z | Energy (eV) |
| --- | --- | --- | --- | --- |
| 0.00 | 0.995 | 0.668 | 0.125 | 0.699 |
| 0.80 | 0.933 | 0.626 | 0.133 | 0.861 |
| 1.60 | 0.855 | 0.555 | 0.146 | 1.228 |
| 2.42 | 0.776 | 0.479 | 0.153 | 1.322 |
| 3.26 | 0.697 | 0.404 | 0.148 | 1.398 |
| 3.92 | 0.631 | 0.341 | 0.133 | 1.195 |
| 4.58 | 0.581 | 0.275 | 0.118 | 0.670 |
| 5.24 | 0.554 | 0.206 | 0.106 | 0.187 |
| 5.91 | 0.531 | 0.160 | 0.095 | 0.000 |

Hop 14 takes the ion from the site of atom 17 in cell [0 1 0] to that of atom 16. At the highest image its neighbours are Se at 2.91, Se at 2.92, Se at 3.33, Se at 3.73, Ba at 3.83, Ba at 3.98 Å.

| Path (Å) | x | y | z | Energy (eV) |
| --- | --- | --- | --- | --- |
| 0.00 | 0.514 | 1.245 | 0.493 | 0.937 |
| 0.71 | 0.487 | 1.208 | 0.495 | 1.066 |
| 1.43 | 0.431 | 1.147 | 0.499 | 1.678 |
| 2.16 | 0.359 | 1.082 | 0.508 | 2.590 |
| 2.89 | 0.283 | 1.016 | 0.522 | 3.031 |
| 3.63 | 0.203 | 0.943 | 0.520 | 2.678 |
| 4.37 | 0.127 | 0.871 | 0.513 | 1.836 |
| 5.13 | 0.064 | 0.803 | 0.508 | 1.117 |
| 5.90 | 0.031 | 0.756 | 0.507 | 0.938 |

Hop 15 takes the ion from the site of atom 21 in cell [0 0 0] to that of atom 18. At the highest image its neighbours are Se at 2.92, Se at 2.94, Se at 3.23, Se at 3.24, Ba at 3.52, Ba at 3.68 Å.

| Path (Å) | x | y | z | Energy (eV) |
| --- | --- | --- | --- | --- |
| 0.00 | 0.512 | 0.720 | 0.292 | 0.285 |
| 0.83 | 0.488 | 0.689 | 0.300 | 0.442 |
| 1.65 | 0.434 | 0.626 | 0.320 | 1.319 |
| 2.47 | 0.360 | 0.554 | 0.340 | 2.333 |
| 3.29 | 0.278 | 0.478 | 0.354 | 2.586 |
| 4.11 | 0.193 | 0.399 | 0.341 | 2.352 |
| 4.93 | 0.114 | 0.323 | 0.323 | 1.435 |
| 5.76 | 0.055 | 0.254 | 0.308 | 0.723 |
| 6.59 | 0.029 | 0.221 | 0.305 | 0.605 |

Hop 16 takes the ion from the site of atom 18 in cell [0 1 0] to that of atom 16. At the highest image its neighbours are Se at 2.94, Se at 2.95, Se at 3.57, Se at 3.72, Se at 3.77, Ba at 3.90 Å. The tries that converged had saddles at 2.283, 2.286 and 2.283 eV.

| Path (Å) | x | y | z | Energy (eV) |
| --- | --- | --- | --- | --- |
| 0.00 | 0.023 | 1.203 | 0.312 | 0.936 |
| 0.70 | 0.021 | 1.171 | 0.328 | 1.053 |
| 1.40 | 0.019 | 1.119 | 0.350 | 1.468 |
| 2.08 | 0.013 | 1.058 | 0.376 | 1.997 |
| 2.77 | 0.004 | 0.993 | 0.404 | 2.283 |
| 3.51 | 0.013 | 0.925 | 0.434 | 1.953 |
| 4.25 | 0.018 | 0.859 | 0.464 | 1.188 |
| 4.99 | 0.021 | 0.800 | 0.489 | 0.479 |
| 5.72 | 0.022 | 0.757 | 0.504 | 0.284 |

Hop 17 takes the ion from the site of atom 23 in cell [−1 1 0] to that of atom 20. At the highest image its neighbours are N at 2.56, Se at 2.97, V at 3.12, Se at 3.29, Se at 3.31, N at 3.34 Å. The tries that converged had saddles at 1.892, 1.891 and 1.891 eV.

| Path (Å) | x | y | z | Energy (eV) |
| --- | --- | --- | --- | --- |
| 0.00 | -0.480 | 1.326 | 0.876 | 0.700 |
| 0.87 | -0.427 | 1.309 | 0.874 | 0.747 |
| 1.73 | -0.361 | 1.258 | 0.869 | 1.113 |
| 2.59 | -0.280 | 1.185 | 0.859 | 1.648 |
| 3.45 | -0.199 | 1.095 | 0.850 | 1.891 |
| 4.27 | -0.117 | 1.018 | 0.864 | 1.615 |
| 5.09 | -0.047 | 0.948 | 0.883 | 0.784 |
| 5.91 | -0.004 | 0.884 | 0.898 | 0.164 |
| 6.73 | 0.024 | 0.843 | 0.905 | 0.000 |

Hop 18 takes the ion from the site of atom 24 in cell [0 0 0] to that of atom 15. At the highest image its neighbours are Se at 2.92, Se at 2.94, Se at 3.21, Se at 3.24, Ba at 3.51, Ba at 3.67 Å.

| Path (Å) | x | y | z | Energy (eV) |
| --- | --- | --- | --- | --- |
| 0.00 | 0.026 | 0.280 | 0.707 | 0.285 |
| 0.90 | 0.043 | 0.298 | 0.703 | 0.344 |
| 1.81 | 0.094 | 0.358 | 0.682 | 1.072 |
| 2.71 | 0.173 | 0.436 | 0.661 | 2.250 |
| 3.61 | 0.263 | 0.520 | 0.644 | 2.589 |
| 4.44 | 0.350 | 0.600 | 0.656 | 2.372 |
| 5.28 | 0.430 | 0.677 | 0.674 | 1.445 |
| 6.13 | 0.491 | 0.748 | 0.690 | 0.704 |
| 7.00 | 0.518 | 0.780 | 0.694 | 0.603 |

Hop 19 takes the ion from the site of atom 21 in cell [0 −1 0] to that of atom 17. At the highest image its neighbours are Se at 2.96, Se at 3.05, Se at 3.58, Se at 3.59, Se at 3.82, Se at 3.84 Å. The tries that converged had saddles at 2.258, 2.256 and 2.256 eV.

| Path (Å) | x | y | z | Energy (eV) |
| --- | --- | --- | --- | --- |
| 0.00 | 0.520 | -0.261 | 0.296 | 0.938 |
| 0.73 | 0.522 | -0.235 | 0.312 | 1.042 |
| 1.46 | 0.523 | -0.180 | 0.337 | 1.452 |
| 2.21 | 0.523 | -0.106 | 0.365 | 1.984 |
| 2.97 | 0.524 | -0.025 | 0.394 | 2.256 |
| 3.65 | 0.523 | 0.051 | 0.422 | 1.986 |
| 4.35 | 0.523 | 0.123 | 0.449 | 1.368 |
| 5.06 | 0.522 | 0.191 | 0.474 | 0.774 |
| 5.78 | 0.522 | 0.241 | 0.489 | 0.603 |

Hop 20 takes the ion from the site of atom 21 in cell [0 0 0] to that of atom 17. At the highest image its neighbours are Se at 2.96, Se at 2.99, Se at 3.48, Se at 3.50, Se at 3.93, Se at 3.96 Å. The tries that converged had saddles at 2.268, 2.269 and 2.268 eV.

| Path (Å) | x | y | z | Energy (eV) |
| --- | --- | --- | --- | --- |
| 0.00 | 0.520 | 0.723 | 0.296 | 0.937 |
| 0.75 | 0.522 | 0.701 | 0.314 | 1.056 |
| 1.49 | 0.523 | 0.651 | 0.341 | 1.506 |
| 2.22 | 0.523 | 0.584 | 0.367 | 2.029 |
| 2.94 | 0.524 | 0.514 | 0.395 | 2.268 |
| 3.68 | 0.524 | 0.440 | 0.424 | 1.965 |
| 4.40 | 0.523 | 0.372 | 0.452 | 1.302 |
| 5.12 | 0.523 | 0.310 | 0.476 | 0.741 |
| 5.83 | 0.523 | 0.266 | 0.488 | 0.604 |

Hop 21 takes the ion from the site of atom 20 in cell [0 0 0] to that of atom 15. At the highest image its neighbours are N at 2.89, Se at 2.95, Se at 2.99, Se at 3.29, Ba at 3.57, Ba at 3.62 Å. The tries that converged had saddles at 2.381, 2.453 and 2.370 eV.

| Path (Å) | x | y | z | Energy (eV) |
| --- | --- | --- | --- | --- |
| 0.00 | 0.031 | 0.840 | 0.901 | 0.285 |
| 1.05 | 0.051 | 0.840 | 0.896 | 0.289 |
| 2.09 | 0.118 | 0.849 | 0.867 | 0.809 |
| 3.13 | 0.218 | 0.881 | 0.829 | 1.992 |
| 4.15 | 0.321 | 0.906 | 0.787 | 2.370 |
| 5.01 | 0.404 | 0.853 | 0.757 | 1.917 |
| 5.88 | 0.471 | 0.810 | 0.725 | 1.039 |
| 6.77 | 0.506 | 0.790 | 0.701 | 0.706 |
| 7.68 | 0.512 | 0.788 | 0.698 | 0.699 |

Hop 22 takes the ion from the site of atom 18 in cell [0 0 0] to that of atom 16. At the highest image its neighbours are Se at 2.92, Se at 2.96, Se at 3.62, Se at 3.66, Se at 3.83, Ba at 3.85 Å. The tries that converged had saddles at 2.380, 2.377 and 2.377 eV.

| Path (Å) | x | y | z | Energy (eV) |
| --- | --- | --- | --- | --- |
| 0.00 | 0.023 | 0.223 | 0.311 | 0.936 |
| 0.71 | 0.022 | 0.266 | 0.328 | 1.080 |
| 1.42 | 0.020 | 0.328 | 0.351 | 1.542 |
| 2.14 | 0.015 | 0.401 | 0.377 | 2.099 |
| 2.85 | 0.004 | 0.476 | 0.405 | 2.377 |
| 3.59 | 0.013 | 0.555 | 0.436 | 2.000 |
| 4.32 | 0.019 | 0.628 | 0.465 | 1.206 |
| 5.06 | 0.021 | 0.694 | 0.490 | 0.494 |
| 5.81 | 0.022 | 0.740 | 0.505 | 0.284 |

Hop 23 takes the ion from the site of atom 20 in cell [1 0 0] to that of atom 15. At the highest image its neighbours are Se at 2.96, Se at 3.01, Se at 3.37, N at 3.49, Ba at 3.57, Ba at 3.95 Å. The tries that converged had saddles at 2.458, 2.462 and 2.459 eV.

| Path (Å) | x | y | z | Energy (eV) |
| --- | --- | --- | --- | --- |
| 0.00 | 1.020 | 0.840 | 0.902 | 0.284 |
| 1.00 | 0.983 | 0.832 | 0.890 | 0.358 |
| 1.99 | 0.906 | 0.785 | 0.864 | 1.120 |
| 2.97 | 0.810 | 0.719 | 0.835 | 2.077 |
| 3.94 | 0.705 | 0.718 | 0.797 | 2.458 |
| 4.70 | 0.637 | 0.752 | 0.767 | 2.014 |
| 5.44 | 0.580 | 0.778 | 0.736 | 1.219 |
| 6.19 | 0.546 | 0.786 | 0.708 | 0.763 |
| 6.94 | 0.532 | 0.788 | 0.698 | 0.699 |

Hop 24 takes the ion from the site of atom 23 in cell [−1 0 0] to that of atom 20. At the highest image its neighbours are N at 2.64, N at 2.76, V at 3.06, Se at 3.07, Se at 3.18, V at 3.46 Å. The tries that converged had saddles at 1.403, 1.406 and 1.404 eV.

| Path (Å) | x | y | z | Energy (eV) |
| --- | --- | --- | --- | --- |
| 0.00 | -0.483 | 0.330 | 0.876 | 0.699 |
| 0.90 | -0.407 | 0.361 | 0.870 | 0.784 |
| 1.80 | -0.320 | 0.435 | 0.856 | 1.198 |
| 2.70 | -0.232 | 0.519 | 0.847 | 1.323 |
| 3.61 | -0.148 | 0.599 | 0.853 | 1.403 |
| 4.34 | -0.077 | 0.669 | 0.869 | 1.129 |
| 5.06 | -0.028 | 0.742 | 0.885 | 0.554 |
| 5.76 | -0.002 | 0.814 | 0.898 | 0.086 |
| 6.46 | 0.020 | 0.840 | 0.905 | 0.000 |

Hop 25 takes the ion from the site of atom 21 in cell [0 0 0] to that of atom 16. At the highest image its neighbours are Se at 2.90, Se at 2.90, Se at 3.25, Se at 3.46, Ba at 3.65, Ba at 3.69 Å.

| Path (Å) | x | y | z | Energy (eV) |
| --- | --- | --- | --- | --- |
| 0.00 | 0.514 | 0.726 | 0.295 | 0.937 |
| 0.88 | 0.492 | 0.734 | 0.315 | 1.097 |
| 1.76 | 0.439 | 0.757 | 0.346 | 1.776 |
| 2.63 | 0.356 | 0.803 | 0.377 | 2.780 |
| 3.50 | 0.266 | 0.840 | 0.410 | 3.092 |
| 4.24 | 0.191 | 0.808 | 0.439 | 2.699 |
| 4.99 | 0.120 | 0.774 | 0.467 | 1.619 |
| 5.76 | 0.058 | 0.753 | 0.492 | 0.770 |
| 6.54 | 0.027 | 0.746 | 0.505 | 0.604 |

Hop 26 takes the ion from the site of atom 24 in cell [0 0 0] to that of atom 17. At the highest image its neighbours are Se at 2.89, Se at 2.91, Se at 3.30, Se at 3.32, Ba at 3.58, Ba at 3.76 Å.

| Path (Å) | x | y | z | Energy (eV) |
| --- | --- | --- | --- | --- |
| 0.00 | 0.026 | 0.274 | 0.705 | 0.937 |
| 0.89 | 0.045 | 0.275 | 0.689 | 1.058 |
| 1.77 | 0.090 | 0.292 | 0.659 | 1.648 |
| 2.66 | 0.168 | 0.334 | 0.627 | 2.679 |
| 3.54 | 0.257 | 0.375 | 0.595 | 3.078 |
| 4.39 | 0.344 | 0.335 | 0.562 | 2.712 |
| 5.23 | 0.426 | 0.290 | 0.531 | 1.523 |
| 6.07 | 0.491 | 0.262 | 0.505 | 0.708 |
| 6.91 | 0.518 | 0.254 | 0.494 | 0.604 |

Hop 27 takes the ion from the site of atom 24 in cell [0 0 0] to that of atom 20. At the highest image its neighbours are N at 2.61, Se at 3.05, V at 3.32, N at 3.37, Se at 3.42, Se at 3.52 Å. The tries that converged had saddles at 2.110, 2.110 and 2.112 eV.

| Path (Å) | x | y | z | Energy (eV) |
| --- | --- | --- | --- | --- |
| 0.00 | 0.020 | 0.282 | 0.710 | 0.698 |
| 0.91 | 0.012 | 0.335 | 0.735 | 0.975 |
| 1.80 | -0.013 | 0.418 | 0.770 | 1.760 |
| 2.68 | -0.055 | 0.502 | 0.806 | 2.110 |
| 3.46 | -0.028 | 0.583 | 0.835 | 1.982 |
| 4.23 | -0.001 | 0.663 | 0.861 | 1.611 |
| 5.01 | 0.009 | 0.748 | 0.881 | 1.145 |
| 5.78 | 0.016 | 0.823 | 0.896 | 0.699 |
| 6.54 | 0.025 | 0.846 | 0.905 | 0.604 |

Hop 28 takes the ion from the site of atom 20 in cell [1 −1 −1] to that of atom 19. At the highest image its neighbours are Se at 2.98, Se at 2.98, V at 3.00, V at 3.04, N at 3.04, N at 3.13 Å.

| Path (Å) | x | y | z | Energy (eV) |
| --- | --- | --- | --- | --- |
| 0.00 | 1.021 | -0.157 | -0.093 | 0.700 |
| 0.80 | 0.989 | -0.139 | -0.083 | 0.834 |
| 1.60 | 0.932 | -0.096 | -0.056 | 1.747 |
| 2.39 | 0.857 | -0.048 | -0.029 | 3.040 |
| 3.18 | 0.775 | 0.004 | -0.002 | 3.607 |
| 3.95 | 0.694 | 0.052 | 0.025 | 3.083 |
| 4.72 | 0.620 | 0.095 | 0.052 | 1.841 |
| 5.48 | 0.563 | 0.135 | 0.080 | 0.885 |
| 6.24 | 0.530 | 0.158 | 0.093 | 0.698 |

Hop 29 takes the ion from the site of atom 23 in cell [−1 0 −1] to that of atom 22. At the highest image its neighbours are N at 2.56, N at 2.71, V at 3.03, N at 3.10, Se at 3.16, V at 3.34 Å.

| Path (Å) | x | y | z | Energy (eV) |
| --- | --- | --- | --- | --- |
| 0.00 | -0.456 | 0.333 | -0.122 | 0.001 |
| 1.45 | -0.426 | 0.342 | -0.112 | 0.923 |
| 2.91 | -0.379 | 0.348 | -0.099 | 2.043 |
| 4.36 | -0.286 | 0.360 | -0.072 | 3.115 |
| 5.81 | -0.146 | 0.443 | -0.027 | 4.118 |
| 7.48 | -0.042 | 0.560 | 0.045 | 3.334 |
| 9.16 | 0.008 | 0.626 | 0.102 | 1.936 |
| 10.85 | 0.023 | 0.652 | 0.118 | 1.224 |
| 12.55 | -0.009 | 0.667 | 0.122 | 0.001 |

A hop's forward barrier is its saddle less its start, and its backward one the saddle less its end. The last column is the furthest that any other atom ends from where it began, which is large when the hop rearranges its surroundings.

| Hop | Length (Å) | Start (eV) | Saddle (eV) | End (eV) | Forward (eV) | Back (eV) | Steps | Others move (Å) |
| --- | --- | --- | --- | --- | --- | --- | --- | --- |
| 1 | 3.88 | 0.699 | 1.194 | 0.000 | 0.495 | 1.194 | 60 | 0.58 |
| 2 | 4.16 | 0.603 | 0.867 | 0.001 | 0.264 | 0.866 | 75 | 0.53 |
| 3 | 4.30 | 0.605 | 0.870 | 0.000 | 0.266 | 0.870 | 64 | 0.54 |
| 4 | 4.37 | 0.284 | 1.136 | 0.001 | 0.852 | 1.135 | 75 | 0.52 |
| 5 | 4.45 | 0.699 | 2.093 | 0.605 | 1.394 | 1.488 | 95 | 0.77 |
| 6 | 4.46 | 0.938 | 2.070 | 0.284 | 1.133 | 1.787 | 59 | 0.29 |
| 7 | 4.47 | 0.285 | 2.058 | 0.937 | 1.774 | 1.121 | 64 | 0.28 |
| 8 | 4.50 | 0.699 | 1.898 | 0.000 | 1.199 | 1.897 | 51 | 0.79 |
| 9 | 4.52 | 0.283 | 2.238 | 0.604 | 1.955 | 1.635 | 53 | 0.57 |
| 10 | 4.54 | 0.284 | 2.239 | 0.604 | 1.955 | 1.635 | 83 | 0.53 |
| 11 | 4.55 | 0.285 | 2.052 | 0.001 | 1.767 | 2.051 | 107 | 0.52 |
| 12 | 4.56 | 0.936 | 2.699 | 0.937 | 1.763 | 1.762 | 55 | 0.22 |
| 13 | 4.58 | 0.699 | 1.398 | 0.000 | 0.699 | 1.398 | 73 | 0.52 |
| 14 | 4.65 | 0.937 | 3.031 | 0.938 | 2.093 | 2.092 | 64 | 0.23 |
| 15 | 4.67 | 0.285 | 2.586 | 0.605 | 2.301 | 1.981 | 89 | 0.58 |
| 16 | 4.68 | 0.936 | 2.283 | 0.284 | 1.346 | 1.999 | 64 | 0.36 |
| 17 | 4.68 | 0.700 | 1.891 | 0.000 | 1.191 | 1.891 | 52 | 0.71 |
| 18 | 4.70 | 0.285 | 2.589 | 0.603 | 2.305 | 1.986 | 110 | 0.54 |
| 19 | 4.70 | 0.938 | 2.256 | 0.603 | 1.318 | 1.654 | 63 | 0.54 |
| 20 | 4.71 | 0.937 | 2.268 | 0.604 | 1.331 | 1.664 | 62 | 0.53 |
| 21 | 4.72 | 0.285 | 2.370 | 0.699 | 2.085 | 1.671 | 146 | 0.56 |
| 22 | 4.74 | 0.936 | 2.377 | 0.284 | 1.441 | 2.094 | 51 | 0.34 |
| 23 | 4.75 | 0.284 | 2.458 | 0.699 | 2.174 | 1.759 | 110 | 0.56 |
| 24 | 4.76 | 0.699 | 1.403 | 0.000 | 0.704 | 1.403 | 75 | 0.55 |
| 25 | 4.79 | 0.937 | 3.092 | 0.604 | 2.156 | 2.488 | 86 | 0.56 |
| 26 | 4.81 | 0.937 | 3.078 | 0.604 | 2.141 | 2.474 | 120 | 0.54 |
| 27 | 4.85 | 0.698 | 2.110 | 0.604 | 1.412 | 1.506 | 88 | 0.56 |
| 28 | 4.87 | 0.700 | 3.607 | 0.698 | 2.907 | 2.909 | 52 | 0.57 |
| 29 | 5.61 | 0.001 | 4.118 | 0.001 | 4.116 | 4.117 | 177 | 0.51 |

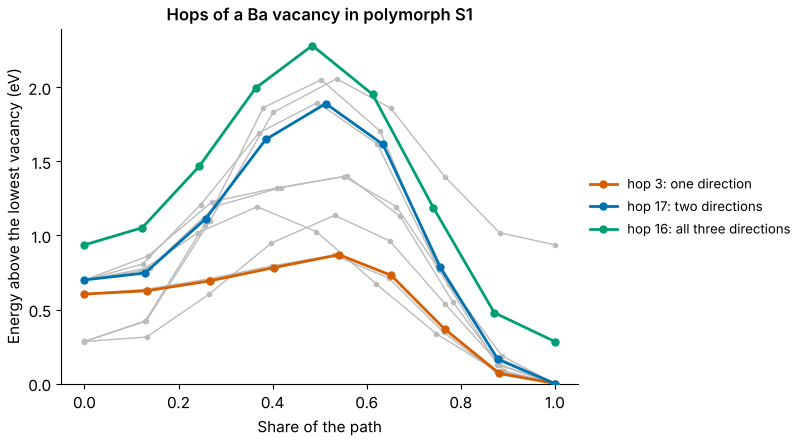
The energy along the ten lowest hops of a Ba vacancy in polymorph S1, and 1 more that opens a way across, with a point for each image of the band. The coloured ones are those that first open a way across the crystal.

The ends also give a vacancy's energy on each kind of site. Where the lowest and highest differ, the vacancy can relax in more than one way.

| Atoms | Lowest end (eV) | Highest end (eV) |
| --- | --- | --- |
| 22 and 23 | 0.000 | 0.001 |
| 15 and 18 | 0.283 | 0.285 |
| 21 and 24 | 0.603 | 0.605 |
| 19 and 20 | 0.698 | 0.700 |
| 16 and 17 | 0.936 | 0.938 |

An easy hop may only rattle a vacancy between two sites. So the hops and their copies under the symmetry were added in order of their saddles, until they joined a site to its own image in another cell. That saddle, measured from the lowest vacancy, is the barrier to crossing the crystal.

| Crosses | Barrier (eV) | Set by hop |
| --- | --- | --- |
| along [1 0 0] | 0.870 | 3 |
| within the (0 0 1) planes | 1.891 | 17 |
| in all three directions | 2.283 | 16 |

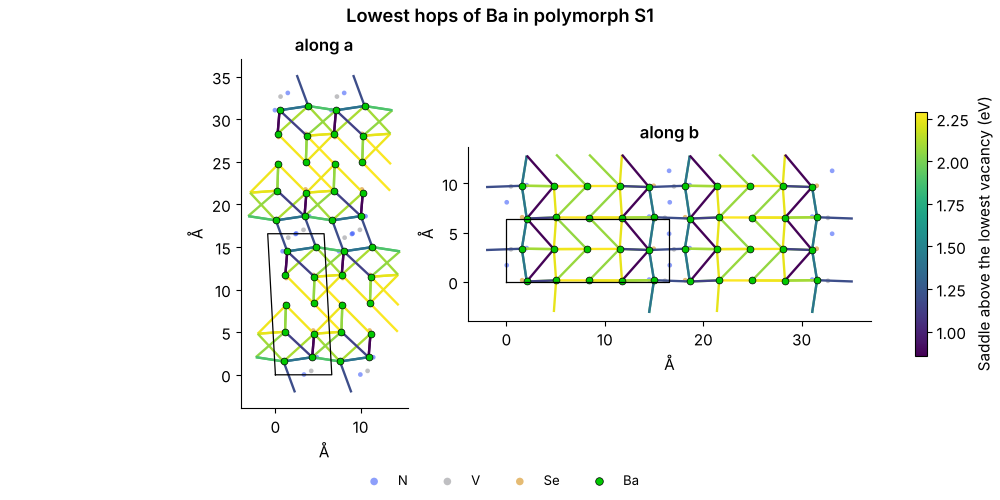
The Ba sites of polymorph S1 (outlined) and the hops between them whose saddles lie at most 2.28 eV above the lowest vacancy, drawn as straight lines and coloured by that height. They cross the crystal in all three directions. The black outline is the smallest cell (a, b, c = 6.40, 6.62, 16.59 Å; α, β, γ = 93°, 90°, 90°), whose axes needn't be the conventional cell's. Hops that overlap in projection may lie at different depths.

A vacancy's strain and charge reach its images, so the limiting hops were found again in 3×3×2 cells (432 sites, 19.2 Å wide). The largest of the changes in a hop's forward barrier, its backward barrier and its saddle's height above the band's lowest point is taken as the error, or 0.01 eV if it's less.

| Hop | The band's energies in the larger box (eV) | Forward and back there (eV) | In the first box (eV) |
| --- | --- | --- | --- |
| 3 | 0.000, 0.027, 0.103, 0.197, 0.277, 0.134, -0.236, -0.558, -0.651 | 0.277, 0.928 | 0.266, 0.870 |
| 16 | 0.000, 0.093, 0.467, 0.928, 1.180, 0.823, 0.088, -0.557, -0.689 | 1.180, 1.868 | 1.346, 1.999 |
| 17 | 0.000, 0.033, 0.383, 0.929, 1.172, 0.887, 0.066, -0.535, -0.695 | 1.172, 1.866 | 1.191, 1.891 |

A Ba vacancy crosses the crystal along [1 0 0] over 0.87 ± 0.06 eV, within the (0 0 1) planes over 1.89 ± 0.02 eV and in all three directions over 2.28 ± 0.17 eV. The error is the change in the limiting hop's own barrier in a larger box,
  though a way in more directions may need an earlier row's hop too, and share its error. It leaves out any change in that hop's height above the lowest vacancy, and the potential's own error.

With no vacancies put in, no diffusion of Ba through the framework was resolved in 40 ps at up to 2150 K.

### Hops of an Se vacancy

Taking out one Se ion leaves a cell of charge +2, by the nominal charges, and that was given to the potential. The box was 3×2×1 cells, with 144 sites and a width of 13.2 Å. All energies are differences at one charge. In P2_1 the cell's 8 Se sites are of 4 kinds, with 23 distinct hops of up to 6.5 Å. The shortest, and any others needed to join the sites, were calculated, 19 in all. A longer hop, or a way through another element's sites, can be easier, so the barriers below are upper bounds in that respect.

For each hop both ends were relaxed, and a band of seven images between them was relaxed with its highest image climbing to the saddle, until no nudged force was over 0.03 eV/Å. Each band follows, with the moving ion's fractional coordinates. Energies are measured from the lowest point of all the bands, which is the vacancy's lowest form and can lie between two sites. A band can settle on a ridge or fail to converge, so those that failed, and those within 0.25 eV of the highest crossing, were tried twice more from other starts. The lowest is kept.

Hop 1 takes the ion from the site of atom 14 in cell [0 0 0] to that of atom 13. At the highest image its neighbours are Ba at 2.96, Ba at 2.96, Ba at 3.54, Ba at 3.56, Se at 3.93, Se at 3.98 Å. The tries that converged had saddles at 2.811, 2.808 and 2.810 eV.

| Path (Å) | x | y | z | Energy (eV) |
| --- | --- | --- | --- | --- |
| 0.00 | 0.514 | 0.286 | 0.684 | 0.534 |
| 0.93 | 0.447 | 0.271 | 0.666 | 0.928 |
| 1.86 | 0.348 | 0.238 | 0.634 | 2.225 |
| 2.80 | 0.249 | 0.210 | 0.598 | 2.808 |
| 3.37 | 0.191 | 0.213 | 0.577 | 2.411 |
| 3.94 | 0.133 | 0.227 | 0.555 | 1.746 |
| 4.50 | 0.081 | 0.237 | 0.534 | 1.086 |
| 5.05 | 0.044 | 0.242 | 0.515 | 0.714 |
| 5.59 | 0.028 | 0.245 | 0.506 | 0.652 |

Hop 2 takes the ion from the site of atom 12 in cell [0 0 0] to that of atom 11. At the highest image its neighbours are Ba at 2.96, Ba at 2.96, Ba at 3.51, Ba at 3.55, Se at 3.92, Se at 3.97 Å. The tries that converged had saddles at 2.801, 2.808 and 2.805 eV.

| Path (Å) | x | y | z | Energy (eV) |
| --- | --- | --- | --- | --- |
| 0.00 | 0.027 | 0.714 | 0.316 | 0.536 |
| 0.89 | 0.038 | 0.715 | 0.319 | 0.549 |
| 1.76 | 0.116 | 0.736 | 0.340 | 1.151 |
| 2.62 | 0.207 | 0.770 | 0.370 | 2.369 |
| 3.47 | 0.295 | 0.794 | 0.403 | 2.801 |
| 4.29 | 0.380 | 0.781 | 0.434 | 2.105 |
| 5.11 | 0.459 | 0.765 | 0.465 | 1.107 |
| 5.95 | 0.510 | 0.757 | 0.492 | 0.657 |
| 6.78 | 0.516 | 0.755 | 0.494 | 0.652 |

Hop 3 takes the ion from the site of atom 13 in cell [0 0 0] to that of atom 12. At the highest image its neighbours are Ba at 2.95, Ba at 2.99, Ba at 3.60, Ba at 3.65, Ba at 3.95, Se at 4.04 Å. The tries that converged had saddles at 2.556 and 2.541 eV.

| Path (Å) | x | y | z | Energy (eV) |
| --- | --- | --- | --- | --- |
| 0.00 | 0.022 | 0.249 | 0.499 | 0.652 |
| 0.82 | 0.022 | 0.264 | 0.492 | 0.665 |
| 1.63 | 0.023 | 0.322 | 0.465 | 1.128 |
| 2.43 | 0.025 | 0.394 | 0.434 | 1.907 |
| 3.23 | 0.027 | 0.468 | 0.403 | 2.541 |
| 4.01 | 0.025 | 0.542 | 0.371 | 2.159 |
| 4.79 | 0.021 | 0.615 | 0.341 | 1.124 |
| 5.58 | 0.020 | 0.685 | 0.321 | 0.569 |
| 6.39 | 0.021 | 0.708 | 0.315 | 0.535 |

Hop 4 takes the ion from the site of atom 14 in cell [0 0 0] to that of atom 10. At the highest image its neighbours are Ba at 2.93, Ba at 2.95, Ba at 3.34, Ba at 3.76, N at 4.02, Ba at 4.02 Å. The tries that converged had saddles at 2.806, 2.791 and 2.787 eV.

| Path (Å) | x | y | z | Energy (eV) |
| --- | --- | --- | --- | --- |
| 0.00 | 0.517 | 0.292 | 0.686 | 0.727 |
| 0.77 | 0.498 | 0.319 | 0.686 | 0.778 |
| 1.55 | 0.435 | 0.387 | 0.686 | 1.351 |
| 2.33 | 0.354 | 0.460 | 0.689 | 2.276 |
| 3.11 | 0.274 | 0.536 | 0.698 | 2.787 |
| 3.84 | 0.201 | 0.606 | 0.708 | 2.211 |
| 4.58 | 0.123 | 0.675 | 0.711 | 1.329 |
| 5.33 | 0.056 | 0.737 | 0.710 | 0.734 |
| 6.10 | 0.029 | 0.765 | 0.709 | 0.651 |

Hop 5 takes the ion from the site of atom 12 in cell [0 0 0] to that of atom 7. At the highest image its neighbours are Ba at 2.93, Ba at 2.95, Ba at 3.34, Ba at 3.86, N at 4.07, Ba at 4.09 Å. The tries that converged had saddles at 2.782, 2.788 and 2.786 eV.

| Path (Å) | x | y | z | Energy (eV) |
| --- | --- | --- | --- | --- |
| 0.00 | 0.025 | 0.708 | 0.314 | 0.725 |
| 0.82 | 0.039 | 0.689 | 0.314 | 0.746 |
| 1.64 | 0.098 | 0.621 | 0.313 | 1.255 |
| 2.46 | 0.181 | 0.544 | 0.307 | 2.229 |
| 3.28 | 0.264 | 0.464 | 0.296 | 2.782 |
| 4.09 | 0.348 | 0.386 | 0.287 | 2.116 |
| 4.91 | 0.434 | 0.311 | 0.288 | 1.172 |
| 5.74 | 0.500 | 0.249 | 0.291 | 0.669 |
| 6.58 | 0.518 | 0.235 | 0.292 | 0.652 |

Hop 6 takes the ion from the site of atom 13 in cell [0 1 0] to that of atom 11. At the highest image its neighbours are Ba at 2.93, Ba at 2.93, Ba at 3.67, Ba at 3.86, Se at 3.92, Se at 4.04 Å. The tries that converged had saddles at 2.738, 2.741 and 2.734 eV.

| Path (Å) | x | y | z | Energy (eV) |
| --- | --- | --- | --- | --- |
| 0.00 | 0.027 | 1.240 | 0.502 | 0.534 |
| 0.72 | 0.053 | 1.203 | 0.504 | 0.679 |
| 1.44 | 0.114 | 1.140 | 0.505 | 1.387 |
| 2.17 | 0.191 | 1.073 | 0.505 | 2.402 |
| 2.91 | 0.269 | 1.003 | 0.506 | 2.734 |
| 3.63 | 0.348 | 0.933 | 0.502 | 2.458 |
| 4.37 | 0.422 | 0.867 | 0.499 | 1.493 |
| 5.12 | 0.488 | 0.801 | 0.497 | 0.695 |
| 5.88 | 0.518 | 0.760 | 0.498 | 0.535 |

Hop 7 takes the ion from the site of atom 8 in cell [0 0 0] to that of atom 7. At the highest image its neighbours are Ba at 2.93, Ba at 2.97, Ba at 3.30, Ba at 3.32, N at 3.73, N at 3.85 Å. The tries that converged had saddles at 2.178, 2.178 and 2.178 eV.

| Path (Å) | x | y | z | Energy (eV) |
| --- | --- | --- | --- | --- |
| 0.00 | 0.028 | 0.141 | 0.099 | 0.727 |
| 1.01 | 0.040 | 0.147 | 0.105 | 0.720 |
| 2.03 | 0.092 | 0.178 | 0.141 | 1.249 |
| 3.06 | 0.191 | 0.188 | 0.180 | 2.178 |
| 3.91 | 0.285 | 0.212 | 0.211 | 1.788 |
| 4.77 | 0.382 | 0.232 | 0.243 | 0.986 |
| 5.64 | 0.470 | 0.234 | 0.273 | 0.209 |
| 6.52 | 0.514 | 0.233 | 0.289 | 0.000 |
| 7.40 | 0.517 | 0.231 | 0.290 | 0.011 |

Hop 8 takes the ion from the site of atom 13 in cell [0 1 0] to that of atom 12. At the highest image its neighbours are Ba at 2.92, Ba at 2.99, Ba at 3.69, Ba at 3.70, Ba at 3.88, Ba at 3.93 Å. The tries that converged had saddles at 2.579, 2.577 and 2.573 eV.

| Path (Å) | x | y | z | Energy (eV) |
| --- | --- | --- | --- | --- |
| 0.00 | 0.022 | 1.240 | 0.499 | 0.651 |
| 0.78 | 0.022 | 1.211 | 0.486 | 0.731 |
| 1.53 | 0.022 | 1.147 | 0.458 | 1.260 |
| 2.27 | 0.022 | 1.073 | 0.430 | 1.970 |
| 3.01 | 0.023 | 0.994 | 0.401 | 2.573 |
| 3.79 | 0.021 | 0.909 | 0.369 | 2.242 |
| 4.56 | 0.020 | 0.830 | 0.342 | 1.274 |
| 5.33 | 0.020 | 0.753 | 0.322 | 0.617 |
| 6.08 | 0.022 | 0.718 | 0.315 | 0.536 |

Hop 9 takes the ion from the site of atom 8 in cell [1 0 0] to that of atom 7. At the highest image its neighbours are Ba at 2.93, Ba at 2.97, Ba at 3.30, Ba at 3.32, N at 3.73, N at 3.85 Å. The tries that converged had saddles at 2.178, 2.178 and 2.178 eV.

| Path (Å) | x | y | z | Energy (eV) |
| --- | --- | --- | --- | --- |
| 0.00 | 1.023 | 0.142 | 0.100 | 0.726 |
| 0.97 | 1.000 | 0.151 | 0.107 | 0.730 |
| 1.95 | 0.947 | 0.179 | 0.143 | 1.293 |
| 2.94 | 0.852 | 0.189 | 0.180 | 2.178 |
| 3.75 | 0.763 | 0.211 | 0.210 | 1.822 |
| 4.57 | 0.669 | 0.232 | 0.239 | 1.073 |
| 5.39 | 0.584 | 0.235 | 0.268 | 0.300 |
| 6.21 | 0.534 | 0.233 | 0.287 | 0.007 |
| 7.02 | 0.529 | 0.232 | 0.290 | 0.009 |

Hop 10 takes the ion from the site of atom 13 in cell [0 0 0] to that of atom 11. At the highest image its neighbours are Ba at 2.91, Ba at 2.91, Ba at 3.69, Se at 3.85, Ba at 3.98, Se at 4.02 Å.

| Path (Å) | x | y | z | Energy (eV) |
| --- | --- | --- | --- | --- |
| 0.00 | 0.025 | 0.248 | 0.502 | 0.535 |
| 0.76 | 0.056 | 0.292 | 0.502 | 0.727 |
| 1.52 | 0.119 | 0.360 | 0.498 | 1.583 |
| 2.27 | 0.197 | 0.430 | 0.493 | 2.732 |
| 3.01 | 0.275 | 0.501 | 0.491 | 3.143 |
| 3.77 | 0.353 | 0.575 | 0.494 | 2.669 |
| 4.51 | 0.430 | 0.646 | 0.495 | 1.503 |
| 5.25 | 0.491 | 0.712 | 0.497 | 0.709 |
| 5.99 | 0.519 | 0.752 | 0.498 | 0.535 |

Hop 11 takes the ion from the site of atom 12 in cell [0 −1 0] to that of atom 8. At the highest image its neighbours are Ba at 2.93, Ba at 2.94, Ba at 3.46, Ba at 3.55, Ba at 3.62, N at 3.84 Å. The tries that converged had saddles at 2.440, 2.439 and 2.439 eV.

| Path (Å) | x | y | z | Energy (eV) |
| --- | --- | --- | --- | --- |
| 0.00 | 0.022 | -0.278 | 0.309 | 0.011 |
| 0.74 | 0.022 | -0.251 | 0.307 | 0.091 |
| 1.46 | 0.025 | -0.195 | 0.294 | 0.594 |
| 2.19 | 0.030 | -0.137 | 0.268 | 1.525 |
| 2.91 | 0.038 | -0.082 | 0.238 | 2.248 |
| 3.62 | 0.045 | -0.029 | 0.205 | 2.439 |
| 4.61 | 0.034 | 0.046 | 0.164 | 1.801 |
| 5.62 | 0.027 | 0.109 | 0.125 | 0.961 |
| 6.63 | 0.026 | 0.130 | 0.097 | 0.651 |

Hop 12 takes the ion from the site of atom 14 in cell [0 1 0] to that of atom 10. At the highest image its neighbours are Ba at 2.87, Ba at 2.89, Ba at 3.55, Ba at 3.59, Ba at 3.64, N at 3.81 Å.

| Path (Å) | x | y | z | Energy (eV) |
| --- | --- | --- | --- | --- |
| 0.00 | 0.518 | 1.284 | 0.686 | 0.725 |
| 0.74 | 0.488 | 1.237 | 0.686 | 0.900 |
| 1.48 | 0.427 | 1.170 | 0.685 | 1.655 |
| 2.21 | 0.353 | 1.101 | 0.684 | 2.664 |
| 2.93 | 0.276 | 1.028 | 0.684 | 3.339 |
| 3.68 | 0.197 | 0.952 | 0.692 | 2.752 |
| 4.43 | 0.123 | 0.882 | 0.700 | 1.678 |
| 5.18 | 0.059 | 0.815 | 0.705 | 0.848 |
| 5.93 | 0.026 | 0.773 | 0.708 | 0.652 |

Hop 13 takes the ion from the site of atom 12 in cell [0 −1 0] to that of atom 7. At the highest image its neighbours are Ba at 2.87, Ba at 2.89, Ba at 3.56, Ba at 3.61, Ba at 3.62, N at 3.79 Å.

| Path (Å) | x | y | z | Energy (eV) |
| --- | --- | --- | --- | --- |
| 0.00 | 0.024 | -0.284 | 0.314 | 0.726 |
| 0.88 | 0.034 | -0.266 | 0.314 | 0.753 |
| 1.75 | 0.092 | -0.193 | 0.314 | 1.348 |
| 2.61 | 0.176 | -0.114 | 0.315 | 2.505 |
| 3.46 | 0.267 | -0.027 | 0.314 | 3.332 |
| 4.35 | 0.360 | 0.061 | 0.305 | 2.544 |
| 5.24 | 0.446 | 0.144 | 0.298 | 1.281 |
| 6.15 | 0.506 | 0.212 | 0.293 | 0.668 |
| 7.08 | 0.520 | 0.227 | 0.292 | 0.651 |

Hop 14 takes the ion from the site of atom 11 in cell [0 0 0] to that of atom 10. At the highest image its neighbours are Ba at 2.89, Ba at 2.91, Ba at 3.48, Ba at 3.57, Se at 3.67, Se at 3.89 Å.

| Path (Å) | x | y | z | Energy (eV) |
| --- | --- | --- | --- | --- |
| 0.00 | 0.520 | 0.757 | 0.500 | 0.725 |
| 0.79 | 0.497 | 0.751 | 0.515 | 0.854 |
| 1.57 | 0.442 | 0.735 | 0.544 | 1.574 |
| 2.36 | 0.365 | 0.707 | 0.573 | 2.705 |
| 3.16 | 0.284 | 0.689 | 0.604 | 3.310 |
| 3.94 | 0.202 | 0.705 | 0.634 | 3.042 |
| 4.74 | 0.123 | 0.738 | 0.664 | 1.735 |
| 5.55 | 0.057 | 0.764 | 0.693 | 0.718 |
| 6.37 | 0.025 | 0.771 | 0.708 | 0.534 |

Hop 15 takes the ion from the site of atom 13 in cell [0 0 0] to that of atom 7. At the highest image its neighbours are Ba at 2.89, Ba at 2.91, Ba at 3.43, Ba at 3.49, Se at 3.73, Se at 3.80 Å.

| Path (Å) | x | y | z | Energy (eV) |
| --- | --- | --- | --- | --- |
| 0.00 | 0.025 | 0.245 | 0.500 | 0.727 |
| 0.81 | 0.048 | 0.238 | 0.484 | 0.871 |
| 1.62 | 0.106 | 0.214 | 0.454 | 1.640 |
| 2.42 | 0.184 | 0.176 | 0.425 | 2.730 |
| 3.21 | 0.266 | 0.152 | 0.395 | 3.251 |
| 4.05 | 0.352 | 0.182 | 0.362 | 2.831 |
| 4.88 | 0.430 | 0.206 | 0.333 | 1.590 |
| 5.72 | 0.494 | 0.222 | 0.304 | 0.648 |
| 6.57 | 0.521 | 0.230 | 0.293 | 0.536 |

Hop 16 takes the ion from the site of atom 11 in cell [0 0 0] to that of atom 7. At the highest image its neighbours are Ba at 2.91, Ba at 2.98, Ba at 3.72, Ba at 3.72, Ba at 3.85, Ba at 3.85 Å.

| Path (Å) | x | y | z | Energy (eV) |
| --- | --- | --- | --- | --- |
| 0.00 | 0.522 | 0.752 | 0.496 | 0.726 |
| 0.76 | 0.521 | 0.711 | 0.483 | 0.881 |
| 1.52 | 0.521 | 0.644 | 0.457 | 1.590 |
| 2.28 | 0.521 | 0.568 | 0.428 | 2.485 |
| 3.02 | 0.521 | 0.490 | 0.398 | 3.027 |
| 3.80 | 0.521 | 0.410 | 0.366 | 2.488 |
| 4.56 | 0.520 | 0.334 | 0.335 | 1.504 |
| 5.33 | 0.521 | 0.268 | 0.307 | 0.711 |
| 6.09 | 0.523 | 0.231 | 0.293 | 0.535 |

Hop 17 takes the ion from the site of atom 11 in cell [0 −1 0] to that of atom 7. At the highest image its neighbours are Ba at 2.94, Ba at 2.97, Ba at 3.62, Ba at 3.65, Ba at 3.89, Ba at 3.91 Å. The tries that converged had saddles at 2.822, 2.822 and 2.823 eV.

| Path (Å) | x | y | z | Energy (eV) |
| --- | --- | --- | --- | --- |
| 0.00 | 0.522 | -0.243 | 0.496 | 0.726 |
| 0.73 | 0.521 | -0.205 | 0.480 | 0.897 |
| 1.46 | 0.521 | -0.151 | 0.454 | 1.550 |
| 2.18 | 0.520 | -0.088 | 0.425 | 2.334 |
| 2.90 | 0.520 | -0.020 | 0.396 | 2.822 |
| 3.65 | 0.521 | 0.050 | 0.365 | 2.406 |
| 4.41 | 0.522 | 0.119 | 0.335 | 1.519 |
| 5.16 | 0.522 | 0.182 | 0.309 | 0.739 |
| 5.91 | 0.523 | 0.227 | 0.293 | 0.536 |

Hop 18 takes the ion from the site of atom 9 in cell [−1 −1 −1] to that of atom 8. At the highest image its neighbours are V at 2.81, V at 2.82, Ba at 2.99, Ba at 2.99, Ba at 3.29, Ba at 3.30 Å. The tries that converged had saddles at 1.611, 1.610 and 1.611 eV.

| Path (Å) | x | y | z | Energy (eV) |
| --- | --- | --- | --- | --- |
| 0.00 | -0.478 | -0.142 | -0.099 | 0.011 |
| 0.93 | -0.460 | -0.133 | -0.094 | 0.015 |
| 1.87 | -0.413 | -0.084 | -0.062 | 0.425 |
| 2.80 | -0.325 | -0.043 | -0.030 | 1.246 |
| 3.73 | -0.229 | 0.000 | 0.000 | 1.610 |
| 4.68 | -0.132 | 0.045 | 0.029 | 1.234 |
| 5.62 | -0.044 | 0.085 | 0.062 | 0.419 |
| 6.57 | 0.004 | 0.137 | 0.096 | 0.008 |
| 7.53 | 0.024 | 0.143 | 0.099 | 0.011 |

Hop 19 takes the ion from the site of atom 12 in cell [0 0 0] to that of atom 8. At the highest image its neighbours are Ba at 2.87, Ba at 2.90, Ba at 3.44, Ba at 3.48, N at 3.68, V at 3.69 Å.

| Path (Å) | x | y | z | Energy (eV) |
| --- | --- | --- | --- | --- |
| 0.00 | 0.021 | 0.717 | 0.315 | 0.010 |
| 0.93 | 0.022 | 0.663 | 0.301 | 0.278 |
| 1.87 | 0.023 | 0.580 | 0.270 | 1.347 |
| 2.81 | 0.026 | 0.483 | 0.232 | 2.519 |
| 3.75 | 0.026 | 0.379 | 0.194 | 3.011 |
| 4.52 | 0.024 | 0.302 | 0.166 | 2.248 |
| 5.29 | 0.022 | 0.232 | 0.140 | 1.323 |
| 6.06 | 0.023 | 0.177 | 0.116 | 0.779 |
| 6.83 | 0.026 | 0.138 | 0.098 | 0.652 |

A hop's forward barrier is its saddle less its start, and its backward one the saddle less its end. The last column is the furthest that any other atom ends from where it began, which is large when the hop rearranges its surroundings.

| Hop | Length (Å) | Start (eV) | Saddle (eV) | End (eV) | Forward (eV) | Back (eV) | Steps | Others move (Å) |
| --- | --- | --- | --- | --- | --- | --- | --- | --- |
| 1 | 4.42 | 0.534 | 2.808 | 0.652 | 2.274 | 2.157 | 135 | 0.17 |
| 2 | 4.42 | 0.536 | 2.801 | 0.652 | 2.265 | 2.149 | 136 | 0.17 |
| 3 | 4.52 | 0.652 | 2.541 | 0.535 | 1.889 | 2.006 | 316 | 0.20 |
| 4 | 4.52 | 0.727 | 2.787 | 0.651 | 2.060 | 2.136 | 122 | 0.15 |
| 5 | 4.54 | 0.725 | 2.782 | 0.652 | 2.057 | 2.130 | 114 | 0.14 |
| 6 | 4.55 | 0.534 | 2.734 | 0.535 | 2.200 | 2.199 | 86 | 0.16 |
| 7 | 4.56 | 0.727 | 2.178 | 0.011 | 1.451 | 2.167 | 130 | 0.30 |
| 8 | 4.57 | 0.651 | 2.573 | 0.536 | 1.923 | 2.037 | 368 | 0.17 |
| 9 | 4.59 | 0.726 | 2.178 | 0.009 | 1.452 | 2.169 | 139 | 0.30 |
| 10 | 4.66 | 0.535 | 3.143 | 0.535 | 2.608 | 2.608 | 64 | 0.16 |
| 11 | 4.69 | 0.011 | 2.439 | 0.651 | 2.428 | 1.788 | 113 | 0.30 |
| 12 | 4.70 | 0.725 | 3.339 | 0.652 | 2.614 | 2.688 | 56 | 0.14 |
| 13 | 4.72 | 0.726 | 3.332 | 0.651 | 2.606 | 2.681 | 121 | 0.14 |
| 14 | 4.72 | 0.725 | 3.310 | 0.534 | 2.584 | 2.775 | 128 | 0.17 |
| 15 | 4.73 | 0.727 | 3.251 | 0.536 | 2.524 | 2.715 | 98 | 0.16 |
| 16 | 4.75 | 0.726 | 3.027 | 0.535 | 2.301 | 2.492 | 113 | 0.18 |
| 17 | 4.76 | 0.726 | 2.822 | 0.536 | 2.096 | 2.286 | 133 | 0.17 |
| 18 | 4.82 | 0.011 | 1.610 | 0.011 | 1.599 | 1.599 | 95 | 0.33 |
| 19 | 5.10 | 0.010 | 3.011 | 0.652 | 3.001 | 2.359 | 96 | 0.29 |

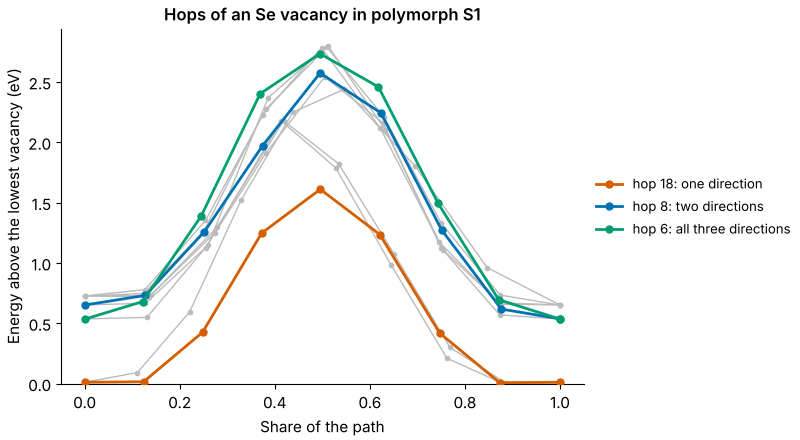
The energy along the ten lowest hops of an Se vacancy in polymorph S1, with a point for each image of the band. The coloured ones are those that first open a way across the crystal.

The ends also give a vacancy's energy on each kind of site. Where the lowest and highest differ, the vacancy can relax in more than one way.

| Atoms | Lowest end (eV) | Highest end (eV) |
| --- | --- | --- |
| 8 and 9 | 0.009 | 0.011 |
| 11 and 13 | 0.534 | 0.536 |
| 12 and 14 | 0.651 | 0.652 |
| 7 and 10 | 0.725 | 0.727 |

An easy hop may only rattle a vacancy between two sites. So the hops and their copies under the symmetry were added in order of their saddles, until they joined a site to its own image in another cell. That saddle, measured from the lowest vacancy, is the barrier to crossing the crystal.

| Crosses | Barrier (eV) | Set by hop |
| --- | --- | --- |
| along [1 0 0] | 1.610 | 18 |
| within the (0 0 1) planes | 2.573 | 8 |
| in all three directions | 2.734 | 6 |

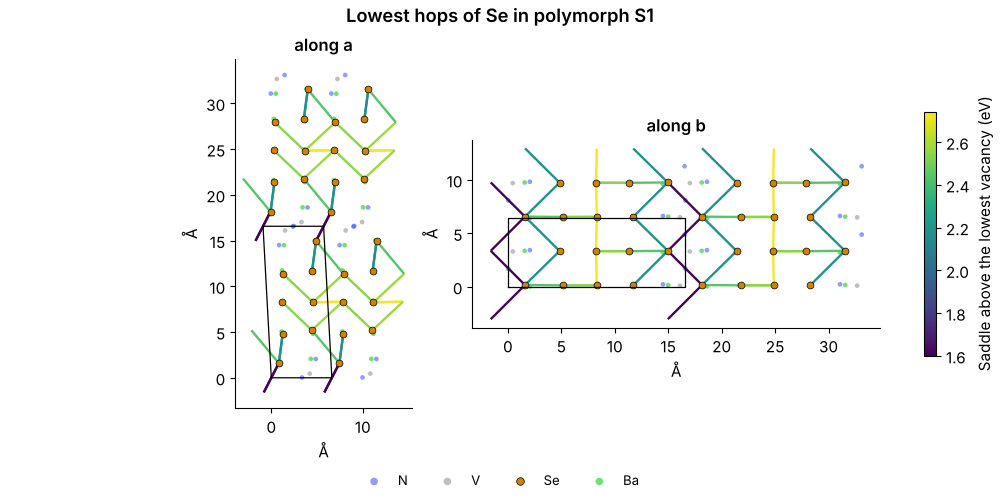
The Se sites of polymorph S1 (outlined) and the hops between them whose saddles lie at most 2.73 eV above the lowest vacancy, drawn as straight lines and coloured by that height. They cross the crystal in all three directions. The black outline is the smallest cell (a, b, c = 6.40, 6.62, 16.59 Å; α, β, γ = 93°, 90°, 90°), whose axes needn't be the conventional cell's. Hops that overlap in projection may lie at different depths.

A vacancy's strain and charge reach its images, so the limiting hops were found again in 3×3×2 cells (432 sites, 19.2 Å wide). The largest of the changes in a hop's forward barrier, its backward barrier and its saddle's height above the band's lowest point is taken as the error, or 0.01 eV if it's less.

| Hop | The band's energies in the larger box (eV) | Forward and back there (eV) | In the first box (eV) |
| --- | --- | --- | --- |
| 6 | 0.000, 0.209, 1.017, 1.993, 2.322, 1.973, 0.977, 0.190, -0.001 | 2.322, 2.323 | 2.200, 2.199 |
| 8 | 0.000, 0.139, 0.793, 1.518, 1.916, 1.279, 0.463, -0.055, -0.160 | 1.916, 2.075 | 1.923, 2.037 |
| 18 | 0.000, 0.034, 0.531, 1.349, 1.772, 1.306, 0.448, 0.017, -0.002 | 1.772, 1.773 | 1.599, 1.599 |

An Se vacancy crosses the crystal along [1 0 0] over 1.61 ± 0.17 eV, within the (0 0 1) planes over 2.57 ± 0.04 eV and in all three directions over 2.73 ± 0.12 eV. The error is the change in the limiting hop's own barrier in a larger box,
  though a way in more directions may need an earlier row's hop too, and share its error. It leaves out any change in that hop's height above the lowest vacancy, and the potential's own error.

With no vacancies put in, no diffusion of Se through the framework was resolved in 40 ps at up to 2150 K.

### Hops of an N vacancy

Taking out one N ion leaves a cell of charge +3, by the nominal charges, and that was given to the potential. The box was 3×2×1 cells, with 144 sites and a width of 13.2 Å. All energies are differences at one charge. In P2_1 the cell's 4 N sites are of 2 kinds, with 11 distinct hops of up to 6.5 Å. All were calculated. A longer hop, or a way through another element's sites, can be easier, so the barriers below are upper bounds in that respect.

For each hop both ends were relaxed, and a band of seven images between them was relaxed with its highest image climbing to the saddle, until no nudged force was over 0.03 eV/Å. Each band follows, with the moving ion's fractional coordinates. Energies are measured from the lowest point of all the bands, which is the vacancy's lowest form and can lie between two sites. A band can settle on a ridge or fail to converge, so those that failed, and those within 0.25 eV of the highest crossing, were tried twice more from other starts. The lowest is kept.

Hop 1 takes the ion from the site of atom 2 in cell [0 0 1] to that of atom 1. At the highest image its neighbours are V at 1.70, Ba at 2.68, Ba at 2.73, N at 3.03, Ba at 3.24, V at 3.55 Å. The tries that converged had saddles at 1.093, 1.093 and 1.093 eV.

| Path (Å) | x | y | z | Energy (eV) |
| --- | --- | --- | --- | --- |
| 0.00 | 0.274 | 0.486 | 0.998 | 0.000 |
| 0.72 | 0.247 | 0.493 | 0.982 | 0.134 |
| 1.44 | 0.195 | 0.483 | 0.958 | 0.888 |
| 2.17 | 0.150 | 0.460 | 0.933 | 1.093 |
| 2.75 | 0.125 | 0.431 | 0.904 | 0.996 |
| 3.33 | 0.095 | 0.392 | 0.880 | 0.779 |
| 3.93 | 0.076 | 0.334 | 0.874 | 0.672 |
| 4.54 | 0.059 | 0.275 | 0.877 | 0.539 |
| 5.16 | 0.053 | 0.264 | 0.878 | 0.540 |

Hop 2 takes the ion from the site of atom 3 in cell [−1 0 0] to that of atom 1. At the highest image its neighbours are V at 1.70, Ba at 2.67, Ba at 2.74, N at 3.03, Ba at 3.25, V at 3.52 Å. The tries that converged had saddles at 1.114, 1.112 and 1.109 eV.

| Path (Å) | x | y | z | Energy (eV) |
| --- | --- | --- | --- | --- |
| 0.00 | -0.238 | 0.480 | 0.997 | 0.001 |
| 0.69 | -0.203 | 0.492 | 0.980 | 0.169 |
| 1.37 | -0.153 | 0.481 | 0.957 | 0.916 |
| 2.06 | -0.112 | 0.459 | 0.933 | 1.109 |
| 2.66 | -0.085 | 0.428 | 0.903 | 1.006 |
| 3.26 | -0.055 | 0.387 | 0.879 | 0.778 |
| 3.86 | -0.036 | 0.325 | 0.874 | 0.658 |
| 4.44 | -0.022 | 0.273 | 0.877 | 0.534 |
| 5.01 | 0.035 | 0.259 | 0.877 | 0.540 |

Hop 3 takes the ion from the site of atom 3 in cell [−1 0 −1] to that of atom 2. At the highest image its neighbours are V at 1.69, Ba at 2.50, Ba at 2.55, N at 2.82, V at 3.08, Ba at 3.19 Å. The tries that converged had saddles at 2.327, 2.102 and 2.327 eV.

| Path (Å) | x | y | z | Energy (eV) |
| --- | --- | --- | --- | --- |
| 0.00 | -0.247 | 0.496 | -0.003 | 0.540 |
| 0.92 | -0.232 | 0.523 | -0.003 | 0.633 |
| 1.86 | -0.198 | 0.566 | -0.002 | 0.901 |
| 2.80 | -0.134 | 0.596 | -0.007 | 1.347 |
| 3.75 | -0.006 | 0.587 | -0.018 | 2.102 |
| 4.64 | 0.106 | 0.557 | -0.026 | 1.907 |
| 5.52 | 0.186 | 0.544 | -0.018 | 1.531 |
| 6.42 | 0.251 | 0.525 | -0.008 | 0.714 |
| 7.32 | 0.280 | 0.505 | 0.001 | 0.542 |

Hop 4 takes the ion from the site of atom 3 in cell [0 0 0] to that of atom 1. At the highest image its neighbours are V at 1.74, V at 2.54, Ba at 2.63, N at 2.71, Ba at 2.93, Ba at 3.22 Å. The tries that converged had saddles at 2.689, 2.665 and 2.690 eV.

| Path (Å) | x | y | z | Energy (eV) |
| --- | --- | --- | --- | --- |
| 0.00 | 0.778 | 0.503 | 1.002 | 0.001 |
| 1.37 | 0.716 | 0.465 | 1.014 | 0.602 |
| 2.74 | 0.608 | 0.450 | 1.028 | 1.662 |
| 4.09 | 0.482 | 0.392 | 1.008 | 2.353 |
| 5.44 | 0.347 | 0.367 | 0.990 | 2.150 |
| 6.76 | 0.267 | 0.295 | 0.958 | 2.665 |
| 7.98 | 0.155 | 0.263 | 0.916 | 1.743 |
| 9.18 | 0.076 | 0.255 | 0.891 | 0.842 |
| 10.37 | 0.028 | 0.249 | 0.879 | 0.537 |

Hop 5 takes the ion from the site of atom 2 in cell [−1 0 1] to that of atom 1. At the highest image its neighbours are V at 1.74, V at 2.50, Ba at 2.63, N at 2.69, Ba at 2.92, Ba at 3.26 Å.

| Path (Å) | x | y | z | Energy (eV) |
| --- | --- | --- | --- | --- |
| 0.00 | -0.741 | 0.507 | 1.003 | 0.003 |
| 1.34 | -0.683 | 0.467 | 1.010 | 0.405 |
| 2.68 | -0.575 | 0.448 | 1.025 | 1.688 |
| 4.00 | -0.443 | 0.394 | 1.009 | 2.346 |
| 5.31 | -0.309 | 0.370 | 0.993 | 2.157 |
| 6.63 | -0.229 | 0.299 | 0.960 | 2.663 |
| 7.94 | -0.109 | 0.264 | 0.915 | 1.680 |
| 9.25 | -0.026 | 0.254 | 0.889 | 0.743 |
| 10.54 | 0.037 | 0.248 | 0.878 | 0.540 |

Hop 6 takes the ion from the site of atom 2 in cell [0 −1 1] to that of atom 1. At the highest image its neighbours are V at 1.72, Ba at 2.65, Ba at 2.72, N at 2.81, V at 2.81, Ba at 2.99 Å. The tries that converged had saddles at 3.617 and 3.613 eV.

| Path (Å) | x | y | z | Energy (eV) |
| --- | --- | --- | --- | --- |
| 0.00 | 0.267 | -0.497 | 1.000 | 0.001 |
| 1.17 | 0.237 | -0.440 | 1.001 | 0.383 |
| 2.34 | 0.223 | -0.302 | 1.012 | 2.488 |
| 3.50 | 0.254 | -0.149 | 1.022 | 3.371 |
| 4.64 | 0.248 | -0.051 | 1.008 | 3.613 |
| 5.92 | 0.182 | 0.047 | 0.993 | 2.983 |
| 7.19 | 0.135 | 0.126 | 0.940 | 1.906 |
| 8.46 | 0.079 | 0.205 | 0.896 | 0.867 |
| 9.74 | 0.031 | 0.251 | 0.877 | 0.540 |

Hop 7 takes the ion from the site of atom 3 in cell [−1 −1 0] to that of atom 1. At the highest image its neighbours are V at 1.72, Ba at 2.65, Ba at 2.71, N at 2.81, V at 2.84, Ba at 2.99 Å.

| Path (Å) | x | y | z | Energy (eV) |
| --- | --- | --- | --- | --- |
| 0.00 | -0.232 | -0.504 | 0.997 | 0.000 |
| 1.57 | -0.182 | -0.398 | 1.006 | 0.808 |
| 3.15 | -0.212 | -0.190 | 1.026 | 3.236 |
| 4.72 | -0.208 | -0.052 | 1.008 | 3.613 |
| 5.93 | -0.175 | 0.028 | 0.992 | 3.305 |
| 7.15 | -0.137 | 0.069 | 0.981 | 3.111 |
| 8.38 | -0.085 | 0.141 | 0.933 | 1.723 |
| 9.61 | -0.030 | 0.215 | 0.892 | 0.777 |
| 10.85 | 0.035 | 0.253 | 0.877 | 0.540 |

Hop 8 takes the ion from the site of atom 4 in cell [0 0 1] to that of atom 1. At the highest image its neighbours are N at 1.40, V at 1.85, V at 2.32, Ba at 2.72, Ba at 2.73, N at 3.00 Å.

| Path (Å) | x | y | z | Energy (eV) |
| --- | --- | --- | --- | --- |
| 0.00 | 0.519 | 0.749 | 1.122 | 0.001 |
| 1.25 | 0.449 | 0.642 | 1.119 | 0.484 |
| 2.49 | 0.381 | 0.514 | 1.085 | 2.419 |
| 3.73 | 0.324 | 0.439 | 1.026 | 3.205 |
| 4.98 | 0.353 | 0.432 | 1.004 | 3.411 |
| 6.24 | 0.369 | 0.349 | 0.989 | 2.482 |
| 7.51 | 0.267 | 0.260 | 0.951 | 2.135 |
| 8.79 | 0.144 | 0.250 | 0.909 | 0.683 |
| 10.06 | 0.039 | 0.252 | 0.879 | 0.001 |

Hop 9 takes the ion from the site of atom 4 in cell [0 −1 1] to that of atom 1. At the highest image its neighbours are Se at 1.98, V at 2.40, V at 2.61, Ba at 2.67, Ba at 2.74, N at 3.18 Å.

| Path (Å) | x | y | z | Energy (eV) |
| --- | --- | --- | --- | --- |
| 0.00 | 0.533 | -0.252 | 1.123 | 0.002 |
| 1.00 | 0.475 | -0.231 | 1.114 | 0.087 |
| 2.01 | 0.422 | -0.174 | 1.086 | 0.780 |
| 3.02 | 0.366 | -0.108 | 1.044 | 1.787 |
| 4.02 | 0.331 | -0.053 | 1.002 | 2.809 |
| 5.01 | 0.307 | 0.015 | 0.971 | 4.628 |
| 6.26 | 0.200 | 0.117 | 0.946 | 1.846 |
| 7.50 | 0.112 | 0.198 | 0.900 | 0.461 |
| 8.73 | 0.034 | 0.254 | 0.878 | 0.000 |

Hop 10 takes the ion from the site of atom 1 in cell [−1 0 0] to that of atom 1. At the highest image its neighbours are Se at 1.82, Ba at 2.36, Ba at 2.81, Ba at 3.35, Ba at 3.41, V at 3.61 Å.

| Path (Å) | x | y | z | Energy (eV) |
| --- | --- | --- | --- | --- |
| 0.00 | -0.969 | 0.255 | 0.879 | 0.000 |
| 1.11 | -0.868 | 0.201 | 0.898 | 0.606 |
| 2.22 | -0.747 | 0.145 | 0.928 | 2.522 |
| 3.33 | -0.617 | 0.064 | 0.921 | 5.145 |
| 4.45 | -0.472 | 0.048 | 0.909 | 5.896 |
| 5.55 | -0.334 | 0.065 | 0.921 | 5.150 |
| 6.65 | -0.205 | 0.145 | 0.927 | 2.420 |
| 7.74 | -0.086 | 0.202 | 0.897 | 0.554 |
| 8.84 | 0.013 | 0.255 | 0.879 | 0.000 |

Hop 11 takes the ion from the site of atom 2 in cell [−1 0 0] to that of atom 2. At the highest image its neighbours are N at 1.42, V at 1.83, V at 2.41, Ba at 2.64, Ba at 2.86, N at 2.88 Å.

| Path (Å) | x | y | z | Energy (eV) |
| --- | --- | --- | --- | --- |
| 0.00 | -0.739 | 0.508 | 0.001 | 0.538 |
| 1.45 | -0.647 | 0.457 | 0.009 | 1.307 |
| 2.89 | -0.493 | 0.410 | 0.013 | 2.780 |
| 4.33 | -0.343 | 0.361 | 0.003 | 2.991 |
| 5.76 | -0.274 | 0.415 | 0.018 | 4.143 |
| 7.19 | -0.248 | 0.510 | 0.046 | 4.680 |
| 9.05 | -0.131 | 0.622 | 0.029 | 3.796 |
| 10.91 | 0.114 | 0.578 | -0.001 | 2.535 |
| 12.76 | 0.273 | 0.499 | 0.001 | 0.538 |

A hop's forward barrier is its saddle less its start, and its backward one the saddle less its end. The last column is the furthest that any other atom ends from where it began, which is large when the hop rearranges its surroundings.

| Hop | Length (Å) | Start (eV) | Saddle (eV) | End (eV) | Forward (eV) | Back (eV) | Steps | Others move (Å) |
| --- | --- | --- | --- | --- | --- | --- | --- | --- |
| 1 | 3.01 | 0.000 | 1.093 | 0.540 | 1.093 | 0.553 | 145 | 0.27 |
| 2 | 3.07 | 0.001 | 1.109 | 0.540 | 1.108 | 0.569 | 91 | 0.28 |
| 3 | 3.20 | 0.540 | 2.102 | 0.542 | 1.561 | 1.560 | 213 | 0.23 |
| 4 | 5.30 | 0.001 | 2.665 | 0.537 | 2.664 | 2.128 | 369 | 0.48 |
| 5 | 5.60 | 0.003 | 2.663 | 0.540 | 2.661 | 2.123 | 352 | 0.33 |
| 6 | 5.63 | 0.001 | 3.613 | 0.540 | 3.612 | 3.073 | 265 | 0.37 |
| 7 | 5.77 | 0.000 | 3.613 | 0.540 | 3.613 | 3.073 | 253 | 0.36 |
| 8 | 6.07 | 0.001 | 3.411 | 0.001 | 3.410 | 3.411 | 142 | 0.34 |
| 9 | 6.28 | 0.002 | 4.628 | 0.000 | 4.626 | 4.628 | 360 | 0.37 |
| 10 | 6.40 | 0.000 | 5.896 | 0.000 | 5.896 | 5.895 | 91 | 0.58 |
| 11 | 6.40 | 0.538 | 4.680 | 0.538 | 4.142 | 4.142 | 178 | 0.23 |

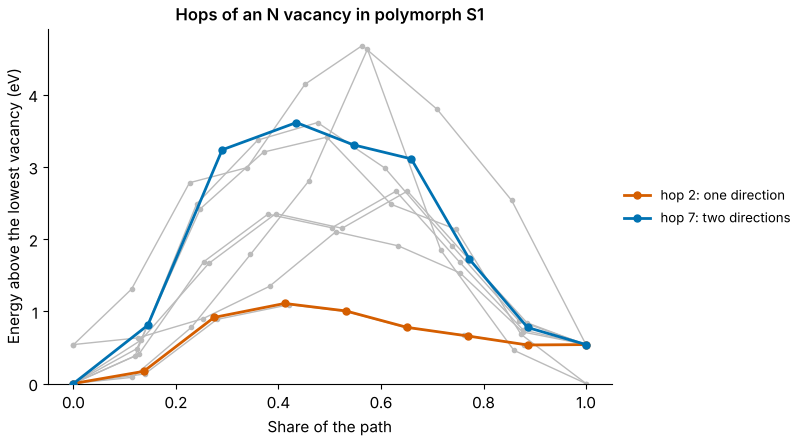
The energy along the ten lowest hops of an N vacancy in polymorph S1, with a point for each image of the band. The coloured ones are those that first open a way across the crystal.

The ends also give a vacancy's energy on each kind of site. Where the lowest and highest differ, the vacancy can relax in more than one way.

| Atoms | Lowest end (eV) | Highest end (eV) |
| --- | --- | --- |
| 1 and 4 | 0.000 | 0.003 |
| 2 and 3 | 0.537 | 0.542 |

An easy hop may only rattle a vacancy between two sites. So the hops and their copies under the symmetry were added in order of their saddles, until they joined a site to its own image in another cell. That saddle, measured from the lowest vacancy, is the barrier to crossing the crystal.

| Crosses | Barrier (eV) | Set by hop |
| --- | --- | --- |
| along [1 0 0] | 1.109 | 2 |
| within the (0 0 1) planes | 3.613 | 7 |

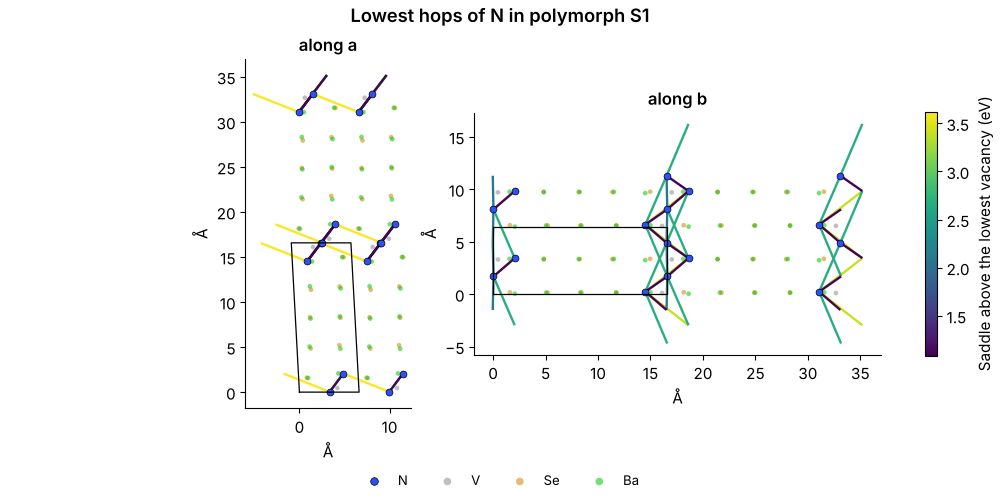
The N sites of polymorph S1 (outlined) and the hops between them whose saddles lie at most 3.61 eV above the lowest vacancy, drawn as straight lines and coloured by that height. They cross the crystal within the (0 0 1) planes. The black outline is the smallest cell (a, b, c = 6.40, 6.62, 16.59 Å; α, β, γ = 93°, 90°, 90°), whose axes needn't be the conventional cell's. Hops that overlap in projection may lie at different depths.

A vacancy's strain and charge reach its images, so the limiting hops were found again in 3×3×2 cells (432 sites, 19.2 Å wide). The largest of the changes in a hop's forward barrier, its backward barrier and its saddle's height above the band's lowest point is taken as the error, or 0.01 eV if it's less.

| Hop | The band's energies in the larger box (eV) | Forward and back there (eV) | In the first box (eV) |
| --- | --- | --- | --- |
| 2 | 0.000, 0.023, 0.407, 1.110, 1.260, 1.065, 0.731, 0.498, 0.436 | 1.260, 0.823 | 1.108, 0.569 |
| 7 | 0.000, 0.126, 1.874, 3.135, 3.524, 2.693, 1.774, 0.724, 0.437 | 3.524, 3.088 | 3.613, 3.073 |

In hops 2 and 7 the difference between the ends, or the band's dip below its start, changes by over 0.1 eV, so the vacancy relaxed differently in the larger box.

An N vacancy crosses the crystal along [1 0 0] over 1.11 ± 0.25 eV and within the (0 0 1) planes over 3.61 ± 0.09 eV. The error is the change in the limiting hop's own barrier in a larger box,
  though a way in more directions may need an earlier row's hop too, and share its error. It leaves out any change in that hop's height above the lowest vacancy, and the potential's own error. No chain of the hops tried crosses it in the third direction.

With no vacancies put in, no diffusion of N through the framework was resolved in 40 ps at up to 2150 K.

## Field gradients and hyperfine fields at the nuclei of Ba5VSe4N2, polymorph S1

A nucleus with a spin above 1/2 isn't spherical, so its energy depends on its direction in the gradient of the electric field at its site. That gradient is a traceless tensor, zero at a cubic site, and comes mostly from the atom's own p and d electrons close to the nucleus. It is therefore a sensitive mark of how a site is bonded. Its principal values are ordered so that |Vxx| ≤ |Vyy| ≤ |Vzz|, and it is described by Vzz and the asymmetry η = |Vxx − Vyy|/|Vzz|. The sign of Vzz means little where η is near 1.

VASP finds the tensor from the all-electron density that the PAW method rebuilds inside each atom. The structures are held as they were relaxed in r²SCAN+rVV10, and the dispersion term, which hardly touches the density, is left out here. Each run is made in r²SCAN+U and again in LAK, a meta-GGA of another design, and the difference is the error bar. Each functional has its own zero of total energy, so the two energies can't be compared. The bar shows how far a value hangs on the functional, and leaves out the error of the structure, vibrations and spin–orbit coupling. Like atoms' values are averaged. A gradient under 0.005×10²¹ V/m² is within the numerical noise, and gets no η or coupling.

The coupling C_Q = eQVzz/h sets the levels of H = h C_Q [3Iz² − I(I + 1) + η(Ix² − Iy²)]/(4I(2I − 1)), whose transitions in no magnetic field are the lines of quadrupole resonance. Nuclear constants, which are inputs: ¹⁴N, spin 1, Q = 20.44 mb; ⁵¹V, spin 7/2, Q = -52 mb; ¹³⁷Ba, spin 3/2, Q = 236 mb. The usual NMR nuclei of Se have no quadrupole moment, so their gradients split no NMR line.

In a magnet, the spin density at and around a nucleus gives it a field. The contact part has a share from the valence electrons and one from the core, which their exchange polarises. VASP estimates the core's share afterwards, and in PBE whatever the valence's functional. The field at an ion with a large moment also hangs strongly on how exchange is treated, so it is far less sure than the change between two meta-GGAs says. The core here is only what the PAW file freezes, so a semicore s shell that the file treats as valence counts in the valence share. The two shares have opposite signs at an ion with a large moment. The dipolar part, from the spin density round the nucleus, is a traceless tensor, of which the principal value of largest size is given. The orbital part is left out.

Polymorph S1 has the space group P21 and 24 atoms in its cell. Taken as metals: VN.

Spins in S1 are parallel (ferromagnetic), the lowest order found in this cell. U − J is 1.8 eV on V (set by HSE06's moment), in r²SCAN and LAK alike. The orbitals' filling isn't controlled, so a shell that can be filled in several ways need not be in the lowest, or in the same one in every run. There is no Hubbard U in Ba2VN3 and VN, since metals and phases without spin get none, so a comparison between a phase with it and one without mixes two methods, which ± leaves out.

For reference, BaSe, Ba2VN3 and VN are relaxed in the same way and put through the same calculation, but for the U. They made up the lowest mixture of competing phases at 0 K in the learned potential of the structure search. DFT may favour another mixture, so a sample that split could hold other phases, with other spectra.

### Ba5VSe4N2, polymorph S1

Within 0.02 Å its space group is P21, and its cell of 24 atoms has these vectors in Å, which fix x, y and z: a₁ = (0.0000, -6.4182, 0.0000); a₂ = (-6.6571, 0.0000, 0.0179); a₃ = (0.8487, 0.0000, -16.6414). Each atom's number in VASP's tables for this cell (a supercell has its own), its site and its fractional coordinates are:

```
  1 N1    0.53615 0.74944 0.87782
  2 N2    0.76503 0.00576 0.00156
  3 N2    0.26503 0.99424 0.99844
  4 N1    0.03615 0.25056 0.12218
  5 V1    0.51923 0.86354 0.97307
  6 V1    0.01923 0.13646 0.02693
  7 Se1   0.02247 0.72854 0.29091
  8 Se2   0.52417 0.63736 0.09567
  9 Se2   0.02417 0.36264 0.90433
 10 Se1   0.52247 0.27146 0.70908
 11 Se3   0.02239 0.25507 0.49767
 12 Se4   0.52136 0.21487 0.31406
 13 Se3   0.52240 0.74493 0.50233
 14 Se4   0.02136 0.78513 0.68594
 15 Ba1   0.02234 0.28583 0.69453
 16 Ba2   0.52240 0.24705 0.50731
 17 Ba2   0.02239 0.75295 0.49269
 18 Ba1   0.52234 0.71417 0.30547
 19 Ba3   0.02426 0.65538 0.09401
 20 Ba3   0.52426 0.34462 0.90599
 21 Ba4   0.02051 0.22587 0.28829
 22 Ba5   0.50601 0.17066 0.12480
 23 Ba5   0.00601 0.82934 0.87520
 24 Ba4   0.52051 0.77413 0.71171
```

| Site | Atoms in the cell | Neighbours (within 1.2 times either atom's nearest, as they are or scaled by covalent radii, with no atom but hydrogen between; a cation among anions lists only those) |
| --- | --- | --- |
| N1 | 2 | 1 V at 1.73 Å; 3 Ba at 2.76–3.06 Å |
| N2 | 2 | 2 V at 1.89 Å; 2 Ba at 2.82 Å; 2 Ba at 3.22–3.31 Å |
| V1 | 2 | 3 N at 1.73–1.89 Å; 1 Se at 2.60 Å |
| Se1 | 2 | 6 Ba at 3.22–3.36 Å |
| Se2 | 2 | 1 V at 2.60 Å; 6 Ba at 3.17–3.62 Å |
| Se3 | 2 | 6 Ba at 3.21–3.48 Å |
| Se4 | 2 | 6 Ba at 3.15–3.33 Å |
| Ba1 | 2 | 6 Se at 3.22–3.51 Å |
| Ba2 | 2 | 6 Se at 3.21–3.36 Å |
| Ba3 | 2 | 1 N at 2.76 Å; 4 Se at 3.21–3.62 Å; 2 N at 3.22–3.31 Å |
| Ba4 | 2 | 1 N at 2.78 Å; 5 Se at 3.23–3.48 Å |
| Ba5 | 2 | 3 N at 2.82–3.06 Å; 2 Se at 3.15–3.17 Å; 1 Se at 3.56 Å |

The main run is in r²SCAN+U, on a 4×4×2 mesh of k-points. Its settings, its last cycles and its gradients are:

```
ENCUT = 600
LASPH = True
EDIFF = 4.8e-06
ISMEAR = 0
SIGMA = 0.03
ISPIN = 2
LDAU = True
LDAUL = -1 2 -1 -1
LDAUU = 0.0 1.8 0.0 0.0
METAGGA = R2SCAN
LEFG = True
LHYPERFINE = True
NGYROMAG = 1 1 1 1

       N       E                     dE             d eps       ncg     rms          rms(c)
DAV:  25    -0.503778821458E+03   -0.48871E-05   -0.40466E-05 10112   0.355E-02    0.894E-03
DAV:  26    -0.503778826654E+03   -0.51953E-05   -0.13781E-05  7248   0.300E-02    0.659E-03
DAV:  27    -0.503778830434E+03   -0.37799E-05   -0.16140E-05  8032   0.299E-02
   1 F= -.50377883E+03 E0= -.50377883E+03  d E =-.606872E-16  mag=     1.9999

Electric field gradients (V/A^2)
---------------------------------------------------------------------
 ion       V_xx      V_yy      V_zz      V_xy      V_xz      V_yz
---------------------------------------------------------------------
   1      16.625    12.846   -29.470    -0.804   -19.517     2.526
   2      13.844   -21.146     7.302   -27.760   -23.478    12.903
   3      13.844   -21.146     7.302    27.760   -23.478   -12.903
   4      16.625    12.846   -29.470     0.804   -19.517    -2.526
   5      50.280   -52.054     1.774    -0.943   -48.707     3.244
   6      50.280   -52.054     1.774     0.943   -48.707    -3.244
   7       8.370   -18.733    10.363     0.771    -9.585    -1.325
   8      -2.168   -95.758    97.925    -3.608    -9.645    -2.693
   9      -2.168   -95.758    97.925     3.608    -9.645     2.693
  10       8.370   -18.733    10.363    -0.771    -9.585     1.325
  11      11.123   -34.575    23.452    -0.029     0.167     0.307
  12      37.837   -12.118   -25.719     0.367     7.620    -0.378
  13      11.123   -34.575    23.452     0.029     0.167    -0.307
  14      37.837   -12.118   -25.719    -0.367     7.620     0.378
  15      12.867   -54.375    41.508     0.251    -9.090    -0.675
  16      23.115   -39.743    16.627    -0.008    -0.912    -0.402
  17      23.115   -39.743    16.627     0.008    -0.912     0.402
  18      12.867   -54.375    41.508    -0.251    -9.090     0.675
  19     -37.466   -54.813    92.279     0.795    39.731     5.635
  20     -37.466   -54.813    92.279    -0.795    39.731    -5.635
  21      23.373    -4.206   -19.167    -1.601    25.028     5.638
  22      55.069    12.692   -67.761    12.177   -91.826     1.997
  23      55.069    12.692   -67.761   -12.177   -91.826    -1.997
  24      23.373    -4.206   -19.167     1.601    25.028    -5.638
```

For an error bar it is repeated in LAK+U, on a 4×4×2 mesh of k-points. Its settings, its last cycles and its gradients are:

```
ENCUT = 600
LASPH = True
EDIFF = 4.8e-06
ISMEAR = 0
SIGMA = 0.03
ISPIN = 2
LDAU = True
LDAUL = -1 2 -1 -1
LDAUU = 0.0 1.8 0.0 0.0
METAGGA = LAK
LEFG = True
LHYPERFINE = True
NGYROMAG = 1 1 1 1

       N       E                     dE             d eps       ncg     rms          rms(c)
DAV:  28     0.396237981813E+03   -0.92422E-05   -0.51927E-05  9696   0.429E-02    0.109E-02
DAV:  29     0.396237977154E+03   -0.46593E-05   -0.62026E-05  8336   0.459E-02    0.807E-03
DAV:  30     0.396237974524E+03   -0.26293E-05   -0.33912E-05  9000   0.346E-02
   1 F= 0.39623797E+03 E0= 0.39623797E+03  d E =-.265922E-14  mag=     1.9999

Electric field gradients (V/A^2)
---------------------------------------------------------------------
 ion       V_xx      V_yy      V_zz      V_xy      V_xz      V_yz
---------------------------------------------------------------------
   1      15.770    10.331   -26.101    -0.960   -16.722     2.321
   2      12.893   -19.505     6.612   -26.414   -24.126    14.278
   3      12.893   -19.505     6.612    26.414   -24.126   -14.278
   4      15.770    10.331   -26.101     0.960   -16.722    -2.321
   5      50.655   -52.720     2.064    -3.020   -45.513     0.551
   6      50.655   -52.720     2.064     3.020   -45.513    -0.551
   7       7.595   -18.965    11.370     0.633   -10.134    -1.273
   8      -1.215   -94.279    95.494    -3.013    -8.667    -3.551
   9      -1.215   -94.279    95.494     3.013    -8.667     3.551
  10       7.595   -18.965    11.370    -0.633   -10.134     1.273
  11      10.810   -34.375    23.565    -0.033     0.239     0.286
  12      37.163   -12.726   -24.437     0.338     8.488    -0.669
  13      10.810   -34.375    23.565     0.033     0.239    -0.286
  14      37.163   -12.726   -24.437    -0.338     8.488     0.669
  15      13.566   -58.320    44.753     0.176    -9.309    -0.822
  16      25.545   -42.622    17.077    -0.008    -1.040    -0.428
  17      25.545   -42.622    17.077     0.008    -1.040     0.428
  18      13.566   -58.320    44.753    -0.176    -9.309     0.822
  19     -36.455   -59.850    96.305     1.386    43.662     5.903
  20     -36.455   -59.850    96.305    -1.386    43.662    -5.903
  21      24.090    -8.723   -15.366    -1.570    25.765     6.079
  22      55.277    19.071   -74.349    12.493   -95.180     2.445
  23      55.277    19.071   -74.349   -12.493   -95.180    -2.445
  24      24.090    -8.723   -15.366     1.570    25.765    -6.079
```

In r²SCAN, every nucleus was given a gyromagnetic ratio of 1 MHz/T, so a coupling in MHz, times half of the cell's moment of 2.000 μB, is a field in tesla.

```
Fermi contact (isotropic) hyperfine coupling parameter (MHz)
 -------------------------------------------------------------
  ion      A_pw      A_1PS     A_1AE     A_1c      A_tot
 -------------------------------------------------------------
   1      -1.118    -1.123    -2.775     1.203    -2.770
   2      -1.708    -1.717    -5.183     1.793    -5.174
   3      -1.708    -1.717    -5.183     1.793    -5.174
   4      -1.118    -1.123    -2.775     1.203    -2.770
   5      10.857    10.850    17.205   -16.478    17.212
   6      10.857    10.850    17.205   -16.478    17.212
   7      -0.002    -0.002     0.342    -0.000     0.342
   8       0.018     0.019     0.009     0.018     0.008
   9       0.018     0.019     0.009     0.018     0.008
  10      -0.002    -0.002     0.342    -0.000     0.342
  11       0.000     0.000     0.008     0.000     0.008
  12       0.000     0.000     0.057     0.000     0.057
  13       0.000     0.000     0.008     0.000     0.008
  14       0.000     0.000     0.057     0.000     0.057
  15      -0.002    -0.002     0.738     0.006     0.738
  16      -0.000    -0.000     0.043     0.001     0.043
  17      -0.000    -0.000     0.043     0.001     0.043
  18      -0.002    -0.002     0.738     0.006     0.738
  19      -0.013    -0.014     4.803     0.025     4.804
  20      -0.013    -0.014     4.803     0.025     4.804
  21       0.003     0.003    -1.093    -0.005    -1.093
  22      -0.000    -0.001     0.173     0.006     0.173
  23      -0.000    -0.001     0.173     0.006     0.173
  24       0.003     0.003    -1.093    -0.005    -1.093

Dipolar hyperfine coupling parameters (MHz)
 ---------------------------------------------------------------------
  ion      A_xx      A_yy      A_zz      A_xy      A_xz      A_yz
 ---------------------------------------------------------------------
   1      -0.390     0.071     0.319     0.027     0.194    -0.027
   2      -0.458     1.101    -0.643     0.797     1.315    -0.527
   3      -0.458     1.101    -0.643    -0.797     1.315     0.527
   4      -0.390     0.071     0.319    -0.027     0.194     0.027
   5       2.120     0.678    -2.798     0.486    -4.376     0.827
   6       2.120     0.678    -2.798    -0.486    -4.376    -0.827
   7      -0.098     0.022     0.076     0.002    -0.030     0.008
   8      -0.511     1.263    -0.752    -0.048     1.280     0.113
   9      -0.511     1.263    -0.752     0.048     1.280    -0.113
  10      -0.098     0.022     0.076    -0.002    -0.030    -0.008
  11      -0.002     0.004    -0.002     0.000     0.002    -0.002
  12       0.002    -0.007     0.005     0.000     0.018    -0.001
  13      -0.002     0.004    -0.002    -0.000     0.002     0.002
  14       0.002    -0.007     0.005    -0.000     0.018     0.001
  15      -0.078    -0.043     0.121     0.000    -0.013     0.005
  16      -0.013    -0.013     0.026     0.000     0.000     0.000
  17      -0.013    -0.013     0.026    -0.000     0.000    -0.000
  18      -0.078    -0.043     0.121    -0.000    -0.013    -0.005
  19       1.166    -0.661    -0.505    -0.106     0.076     0.021
  20       1.166    -0.661    -0.505     0.106     0.076    -0.021
  21       0.117     0.056    -0.173     0.006     0.006     0.008
  22      -0.129    -0.101     0.229     0.002     0.114     0.026
  23      -0.129    -0.101     0.229    -0.002     0.114    -0.026
  24       0.117     0.056    -0.173    -0.006     0.006    -0.008
```

In LAK, every nucleus was given a gyromagnetic ratio of 1 MHz/T, so a coupling in MHz, times half of the cell's moment of 2.000 μB, is a field in tesla.

```
Fermi contact (isotropic) hyperfine coupling parameter (MHz)
 -------------------------------------------------------------
  ion      A_pw      A_1PS     A_1AE     A_1c      A_tot
 -------------------------------------------------------------
   1      -1.141    -1.145    -3.208     1.218    -3.204
   2      -1.884    -1.891    -6.567     1.949    -6.559
   3      -1.884    -1.891    -6.567     1.949    -6.559
   4      -1.141    -1.145    -3.208     1.218    -3.204
   5      11.068    11.062    19.810   -16.701    19.816
   6      11.068    11.062    19.810   -16.701    19.816
   7      -0.003    -0.003     0.321    -0.001     0.321
   8       0.019     0.020    -0.599     0.015    -0.600
   9       0.019     0.020    -0.599     0.015    -0.600
  10      -0.003    -0.003     0.321    -0.001     0.321
  11       0.000     0.000    -0.002     0.000    -0.002
  12       0.000     0.000     0.055     0.000     0.055
  13       0.000     0.000    -0.002     0.000    -0.002
  14       0.000     0.000     0.055     0.000     0.055
  15      -0.003    -0.003     0.531     0.007     0.530
  16      -0.000    -0.000    -0.005     0.001    -0.005
  17      -0.000    -0.000    -0.005     0.001    -0.005
  18      -0.003    -0.003     0.531     0.007     0.530
  19      -0.018    -0.016     3.260     0.028     3.258
  20      -0.018    -0.016     3.260     0.028     3.258
  21       0.004     0.004    -1.290    -0.006    -1.290
  22      -0.001    -0.000    -0.235     0.010    -0.236
  23      -0.001    -0.000    -0.235     0.010    -0.236
  24       0.004     0.004    -1.290    -0.006    -1.290

Dipolar hyperfine coupling parameters (MHz)
 ---------------------------------------------------------------------
  ion      A_xx      A_yy      A_zz      A_xy      A_xz      A_yz
 ---------------------------------------------------------------------
   1      -0.366     0.083     0.283     0.016     0.167    -0.027
   2      -0.435     1.067    -0.632     0.835     1.338    -0.567
   3      -0.435     1.067    -0.632    -0.835     1.338     0.567
   4      -0.366     0.083     0.283    -0.016     0.167     0.027
   5       1.957     0.641    -2.598     0.652    -4.302     1.045
   6       1.957     0.641    -2.598    -0.652    -4.302    -1.045
   7      -0.084     0.016     0.068     0.005    -0.035     0.014
   8      -0.519     1.106    -0.587    -0.076     1.158     0.161
   9      -0.519     1.106    -0.587     0.076     1.158    -0.161
  10      -0.084     0.016     0.068    -0.005    -0.035    -0.014
  11      -0.002     0.001     0.001     0.001     0.001    -0.003
  12      -0.001    -0.006     0.007     0.000     0.011    -0.001
  13      -0.002     0.001     0.001    -0.001     0.001     0.003
  14      -0.001    -0.006     0.007    -0.000     0.011     0.001
  15      -0.087    -0.061     0.147     0.002    -0.012     0.010
  16      -0.013    -0.013     0.027    -0.000     0.001     0.001
  17      -0.013    -0.013     0.027     0.000     0.001    -0.001
  18      -0.087    -0.061     0.147    -0.002    -0.012    -0.010
  19       1.342    -0.734    -0.608    -0.166     0.068     0.031
  20       1.342    -0.734    -0.608     0.166     0.068    -0.031
  21       0.118     0.064    -0.182     0.007     0.009     0.008
  22      -0.116    -0.109     0.225     0.005     0.096     0.028
  23      -0.116    -0.109     0.225    -0.005     0.096    -0.028
  24       0.118     0.064    -0.182    -0.007     0.009    -0.008
```

At Ba5, atom 22 of the table, the tensor's principal values are 12.08, 105.17 and -117.25 V/Å². As 1 V/Å² is 10²⁰ V/m², Vzz = -11.725×10²¹ V/m², and η = |1.208 − (10.517)|/11.725 = 0.79. Its coupling is C_Q = eQVzz/h = 0.02418 × (236) × (-11.725) = -66.909 MHz.

| Site | Atoms | Vzz (10²¹ V/m²) | η |
| --- | --- | --- | --- |
| N1 | 2 | -3.671 ± 0.467 | 0.31 ± 0.06 |
| N2 | 2 | +4.717 ± 0.008 | 0.55 ± 0.09 |
| V1 | 2 | +8.049 ± 0.247 | 0.30 ± 0.05 |
| Se1 | 2 | +1.906 ± 0.078 | 0.97 ± 0.05 |
| Se2 | 2 | +9.887 ± 0.255 | 0.94 ± 0.02 |
| Se3 | 2 | -3.458 ± 0.020 | 0.36 ± 0.01 |
| Se4 | 2 | +3.874 ± 0.043 | 0.37 ± 0.04 |
| Ba1 | 2 | -5.438 ± 0.395 | 0.62 ± <0.01 |
| Ba2 | 2 | -3.975 ± 0.288 | 0.17 ± 0.04 |
| Ba3 | 2 | +10.368 ± 0.591 | 0.06 ± 0.03 |
| Ba4 | 2 | +3.497 ± 0.188 | 0.83 ± 0.21 |
| Ba5 | 2 | -11.725 ± 0.788 | 0.79 ± 0.09 |

| Site | Nucleus | C_Q (MHz) | Lines with no applied or hyperfine field (MHz) |
| --- | --- | --- | --- |
| N1 | ¹⁴N | -1.81 ± 0.23 | 1.22, 1.50 |
| N2 | ¹⁴N | +2.33 ± <0.01 | 1.43, 2.07 |
| V1 | ⁵¹V | -10.12 ± 0.31 | 0.93, 1.39, 2.15 |
| Ba1 | ¹³⁷Ba | -31.0 ± 2.3 | 16.5 |
| Ba2 | ¹³⁷Ba | -22.68 ± 1.64 | 11.39 |
| Ba3 | ¹³⁷Ba | +59.2 ± 3.4 | 29.6 |
| Ba4 | ¹³⁷Ba | +19.96 ± 1.07 | 11.06 |
| Ba5 | ¹³⁷Ba | -66.9 ± 4.5 | 36.8 |

A contact field is the valence coupling A_tot and the core's A_1c together. The table's values are r²SCAN's, but for its last column. At V1 the field is (17.212 + (-16.478)) × 1.000 = 0.73 T. A negative field opposes the cell's net magnetic moment. Moments are those inside a sphere round each atom.

| Site | Moment (μB) | Valence part (T) | Core part (T) | Contact field (T) | Largest dipolar part (T) | Contact field in LAK (T) |
| --- | --- | --- | --- | --- | --- | --- |
| N1 | -0.102 | -2.77 | +1.20 | -1.57 ± 0.42 | -0.44 | -1.99 |
| N2 | -0.155 | -5.17 | +1.79 | -3.38 ± 1.23 | -2.14 | -4.61 |
| V1 | +0.741 | +17.21 | -16.48 | +0.73 ± 2.38 | -5.51 | +3.11 |
| Se1 | +0.002 | +0.34 | +0.00 | +0.34 ± 0.02 | -0.10 | +0.32 |
| Se2 | -0.004 | +0.01 | +0.02 | +0.03 ± 0.61 | -1.92 | -0.58 |
| Se3 | +0.000 | +0.01 | +0.00 | +0.01 ± 0.01 | +0.00 | +0.00 |
| Se4 | +0.000 | +0.06 | +0.00 | +0.06 ± <0.01 | +0.02 | +0.05 |
| Ba1 | +0.002 | +0.74 | +0.01 | +0.74 ± 0.21 | +0.12 | +0.54 |
| Ba2 | +0.000 | +0.04 | +0.00 | +0.04 ± 0.05 | +0.03 | +0.00 |
| Ba3 | +0.012 | +4.80 | +0.02 | +4.83 ± 1.54 | +1.18 | +3.29 |
| Ba4 | +0.000 | -1.09 | +0.00 | -1.10 ± 0.20 | -0.17 | -1.30 |
| Ba5 | +0.004 | +0.17 | +0.01 | +0.18 ± 0.40 | +0.26 | -0.23 |

### BaSe, a competing phase

Within 0.02 Å its space group is Fm-3m, and its cell of 2 atoms has these vectors in Å, which fix x, y and z: a₁ = (0.0000, 3.3071, 3.3071); a₂ = (3.3071, 0.0000, 3.3071); a₃ = (3.3071, 3.3071, 0.0000). Each atom's number in VASP's tables for this cell (a supercell has its own), its site and its fractional coordinates are:

```
  1 Se1   0.00000 0.00000 0.00000
  2 Ba1   0.50000 0.50000 0.50000
```

| Site | Atoms in the cell | Neighbours (within 1.2 times either atom's nearest, as they are or scaled by covalent radii, with no atom but hydrogen between; a cation among anions lists only those) |
| --- | --- | --- |
| Se1 | 1 | 6 Ba at 3.31 Å |
| Ba1 | 1 | 6 Se at 3.31 Å |

The main run is in r²SCAN, on a 6×6×6 mesh of k-points. Its settings, its last cycles and its gradients are:

```
ENCUT = 600
LASPH = True
EDIFF = 4e-07
ISMEAR = 0
SIGMA = 0.03
METAGGA = R2SCAN
LEFG = True

       N       E                     dE             d eps       ncg     rms          rms(c)
DAV:   7    -0.468502417245E+02   -0.11245E-05   -0.18136E-05   960   0.218E-02    0.314E-03
DAV:   8    -0.468502410666E+02    0.65788E-06   -0.85025E-07   752   0.676E-03    0.147E-03
DAV:   9    -0.468502407968E+02    0.26979E-06   -0.16724E-07   848   0.231E-03
   1 F= -.46850241E+02 E0= -.46850241E+02  d E =-.261783E-16

Electric field gradients (V/A^2)
---------------------------------------------------------------------
 ion       V_xx      V_yy      V_zz      V_xy      V_xz      V_yz
---------------------------------------------------------------------
   1       0.000     0.000    -0.000    -0.000    -0.000    -0.000
   2      -0.000    -0.000     0.000     0.002     0.002     0.002
```

For an error bar it is repeated in LAK, on a 6×6×6 mesh of k-points. Its settings, its last cycles and its gradients are:

```
ENCUT = 600
LASPH = True
EDIFF = 4e-07
ISMEAR = 0
SIGMA = 0.03
METAGGA = LAK
LEFG = True

       N       E                     dE             d eps       ncg     rms          rms(c)
DAV:   8     0.460356662850E+02    0.91731E-05   -0.28313E-05   864   0.346E-02    0.120E-02
DAV:   9     0.460356674314E+02    0.11464E-05   -0.26812E-06   800   0.124E-02    0.415E-03
DAV:  10     0.460356676795E+02    0.24813E-06   -0.47483E-07   912   0.426E-03
   1 F= 0.46035668E+02 E0= 0.46035668E+02  d E =-.301313E-26

Electric field gradients (V/A^2)
---------------------------------------------------------------------
 ion       V_xx      V_yy      V_zz      V_xy      V_xz      V_yz
---------------------------------------------------------------------
   1       0.000     0.000    -0.000    -0.000    -0.000    -0.000
   2      -0.000    -0.000     0.000     0.001     0.001     0.001
```

Every gradient is under 0.005×10²¹ V/m², which is the numerical noise.

| Site | Atoms | Vzz (10²¹ V/m²) | η |
| --- | --- | --- | --- |
| Se1 | 1 | +0.000 ± <0.001 | none |
| Ba1 | 1 | +0.000 ± <0.001 | none |

### Ba2VN3, a competing phase

Within 0.02 Å its space group is Cmce, and its cell of 24 atoms has these vectors in Å, which fix x, y and z: a₁ = (-5.8598, 0.0000, 0.0000); a₂ = (-2.9299, 5.7545, 0.0000); a₃ = (0.0000, 0.0000, -12.9648). Each atom's number in VASP's tables for this cell (a supercell has its own), its site and its fractional coordinates are:

```
  1 N1    0.97043 0.55914 0.75000
  2 N1    0.52957 0.44086 0.25000
  3 N1    0.02957 0.44086 0.25000
  4 N1    0.47043 0.55914 0.75000
  5 N2    0.90380 0.19240 0.63488
  6 N2    0.09620 0.80760 0.36512
  7 N2    0.59620 0.80760 0.13488
  8 N3    0.16618 0.66764 0.94367
  9 N3    0.66618 0.66764 0.55633
 10 N3    0.33382 0.33236 0.44367
 11 N3    0.83382 0.33236 0.05633
 12 N2    0.40380 0.19240 0.86512
 13 V1    0.25396 0.49208 0.83232
 14 V1    0.24604 0.50792 0.33232
 15 V1    0.74604 0.50792 0.16768
 16 V1    0.75396 0.49208 0.66768
 17 Ba1   0.35961 0.28078 0.07728
 18 Ba1   0.85961 0.28078 0.42271
 19 Ba1   0.14039 0.71922 0.57728
 20 Ba1   0.64039 0.71922 0.92271
 21 Ba2   0.94468 0.11064 0.85395
 22 Ba2   0.05532 0.88936 0.14605
 23 Ba2   0.55532 0.88936 0.35395
 24 Ba2   0.44468 0.11064 0.64605
```

| Site | Atoms in the cell | Neighbours (within 1.2 times either atom's nearest, as they are or scaled by covalent radii, with no atom but hydrogen between; a cation among anions lists only those) |
| --- | --- | --- |
| N1 | 4 | 2 V at 1.85 Å; 2 Ba at 2.83 Å; 2 Ba at 3.26 Å |
| N2 | 4 | 1 V at 1.78 Å; 5 Ba at 2.80–2.97 Å |
| N3 | 4 | 1 V at 1.76 Å; 5 Ba at 2.80–2.96 Å |
| V1 | 4 | 4 N at 1.76–1.85 Å |
| Ba1 | 4 | 7 N at 2.80–2.96 Å |
| Ba2 | 4 | 7 N at 2.80–3.26 Å |

The main run is in r²SCAN, on a 5×4×2 mesh of k-points. Its settings, its last cycles and its gradients are:

```
ENCUT = 600
LASPH = True
EDIFF = 4.8e-06
ISMEAR = 0
SIGMA = 0.03
METAGGA = R2SCAN
LEFG = True

       N       E                     dE             d eps       ncg     rms          rms(c)
DAV:   9    -0.428079651635E+03   -0.97630E-05   -0.16067E-04  7480   0.115E-01    0.245E-02
DAV:  10    -0.428079656307E+03   -0.46723E-05   -0.53643E-05  6560   0.783E-02    0.633E-03
DAV:  11    -0.428079657630E+03   -0.13227E-05   -0.91213E-06  4528   0.425E-02
   1 F= -.42807966E+03 E0= -.42807966E+03  d E =-.377161E-40

Electric field gradients (V/A^2)
---------------------------------------------------------------------
 ion       V_xx      V_yy      V_zz      V_xy      V_xz      V_yz
---------------------------------------------------------------------
   1     -15.129     8.181     6.947     0.001   -13.190     0.000
   2     -15.129     8.182     6.947     0.001    13.190    -0.000
   3     -15.129     8.181     6.947     0.001   -13.190     0.000
   4     -15.129     8.181     6.947     0.001    13.190     0.000
   5      22.535   -17.325    -5.210     0.001    -0.000     7.431
   6      22.534   -17.324    -5.210     0.001     0.000     7.431
   7      22.534   -17.324    -5.210     0.001     0.000    -7.431
   8      20.794    -4.053   -16.741    -0.000    -0.000     4.971
   9      20.794    -4.053   -16.741    -0.000    -0.000    -4.971
  10      20.794    -4.053   -16.741    -0.000     0.000    -4.971
  11      20.794    -4.053   -16.741    -0.000     0.000     4.971
  12      22.534   -17.324    -5.210     0.001    -0.000    -7.430
  13      30.699   -18.724   -11.976     0.005     0.001     6.128
  14      30.700   -18.724   -11.976     0.005     0.000    -6.129
  15      30.700   -18.724   -11.976     0.005     0.000     6.128
  16      30.699   -18.724   -11.976     0.005     0.000    -6.129
  17      29.034    72.897  -101.931     0.000     0.000   -23.496
  18      29.034    72.897  -101.931     0.000    -0.000    23.495
  19      29.034    72.897  -101.931     0.000    -0.000    23.496
  20      29.034    72.897  -101.931     0.000     0.000   -23.495
  21      21.879    34.082   -55.961    -0.000     0.000   -64.120
  22      21.879    34.082   -55.960    -0.000    -0.000   -64.120
  23      21.879    34.082   -55.961    -0.001    -0.000    64.120
  24      21.878    34.082   -55.961    -0.000     0.000    64.120
```

For an error bar it is repeated in LAK, on a 5×4×2 mesh of k-points. Its settings, its last cycles and its gradients are:

```
ENCUT = 600
LASPH = True
EDIFF = 4.8e-06
ISMEAR = 0
SIGMA = 0.03
METAGGA = LAK
LEFG = True

       N       E                     dE             d eps       ncg     rms          rms(c)
DAV:  13     0.143722492672E+03    0.63177E-04   -0.88400E-05  6512   0.825E-02    0.517E-03
DAV:  14     0.143722484583E+03   -0.80895E-05   -0.42614E-05  6816   0.465E-02    0.890E-03
DAV:  15     0.143722487896E+03    0.33137E-05   -0.37183E-06  4048   0.357E-02
   1 F= 0.14372249E+03 E0= 0.14372249E+03  d E =-.360143E-30

Electric field gradients (V/A^2)
---------------------------------------------------------------------
 ion       V_xx      V_yy      V_zz      V_xy      V_xz      V_yz
---------------------------------------------------------------------
   1     -13.222     6.620     6.602     0.001    -9.976     0.000
   2     -13.222     6.621     6.602     0.001     9.976    -0.000
   3     -13.222     6.620     6.602     0.002    -9.976     0.000
   4     -13.222     6.620     6.602     0.001     9.976     0.000
   5      19.736   -13.409    -6.327     0.001    -0.000     6.005
   6      19.735   -13.409    -6.327     0.001     0.000     6.005
   7      19.736   -13.408    -6.327     0.001     0.000    -6.005
   8      17.936    -3.842   -14.093    -0.000    -0.000     2.139
   9      17.935    -3.842   -14.093     0.000    -0.000    -2.139
  10      17.936    -3.842   -14.093    -0.000     0.000    -2.139
  11      17.935    -3.842   -14.093    -0.000     0.000     2.139
  12      19.736   -13.409    -6.327     0.001    -0.000    -6.005
  13      28.976   -17.347   -11.629     0.005     0.001     5.710
  14      28.977   -17.347   -11.630     0.005     0.000    -5.711
  15      28.977   -17.347   -11.630     0.005     0.000     5.710
  16      28.976   -17.347   -11.629     0.005     0.000    -5.711
  17      30.063    75.758  -105.821     0.000     0.000   -23.084
  18      30.063    75.758  -105.821     0.000    -0.000    23.084
  19      30.063    75.758  -105.821     0.000    -0.000    23.084
  20      30.063    75.758  -105.821     0.000     0.000   -23.084
  21      20.630    36.207   -56.838    -0.000     0.000   -68.422
  22      20.630    36.207   -56.837    -0.000    -0.000   -68.422
  23      20.631    36.207   -56.837    -0.000    -0.000    68.422
  24      20.630    36.207   -56.838    -0.000     0.000    68.422
```

At Ba1, atom 17 of the table, the tensor's principal values are 29.03, 76.00 and -105.03 V/Å². As 1 V/Å² is 10²⁰ V/m², Vzz = -10.503×10²¹ V/m², and η = |2.903 − (7.600)|/10.503 = 0.45. Its coupling is C_Q = eQVzz/h = 0.02418 × (236) × (-10.503) = -59.937 MHz.

| Site | Atoms | Vzz (10²¹ V/m²) | η |
| --- | --- | --- | --- |
| N1 | 4 | -2.129 ± 0.392 | 0.23 ± 0.01 |
| N2 | 4 | +2.253 ± 0.280 | 0.85 ± 0.14 |
| N3 | 4 | +2.079 ± 0.286 | 0.78 ± 0.16 |
| V1 | 4 | +3.070 ± 0.172 | 0.46 ± 0.01 |
| Ba1 | 4 | -10.503 ± 0.368 | 0.45 ± <0.01 |
| Ba2 | 4 | -8.929 ± 0.377 | 0.51 ± 0.05 |

| Site | Nucleus | C_Q (MHz) | Lines with no applied or hyperfine field (MHz) |
| --- | --- | --- | --- |
| N1 | ¹⁴N | -1.05 ± 0.19 | 0.73, 0.85 |
| N2 | ¹⁴N | +1.11 ± 0.14 | 0.60, 1.07 |
| N3 | ¹⁴N | +1.03 ± 0.14 | 0.57, 0.97 |
| V1 | ⁵¹V | -3.86 ± 0.22 | 0.43, 0.51, 0.81 |
| Ba1 | ¹³⁷Ba | -59.9 ± 2.1 | 31.0 |
| Ba2 | ¹³⁷Ba | -51.0 ± 2.2 | 26.6 |

### VN, a competing phase

Within 0.02 Å its space group is P-6m2, and its cell of 2 atoms has these vectors in Å, which fix x, y and z: a₁ = (0.0000, 0.0000, 2.6305); a₂ = (2.7228, 0.0000, 0.0000); a₃ = (-1.3614, 2.3580, 0.0000). Each atom's number in VASP's tables for this cell (a supercell has its own), its site and its fractional coordinates are:

```
  1 N1    0.50000 0.00000 0.00000
  2 V1    0.00000 0.33333 0.66667
```

| Site | Atoms in the cell | Neighbours (within 1.2 times either atom's nearest, as they are or scaled by covalent radii, with no atom but hydrogen between; a cation among anions lists only those) |
| --- | --- | --- |
| N1 | 1 | 6 V at 2.05 Å |
| V1 | 1 | 6 N at 2.05 Å |

The main run is in r²SCAN, on a 16×17×17 mesh of k-points. Its settings, its last cycles and its gradients are:

```
ENCUT = 600
LASPH = True
EDIFF = 4e-07
ISMEAR = 0
SIGMA = 0.1
METAGGA = R2SCAN
LEFG = True

       N       E                     dE             d eps       ncg     rms          rms(c)
DAV:  11    -0.280126417687E+02    0.10039E-04   -0.36780E-05 14624   0.210E-01    0.140E-02
DAV:  12    -0.280126407702E+02    0.99853E-06   -0.24856E-06 15280   0.553E-02    0.357E-03
DAV:  13    -0.280126406816E+02    0.88597E-07   -0.18097E-07  6248   0.163E-02
   1 F= -.28012641E+02 E0= -.28012103E+02  d E =-.107546E-02

Electric field gradients (V/A^2)
---------------------------------------------------------------------
 ion       V_xx      V_yy      V_zz      V_xy      V_xz      V_yz
---------------------------------------------------------------------
   1       0.814     0.797    -1.611     0.001    -0.000    -0.000
   2       3.877     3.887    -7.764    -0.005     0.000     0.000
```

For an error bar it is repeated in LAK, on a 16×17×17 mesh of k-points. Its settings, its last cycles and its gradients are:

```
ENCUT = 600
LASPH = True
EDIFF = 4e-07
ISMEAR = 0
SIGMA = 0.1
METAGGA = LAK
LEFG = True

       N       E                     dE             d eps       ncg     rms          rms(c)
DAV:  10    -0.137817260806E+02   -0.18970E-05   -0.13026E-06 11216   0.482E-02    0.195E-03
DAV:  11    -0.137817252939E+02    0.78667E-06   -0.29902E-07  6760   0.965E-03    0.741E-04
DAV:  12    -0.137817254770E+02   -0.18314E-06   -0.75162E-08  5784   0.973E-03
   1 F= -.13781725E+02 E0= -.13781278E+02  d E =-.895471E-03

Electric field gradients (V/A^2)
---------------------------------------------------------------------
 ion       V_xx      V_yy      V_zz      V_xy      V_xz      V_yz
---------------------------------------------------------------------
   1       0.631     0.617    -1.249     0.001    -0.000     0.000
   2       3.977     3.993    -7.970    -0.005     0.000     0.000
```

At V1, atom 2 of the table, the tensor's principal values are 3.87, 3.89 and -7.76 V/Å². As 1 V/Å² is 10²⁰ V/m², Vzz = -0.776×10²¹ V/m², and η = |0.387 − (0.389)|/0.776 = 0.00. Its coupling is C_Q = eQVzz/h = 0.02418 × (-52) × (-0.776) = 0.976 MHz.

| Site | Atoms | Vzz (10²¹ V/m²) | η |
| --- | --- | --- | --- |
| N1 | 1 | -0.161 ± 0.036 | 0.01 ± <0.01 |
| V1 | 1 | -0.776 ± 0.021 | 0.00 ± <0.01 |

| Site | Nucleus | C_Q (MHz) | Lines with no applied or hyperfine field (MHz) |
| --- | --- | --- | --- |
| N1 | ¹⁴N | -0.080 ± 0.018 | 0.060, 0.060 |
| V1 | ⁵¹V | +0.976 ± 0.026 | 0.070, 0.139, 0.209 |

### Pictures

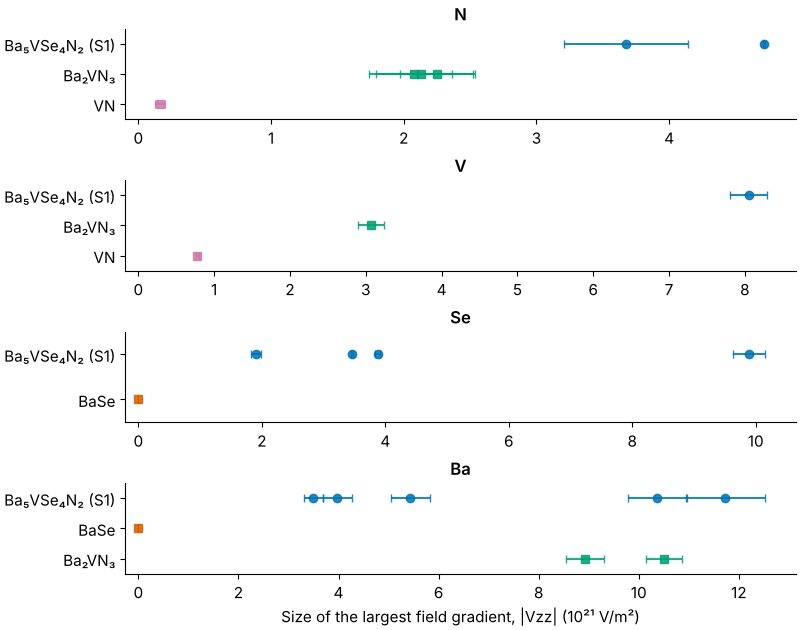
The size of the largest principal field gradient, |Vzz|, at each site of Ba5VSe4N2 (S1), as circles, and of its competing phases, as squares, in VASP's r²SCAN+U (with no U in Ba2VN3 and VN). A bar is the change to LAK. Each element has its own scale.


Each is the whole time from the start to the converged result. Like runs can differ several times over from one machine to another.

```
```

Further known sources of error: the PAW files or their frozen cores.

## Core-level photoemission of Ba5VSe4N2, polymorph S1

A core electron's binding energy is the cost of taking it out, and has two parts. The first is the depth of its level in the ground state, which follows the electrostatic potential at the atom. The second is the energy that the other electrons gain as they screen the hole. The second's change between crystals can outweigh the first's, so both are calculated. What the hole adds to the depth is E(hole) − E(ground) + the level in that supercell + the images' correction, or in a metal less the Fermi level in place of that correction. Softer PAW files move the zero of all levels, so a supercell's level differs from that in the crystal's own cell.

The depths come from the crystal's own cell, in r²SCAN+U at a cutoff of 500 eV, on the structure that r²SCAN+rVV10 relaxed. They are repeated in LAK, a meta-GGA of another design, for an error bar. A level includes exchange and correlation, and feels the potential over its own shell, so its shifts differ from shell to shell, and from those of the electrostatic potential at the core. The holes are made one at a time in supercells, in the same functional at 450 eV with the atoms held, and with softer PAW files for the atoms that only screen. They are made on sites that are picked to differ in depth and in neighbours, and each other site takes the screening of the one that is most like it in both.

Every energy with a hole holds a constant of that atom's PAW file, so the sums below aren't binding energies, and only their differences between crystals or sites have meaning. Each crystal's energies are counted from its own valence top, or from its Fermi level if it has no gap. A spectrometer counts from the Fermi level, whose place in a gap depends on the sample, so a measurement would shift all of one insulator's lines together, and their spacings are the safer test. Spin–orbit partners, multiplets and satellites aren't calculated.

Polymorph S1 has the space group P21 and 24 atoms in its cell. Taken as metals: VN.

Spins in S1 are parallel (ferromagnetic), the lowest order found in this cell. U − J is 1.8 eV on V (set by HSE06's moment), in r²SCAN and LAK alike. The orbitals' filling isn't controlled, so a shell that can be filled in several ways need not be in the lowest, or in the same one in every run. There is no Hubbard U in Ba2VN3 and VN, since metals and phases without spin get none, so a comparison between a phase with it and one without mixes two methods, which ± leaves out.

For reference, BaSe, Ba2VN3 and VN are relaxed in the same way and put through the same calculation, but for the U. They made up the lowest mixture of competing phases at 0 K in the learned potential of the structure search. DFT may favour another mixture, so a sample that split could hold other phases, with other spectra.

### Ba5VSe4N2, polymorph S1

Within 0.02 Å its space group is P21, and its cell of 24 atoms has these vectors in Å, which fix x, y and z: a₁ = (0.0000, -6.4182, 0.0000); a₂ = (-6.6571, 0.0000, 0.0179); a₃ = (0.8487, 0.0000, -16.6414). Each atom's number in VASP's tables for this cell (a supercell has its own), its site and its fractional coordinates are:

(This output is printed above, under “Field gradients and hyperfine fields at the nuclei of Ba5VSe4N2, polymorph S1”.)

(This table is printed above, under “Field gradients and hyperfine fields at the nuclei of Ba5VSe4N2, polymorph S1”.)

The ground state in r²SCAN+U, on a 4×4×2 mesh, where the highest filled level is at 4.6960 and the lowest empty one at 5.2823 eV. Its core levels, by atom, are:

```
       N       E                     dE             d eps       ncg     rms          rms(c)
DAV:  26    -0.503711786728E+03   -0.33925E-05   -0.96271E-06  7040   0.276E-02
   1 F= -.50371179E+03 E0= -.50371179E+03  d E =-.351675E-14  mag=     1.9999

the core state eigenenergies are
   1-  1s   -382.1899
   2-  1s   -382.4681
   3-  1s   -382.4681
   4-  1s   -382.1899
   5-  1s  -5401.7148  2s   -607.5685  2p   -508.7511
   6-  1s  -5401.7148  2s   -607.5685  2p   -508.7511
   7-  1s -12567.5106  2s  -1621.5531  2p  -1429.4500  3s   -213.5536  3p   -152.2423
       3d    -50.5005
   8-  1s -12567.6933  2s  -1621.7405  2p  -1429.6365  3s   -213.7593  3p   -152.4486
       3d    -50.7078
   9-  1s -12567.6933  2s  -1621.7405  2p  -1429.6365  3s   -213.7593  3p   -152.4486
       3d    -50.7078
  10-  1s -12567.5106  2s  -1621.5531  2p  -1429.4500  3s   -213.5536  3p   -152.2423
       3d    -50.5005
  11-  1s -12567.3312  2s  -1621.3715  2p  -1429.2688  3s   -213.3682  3p   -152.0568
       3d    -50.3145
  12-  1s -12567.4861  2s  -1621.5391  2p  -1429.4346  3s   -213.5590  3p   -152.2485
       3d    -50.5091
  13-  1s -12567.3312  2s  -1621.3715  2p  -1429.2688  3s   -213.3682  3p   -152.0568
       3d    -50.3145
  14-  1s -12567.4861  2s  -1621.5391  2p  -1429.4346  3s   -213.5590  3p   -152.2485
       3d    -50.5091
  15-  1s -37376.4723  2s  -5928.8808  2p  -5322.3332  3s  -1256.1339  3p  -1060.5165
       3d   -776.7841  4s   -244.2544  4p   -180.5465  4d    -87.5186
  16-  1s -37376.0962  2s  -5928.5069  2p  -5321.9589  3s  -1255.7634  3p  -1060.1460
       3d   -776.4132  4s   -243.8902  4p   -180.1829  4d    -87.1565
  17-  1s -37376.0962  2s  -5928.5069  2p  -5321.9589  3s  -1255.7634  3p  -1060.1460
       3d   -776.4132  4s   -243.8902  4p   -180.1829  4d    -87.1565
  18-  1s -37376.4723  2s  -5928.8808  2p  -5322.3332  3s  -1256.1339  3p  -1060.5165
       3d   -776.7841  4s   -244.2544  4p   -180.5465  4d    -87.5186
  19-  1s -37376.0659  2s  -5928.4703  2p  -5321.9229  3s  -1255.7213  3p  -1060.1040
       3d   -776.3715  4s   -243.8413  4p   -180.1334  4d    -87.1053
  20-  1s -37376.0659  2s  -5928.4703  2p  -5321.9229  3s  -1255.7213  3p  -1060.1040
       3d   -776.3715  4s   -243.8413  4p   -180.1334  4d    -87.1053
  21-  1s -37376.1501  2s  -5928.5589  2p  -5322.0112  3s  -1255.8125  3p  -1060.1952
       3d   -776.4627  4s   -243.9349  4p   -180.2272  4d    -87.1998
  22-  1s -37375.9411  2s  -5928.3471  2p  -5321.7992  3s  -1255.6073  3p  -1059.9899
       3d   -776.2563  4s   -243.7434  4p   -180.0370  4d    -87.0118
  23-  1s -37375.9411  2s  -5928.3471  2p  -5321.7992  3s  -1255.6073  3p  -1059.9899
       3d   -776.2563  4s   -243.7434  4p   -180.0370  4d    -87.0118
  24-  1s -37376.1501  2s  -5928.5589  2p  -5322.0112  3s  -1255.8125  3p  -1060.1952
       3d   -776.4627  4s   -243.9349  4p   -180.2272  4d    -87.1998
```

The ground state in LAK+U, on a 4×4×2 mesh, where the highest filled level is at 4.8646 and the lowest empty one at 5.5422 eV. Its core levels, by atom, are:

```
       N       E                     dE             d eps       ncg     rms          rms(c)
DAV:  29     0.396319051724E+03   -0.10183E-05   -0.12618E-05  7080   0.298E-02
   1 F= 0.39631905E+03 E0= 0.39631905E+03  d E =-.154774E-53  mag=     1.9999

the core state eigenenergies are
   1-  1s   -382.3638
   2-  1s   -382.6334
   3-  1s   -382.6334
   4-  1s   -382.3638
   5-  1s  -5410.2833  2s   -611.4532  2p   -513.0600
   6-  1s  -5410.2833  2s   -611.4532  2p   -513.0600
   7-  1s -12581.6791  2s  -1628.6881  2p  -1437.4077  3s   -216.8772  3p   -155.2652
       3d    -52.7588
   8-  1s -12581.8589  2s  -1628.8750  2p  -1437.5933  3s   -217.0860  3p   -155.4744
       3d    -52.9697
   9-  1s -12581.8589  2s  -1628.8750  2p  -1437.5933  3s   -217.0860  3p   -155.4744
       3d    -52.9697
  10-  1s -12581.6791  2s  -1628.6881  2p  -1437.4077  3s   -216.8772  3p   -155.2652
       3d    -52.7588
  11-  1s -12581.4902  2s  -1628.4975  2p  -1437.2173  3s   -216.6834  3p   -155.0712
       3d    -52.5645
  12-  1s -12581.6524  2s  -1628.6716  2p  -1437.3898  3s   -216.8800  3p   -155.2686
       3d    -52.7644
  13-  1s -12581.4902  2s  -1628.4975  2p  -1437.2173  3s   -216.6834  3p   -155.0712
       3d    -52.5645
  14-  1s -12581.6524  2s  -1628.6716  2p  -1437.3898  3s   -216.8800  3p   -155.2686
       3d    -52.7644
  15-  1s -37402.5288  2s  -5943.8144  2p  -5338.4733  3s  -1262.0574  3p  -1066.6695
       3d   -783.8485  4s   -247.3995  4p   -183.5825  4d    -90.0904
  16-  1s -37402.1401  2s  -5943.4282  2p  -5338.0868  3s  -1261.6751  3p  -1066.2871
       3d   -783.4658  4s   -247.0242  4p   -183.2079  4d    -89.7174
  17-  1s -37402.1401  2s  -5943.4282  2p  -5338.0868  3s  -1261.6751  3p  -1066.2871
       3d   -783.4658  4s   -247.0242  4p   -183.2079  4d    -89.7174
  18-  1s -37402.5288  2s  -5943.8144  2p  -5338.4733  3s  -1262.0574  3p  -1066.6695
       3d   -783.8485  4s   -247.3995  4p   -183.5825  4d    -90.0904
  19-  1s -37402.1401  2s  -5943.4223  2p  -5338.0814  3s  -1261.6646  3p  -1066.2767
       3d   -783.4557  4s   -247.0078  4p   -183.1908  4d    -89.6979
  20-  1s -37402.1401  2s  -5943.4223  2p  -5338.0814  3s  -1261.6646  3p  -1066.2767
       3d   -783.4557  4s   -247.0078  4p   -183.1908  4d    -89.6979
  21-  1s -37402.1923  2s  -5943.4782  2p  -5338.1371  3s  -1261.7221  3p  -1066.3341
       3d   -783.5131  4s   -247.0663  4p   -183.2494  4d    -89.7578
  22-  1s -37401.9970  2s  -5943.2817  2p  -5337.9401  3s  -1261.5342  3p  -1066.1461
       3d   -783.3239  4s   -246.8947  4p   -183.0790  4d    -89.5881
  23-  1s -37401.9970  2s  -5943.2817  2p  -5337.9401  3s  -1261.5342  3p  -1066.1461
       3d   -783.3239  4s   -246.8947  4p   -183.0790  4d    -89.5881
  24-  1s -37402.1923  2s  -5943.4782  2p  -5338.1371  3s  -1261.7221  3p  -1066.3341
       3d   -783.5131  4s   -247.0663  4p   -183.2494  4d    -89.7578
```

A level's depth is the highest filled level less its own energy:

| Site | Shell | Depth in r²SCAN (eV) | Depth in LAK (eV) |
| --- | --- | --- | --- |
| N1 | 1s | 386.886 | 387.228 |
| N2 | 1s | 387.164 | 387.498 |
| V1 | 2p | 513.447 | 517.925 |
| Se1 | 3d | 55.197 | 57.623 |
| Se2 | 3d | 55.404 | 57.834 |
| Se3 | 3d | 55.011 | 57.429 |
| Se4 | 3d | 55.205 | 57.629 |
| Ba1 | 3d | 781.480 | 788.713 |
| Ba2 | 3d | 781.109 | 788.330 |
| Ba3 | 3d | 781.067 | 788.320 |
| Ba4 | 3d | 781.159 | 788.378 |
| Ba5 | 3d | 780.952 | 788.188 |

Its holes are made in a supercell of 96 atoms, in which a hole's images lie at least 13.3 Å away. The electron leaves the cell, whose charge a uniform background cancels.

The charge's images are screened by the electrons' permittivity, which r²SCAN gives, for independent particles and at zero frequency, as:

```
  frequency dependent      REAL DIELECTRIC FUNCTION (independent particle, no local field effects) density-density
     E(ev)        X           Y           Z
  ------------------------------------------------
    0.000000    6.024910    6.546295    5.886431
```

Only the diagonal is shown and used.

With it, Ewald's sum for a point charge in this supercell gives 0.230 eV, which the images have taken off the hole's energy and is added back.

The hole in N1 gave nothing, since it ran out of time.

A hole in N2's 1s shell, on a 2×2×2 mesh, with a net moment of 8 μB before it. The net moment is held, since making a hole flips no spin. The settings with the hole are below, and then the last cycles without it and with it.

```
ENCUT = 450
LREAL = Auto
NBANDS = 407
ISMEAR = 0
SIGMA = 0.03
ISPIN = 2
LDAU = True
LDAUL = -1 -1 2 -1 -1
LDAUU = 0.0 0.0 1.8 0.0 0.0
METAGGA = R2SCAN
ICORELEVEL = 2
CLNT = 1
CLN = 1
CLL = 0
CLZ = 1
NELECT = 776.0
NUPDOWN = 8

       N       E                     dE             d eps       ncg     rms          rms(c)
DAV:  27    -0.195770486596E+04   -0.11673E-03   -0.78041E-04 10185   0.789E-02    0.288E-02
DAV:  28    -0.195770492337E+04   -0.57411E-04   -0.52063E-04 10065   0.699E-02
   1 F= -.19577049E+04 E0= -.19577049E+04  d E =-.142865E-11  mag=     8.0011
the core state eigenenergies are
   1-  1s   -384.0336

       N       E                     dE             d eps       ncg     rms          rms(c)
DAV:  19    -0.204510253445E+04   -0.15920E-03   -0.12454E-03 14625   0.108E-01    0.468E-02
DAV:  20    -0.204510260982E+04   -0.75364E-04   -0.49335E-04 10800   0.881E-02
   1 F= -.20451026E+04 E0= -.20451026E+04  d E =-.417483E-34  mag=     8.0000
```

VASP's list of core levels for the supercell without the hole has it at -384.0336 eV. So the hole adds (-2045.103) − (-1957.705) + (-384.034) + 0.230 = -471.201 eV to the level's depth.

A hole in V1's 2p shell, on a 2×2×2 mesh, with a net moment of 8 μB before it. The atom's own moment goes from 0.74 to 1.61 μB. The net moment is held, since making a hole flips no spin. The settings with the hole are below, and then the last cycles without it and with it.

```
ENCUT = 450
LREAL = Auto
NBANDS = 407
ISMEAR = 0
SIGMA = 0.1
ISPIN = 2
LDAU = True
LDAUL = -1 2 2 -1 -1
LDAUU = 0.0 1.8 1.8 0.0 0.0
METAGGA = R2SCAN
ICORELEVEL = 2
CLNT = 2
CLN = 2
CLL = 1
CLZ = 1
NELECT = 776.0
NUPDOWN = 8

       N       E                     dE             d eps       ncg     rms          rms(c)
DAV:  30    -0.195770740833E+04   -0.19292E-03   -0.91822E-04  9624   0.833E-02    0.371E-02
DAV:  31    -0.195770747433E+04   -0.65999E-04   -0.59827E-04  9448   0.788E-02
   1 F= -.19577075E+04 E0= -.19577075E+04  d E =-.241580E-04  mag=     8.0014
the core state eigenenergies are
  17-  1s  -5403.1980  2s   -609.0754  2p   -510.2547

       N       E                     dE             d eps       ncg     rms          rms(c)
DAV:  24    -0.224877455878E+04   -0.10548E-03   -0.84584E-04  8928   0.924E-02    0.299E-02
DAV:  25    -0.224877463923E+04   -0.80446E-04   -0.66924E-04  8840   0.823E-02
   1 F= -.22487746E+04 E0= -.22487746E+04  d E =-.325404E-05  mag=     8.0000
```

VASP's list of core levels for the supercell without the hole has it at -510.2547 eV. So the hole adds (-2248.775) − (-1957.707) + (-510.255) + 0.230 = -801.091 eV to the level's depth.

A hole in Se2's 3d shell, on a 2×2×2 mesh, with a net moment of 8 μB before it. The net moment is held, since making a hole flips no spin. The settings with the hole are below, and then the last cycles without it and with it.

```
ENCUT = 450
LREAL = Auto
NBANDS = 407
ISMEAR = 0
SIGMA = 0.03
ISPIN = 2
LDAU = True
LDAUL = -1 2 -1 -1 -1
LDAUU = 0.0 1.8 0.0 0.0 0.0
METAGGA = R2SCAN
ICORELEVEL = 2
CLNT = 3
CLN = 3
CLL = 2
CLZ = 1
NELECT = 776.0
NUPDOWN = 8

       N       E                     dE             d eps       ncg     rms          rms(c)
DAV:  30    -0.195771165982E+04   -0.15025E-03   -0.61198E-04  9064   0.746E-02    0.345E-02
DAV:  31    -0.195771174623E+04   -0.86411E-04   -0.67261E-04  9848   0.726E-02
   1 F= -.19577117E+04 E0= -.19577117E+04  d E =-.561220E-21  mag=     8.0014
the core state eigenenergies are
  25-  1s -12569.2415  2s  -1623.2897  2p  -1431.1855  3s   -215.3104  3p   -153.9997
       3d    -52.2592

       N       E                     dE             d eps       ncg     rms          rms(c)
DAV:  16    -0.200637966708E+04   -0.81004E-04   -0.16828E-03 13776   0.130E-01    0.407E-02
DAV:  17    -0.200637971140E+04   -0.44323E-04   -0.61745E-04  8600   0.112E-01
   1 F= -.20063797E+04 E0= -.20063797E+04  d E =-.109853E-15  mag=     8.0000
```

VASP's list of core levels for the supercell without the hole has it at -52.2592 eV. So the hole adds (-2006.380) − (-1957.712) + (-52.259) + 0.230 = -100.697 eV to the level's depth.

A hole in Se4's 3d shell, on a 2×2×2 mesh, with a net moment of 8 μB before it. The net moment is held, since making a hole flips no spin. The settings with the hole are below, and then the last cycles without it and with it.

```
ENCUT = 450
LREAL = Auto
NBANDS = 407
ISMEAR = 0
SIGMA = 0.03
ISPIN = 2
LDAU = True
LDAUL = -1 2 -1 -1 -1
LDAUU = 0.0 1.8 0.0 0.0 0.0
METAGGA = R2SCAN
ICORELEVEL = 2
CLNT = 3
CLN = 3
CLL = 2
CLZ = 1
NELECT = 776.0
NUPDOWN = 8

       N       E                     dE             d eps       ncg     rms          rms(c)
DAV:  30    -0.195771175755E+04   -0.18469E-03   -0.98402E-04 11600   0.766E-02    0.457E-02
DAV:  31    -0.195771178493E+04   -0.27380E-04   -0.36602E-04  8368   0.720E-02
   1 F= -.19577118E+04 E0= -.19577118E+04  d E =-.557172E-21  mag=     8.0020
the core state eigenenergies are
  25-  1s -12569.0320  2s  -1623.0863  2p  -1430.9816  3s   -215.1085  3p   -153.7980
       3d    -52.0589

       N       E                     dE             d eps       ncg     rms          rms(c)
DAV:  14    -0.200644271905E+04   -0.58536E-04   -0.13791E-03 13904   0.102E-01    0.517E-02
DAV:  15    -0.200644277743E+04   -0.58382E-04   -0.56843E-04  8800   0.100E-01
   1 F= -.20064428E+04 E0= -.20064428E+04  d E =-.127392E-12  mag=     8.0000
```

VASP's list of core levels for the supercell without the hole has it at -52.0589 eV. So the hole adds (-2006.443) − (-1957.712) + (-52.059) + 0.230 = -100.559 eV to the level's depth.

The hole in Ba2 gave nothing, since the electrons didn't settle.

The hole in Ba3 gave nothing, since the electrons didn't settle.

| Site | Depth (eV) | Hole taken from | What it adds (eV) | Sum (eV) |
| --- | --- | --- | --- | --- |
| N1 | 386.886 | N2 | -471.201 | -84.315 |
| N2 | 387.164 | N2 | -471.201 | -84.037 |
| V1 | 513.447 | V1 | -801.091 | -287.644 |
| Se1 | 55.197 | Se4 | -100.559 | -45.363 |
| Se2 | 55.404 | Se2 | -100.697 | -45.293 |
| Se3 | 55.011 | Se4 | -100.559 | -45.549 |
| Se4 | 55.205 | Se4 | -100.559 | -45.354 |

### BaSe, a competing phase

Within 0.02 Å its space group is Fm-3m, and its cell of 2 atoms has these vectors in Å, which fix x, y and z: a₁ = (0.0000, 3.3071, 3.3071); a₂ = (3.3071, 0.0000, 3.3071); a₃ = (3.3071, 3.3071, 0.0000). Each atom's number in VASP's tables for this cell (a supercell has its own), its site and its fractional coordinates are:

```
  1 Se1   0.00000 0.00000 0.00000
  2 Ba1   0.50000 0.50000 0.50000
```

| Site | Atoms in the cell | Neighbours (within 1.2 times either atom's nearest, as they are or scaled by covalent radii, with no atom but hydrogen between; a cation among anions lists only those) |
| --- | --- | --- |
| Se1 | 1 | 6 Ba at 3.31 Å |
| Ba1 | 1 | 6 Se at 3.31 Å |

The ground state in r²SCAN, on a 6×6×6 mesh, where the highest filled level is at 2.3567 and the lowest empty one at 4.7236 eV. Its core levels, by atom, are:

```
       N       E                     dE             d eps       ncg     rms          rms(c)
DAV:   9    -0.468475836436E+02    0.36326E-07   -0.71422E-08   672   0.153E-03
   1 F= -.46847584E+02 E0= -.46847584E+02  d E =-.111250E-16

the core state eigenenergies are
   1-  1s -12567.9849  2s  -1622.0231  2p  -1429.9206  3s   -214.0156  3p   -152.7040
       3d    -50.9612
   2-  1s -37376.8350  2s  -5929.2443  2p  -5322.6966  3s  -1256.4967  3p  -1060.8794
       3d   -777.1470  4s   -244.6155  4p   -180.9074  4d    -87.8794
```

The ground state in LAK, on a 6×6×6 mesh, where the highest filled level is at 2.4843 and the lowest empty one at 4.9824 eV. Its core levels, by atom, are:

```
       N       E                     dE             d eps       ncg     rms          rms(c)
DAV:  10     0.460363224401E+02    0.59723E-07   -0.48751E-07   896   0.367E-03
   1 F= 0.46036322E+02 E0= 0.46036322E+02  d E =-.404236E-27

the core state eigenenergies are
   1-  1s -12582.1598  2s  -1629.1648  2p  -1437.8849  3s   -217.3461  3p   -155.7338
       3d    -53.2266
   2-  1s -37402.8997  2s  -5944.1858  2p  -5338.8448  3s  -1262.4277  3p  -1067.0398
       3d   -784.2190  4s   -247.7675  4p   -183.9503  4d    -90.4582
```

A level's depth is the highest filled level less its own energy:

| Site | Shell | Depth in r²SCAN (eV) | Depth in LAK (eV) |
| --- | --- | --- | --- |
| Se1 | 3d | 53.318 | 55.711 |
| Ba1 | 3d | 779.504 | 786.703 |

Its holes are made in a supercell of 26 atoms, in which a hole's images lie at least 10.5 Å away. The electron leaves the cell, whose charge a uniform background cancels.

The charge's images are screened by the electrons' permittivity, which r²SCAN gives, for independent particles and at zero frequency, as:

```
  frequency dependent      REAL DIELECTRIC FUNCTION (independent particle, no local field effects) density-density
     E(ev)        X           Y           Z          XY          YZ          ZX
  --------------------------------------------------------------------------------------------------------------
    0.000000    5.107010    5.107010    5.107010   -0.000000   -0.000000   -0.000000
```

With it, Ewald's sum for a point charge in this supercell gives 0.415 eV, which the images have taken off the hole's energy and is added back.

A hole in Se1's 3d shell, on a 2×2×2 mesh. The settings with the hole are below, and then the last cycles without it and with it.

```
ENCUT = 450
LREAL = Auto
NBANDS = 112
ISMEAR = 0
SIGMA = 0.03
METAGGA = R2SCAN
ICORELEVEL = 2
CLNT = 1
CLN = 3
CLL = 2
CLZ = 1
NELECT = 208.0

       N       E                     dE             d eps       ncg     rms          rms(c)
DAV:   7    -0.590683616099E+03   -0.62889E-04   -0.25647E-04   928   0.386E-02    0.467E-02
DAV:   8    -0.590683612520E+03    0.35785E-05   -0.80980E-06   496   0.933E-03
   1 F= -.59068361E+03 E0= -.59068361E+03  d E =-.466502E-17
the core state eigenenergies are
   1-  1s -12569.4265  2s  -1623.4657  2p  -1431.3631  3s   -215.4600  3p   -154.1485
       3d    -52.4060

       N       E                     dE             d eps       ncg     rms          rms(c)
DAV:  11    -0.639230757606E+03    0.91637E-05   -0.29867E-04   848   0.350E-02    0.263E-02
DAV:  12    -0.639230766648E+03   -0.90420E-05   -0.61244E-05   680   0.164E-02
   1 F= -.63923077E+03 E0= -.63923077E+03  d E =-.351105E-21
```

VASP's list of core levels for the supercell without the hole has it at -52.4060 eV. So the hole adds (-639.231) − (-590.684) + (-52.406) + 0.415 = -100.538 eV to the level's depth.

The hole in Ba1 gave nothing, since the electrons didn't settle.

| Site | Depth (eV) | Hole taken from | What it adds (eV) | Sum (eV) |
| --- | --- | --- | --- | --- |
| Se1 | 53.318 | Se1 | -100.538 | -47.220 |

### Ba2VN3, a competing phase

Within 0.02 Å its space group is Cmce, and its cell of 24 atoms has these vectors in Å, which fix x, y and z: a₁ = (-5.8598, 0.0000, 0.0000); a₂ = (-2.9299, 5.7545, 0.0000); a₃ = (0.0000, 0.0000, -12.9648). Each atom's number in VASP's tables for this cell (a supercell has its own), its site and its fractional coordinates are:

(This output is printed above, under “Field gradients and hyperfine fields at the nuclei of Ba5VSe4N2, polymorph S1”.)

(This table is printed above, under “Field gradients and hyperfine fields at the nuclei of Ba5VSe4N2, polymorph S1”.)

The ground state in r²SCAN, on a 5×4×2 mesh, where the highest filled level is at 5.6042 and the lowest empty one at 7.4178 eV. Its core levels, by atom, are:

```
       N       E                     dE             d eps       ncg     rms          rms(c)
DAV:  11    -0.427979271857E+03    0.50091E-06   -0.55223E-06  4104   0.423E-02
   1 F= -.42797927E+03 E0= -.42797927E+03  d E =-.193363E-36

the core state eigenenergies are
   1-  1s   -380.6372
   2-  1s   -380.6372
   3-  1s   -380.6372
   4-  1s   -380.6373
   5-  1s   -380.1050
   6-  1s   -380.1052
   7-  1s   -380.1053
   8-  1s   -380.1455
   9-  1s   -380.1455
  10-  1s   -380.1453
  11-  1s   -380.1453
  12-  1s   -380.1049
  13-  1s  -5399.8209  2s   -605.8979  2p   -507.0636
  14-  1s  -5399.8209  2s   -605.8979  2p   -507.0636
  15-  1s  -5399.8207  2s   -605.8977  2p   -507.0634
  16-  1s  -5399.8208  2s   -605.8978  2p   -507.0635
  17-  1s -37373.1214  2s  -5925.5307  2p  -5318.9820  3s  -1252.8020  3p  -1057.1846
       3d   -773.4496  4s   -240.9611  4p   -177.2570  4d    -84.2369
  18-  1s -37373.1215  2s  -5925.5307  2p  -5318.9820  3s  -1252.8021  3p  -1057.1847
       3d   -773.4497  4s   -240.9611  4p   -177.2571  4d    -84.2370
  19-  1s -37373.1215  2s  -5925.5307  2p  -5318.9820  3s  -1252.8021  3p  -1057.1847
       3d   -773.4497  4s   -240.9611  4p   -177.2571  4d    -84.2370
  20-  1s -37373.1215  2s  -5925.5308  2p  -5318.9821  3s  -1252.8022  3p  -1057.1847
       3d   -773.4497  4s   -240.9612  4p   -177.2572  4d    -84.2371
  21-  1s -37374.0467  2s  -5926.4495  2p  -5319.9021  3s  -1253.7043  3p  -1058.0870
       3d   -774.3539  4s   -241.8334  4p   -178.1264  4d    -85.0999
  22-  1s -37374.0468  2s  -5926.4496  2p  -5319.9021  3s  -1253.7044  3p  -1058.0871
       3d   -774.3540  4s   -241.8335  4p   -178.1264  4d    -85.1000
  23-  1s -37374.0467  2s  -5926.4496  2p  -5319.9021  3s  -1253.7044  3p  -1058.0870
       3d   -774.3539  4s   -241.8334  4p   -178.1264  4d    -85.1000
  24-  1s -37374.0468  2s  -5926.4496  2p  -5319.9021  3s  -1253.7044  3p  -1058.0870
       3d   -774.3540  4s   -241.8334  4p   -178.1264  4d    -85.1000
```

The ground state in LAK, on a 5×4×2 mesh, where the highest filled level is at 5.8460 and the lowest empty one at 7.8284 eV. Its core levels, by atom, are:

```
       N       E                     dE             d eps       ncg     rms          rms(c)
DAV:  15     0.143890958707E+03    0.76111E-06   -0.21237E-06  4048   0.222E-02
   1 F= 0.14389096E+03 E0= 0.14389096E+03  d E =-.476846E-29

the core state eigenenergies are
   1-  1s   -380.7542
   2-  1s   -380.7542
   3-  1s   -380.7542
   4-  1s   -380.7543
   5-  1s   -380.2318
   6-  1s   -380.2320
   7-  1s   -380.2321
   8-  1s   -380.2621
   9-  1s   -380.2621
  10-  1s   -380.2619
  11-  1s   -380.2619
  12-  1s   -380.2317
  13-  1s  -5408.4249  2s   -609.8001  2p   -511.3968
  14-  1s  -5408.4248  2s   -609.8001  2p   -511.3968
  15-  1s  -5408.4246  2s   -609.7999  2p   -511.3966
  16-  1s  -5408.4247  2s   -609.7999  2p   -511.3967
  17-  1s -37399.1299  2s  -5940.4199  2p  -5335.0773  3s  -1258.6863  3p  -1063.2983
       3d   -780.4744  4s   -244.0738  4p   -180.2605  4d    -86.7745
  18-  1s -37399.1300  2s  -5940.4200  2p  -5335.0774  3s  -1258.6864  3p  -1063.2984
       3d   -780.4745  4s   -244.0739  4p   -180.2605  4d    -86.7746
  19-  1s -37399.1300  2s  -5940.4200  2p  -5335.0774  3s  -1258.6864  3p  -1063.2984
       3d   -780.4745  4s   -244.0739  4p   -180.2605  4d    -86.7746
  20-  1s -37399.1301  2s  -5940.4201  2p  -5335.0775  3s  -1258.6865  3p  -1063.2984
       3d   -780.4746  4s   -244.0740  4p   -180.2606  4d    -86.7747
  21-  1s -37400.0889  2s  -5941.3705  2p  -5336.0294  3s  -1259.6183  3p  -1064.2303
       3d   -781.4085  4s   -244.9727  4p   -181.1565  4d    -87.6645
  22-  1s -37400.0890  2s  -5941.3706  2p  -5336.0294  3s  -1259.6184  3p  -1064.2304
       3d   -781.4086  4s   -244.9728  4p   -181.1566  4d    -87.6646
  23-  1s -37400.0889  2s  -5941.3705  2p  -5336.0294  3s  -1259.6183  3p  -1064.2303
       3d   -781.4085  4s   -244.9727  4p   -181.1565  4d    -87.6646
  24-  1s -37400.0890  2s  -5941.3705  2p  -5336.0294  3s  -1259.6183  3p  -1064.2303
       3d   -781.4086  4s   -244.9728  4p   -181.1566  4d    -87.6646
```

A level's depth is the highest filled level less its own energy:

| Site | Shell | Depth in r²SCAN (eV) | Depth in LAK (eV) |
| --- | --- | --- | --- |
| N1 | 1s | 386.241 | 386.600 |
| N2 | 1s | 385.709 | 386.078 |
| N3 | 1s | 385.750 | 386.108 |
| V1 | 2p | 512.668 | 517.243 |
| Ba1 | 3d | 779.054 | 786.320 |
| Ba2 | 3d | 779.958 | 787.255 |

Its holes are made in a supercell of 72 atoms, in which a hole's images lie at least 10.5 Å away. The electron leaves the cell, whose charge a uniform background cancels.

The charge's images are screened by the electrons' permittivity, which r²SCAN gives, for independent particles and at zero frequency, as:

```
  frequency dependent      REAL DIELECTRIC FUNCTION (independent particle, no local field effects) density-density
     E(ev)        X           Y           Z          XY          YZ          ZX
  --------------------------------------------------------------------------------------------------------------
    0.000000    7.021046    7.265708    7.482517    0.000000   -0.000000    0.000000
```

With it, Ewald's sum for a point charge in this supercell gives 0.255 eV, which the images have taken off the hole's energy and is added back.

A hole in N1's 1s shell, on a 3×3×2 mesh. The settings with the hole are below, and then the last cycles without it and with it.

```
ENCUT = 450
LREAL = Auto
NBANDS = 287
ISMEAR = 0
SIGMA = 0.03
METAGGA = R2SCAN
ICORELEVEL = 2
CLNT = 1
CLN = 1
CLL = 0
CLZ = 1
NELECT = 552.0

       N       E                     dE             d eps       ncg     rms          rms(c)
DAV:   9    -0.122292595168E+04    0.13688E-04   -0.10594E-03  4928   0.986E-02    0.838E-02
DAV:  10    -0.122292595090E+04    0.78069E-06   -0.46905E-04  4344   0.565E-02
   1 F= -.12229260E+04 E0= -.12229260E+04  d E =-.107071E-22
the core state eigenenergies are
   1-  1s   -383.4389

       N       E                     dE             d eps       ncg     rms          rms(c)
DAV:  14    -0.131091923186E+04    0.14953E-03   -0.21079E-03  5672   0.910E-02    0.722E-02
DAV:  15    -0.131091924768E+04   -0.15821E-04   -0.25729E-04  3616   0.445E-02
   1 F= -.13109192E+04 E0= -.13109192E+04  d E =-.101864E-28
```

VASP's list of core levels for the supercell without the hole has it at -383.4389 eV. So the hole adds (-1310.919) − (-1222.926) + (-383.439) + 0.255 = -471.178 eV to the level's depth.

A hole in N2's 1s shell, on a 3×3×2 mesh. The settings with the hole are below, and then the last cycles without it and with it.

```
ENCUT = 450
LREAL = Auto
NBANDS = 287
ISMEAR = 0
SIGMA = 0.03
METAGGA = R2SCAN
ICORELEVEL = 2
CLNT = 1
CLN = 1
CLL = 0
CLZ = 1
NELECT = 552.0

       N       E                     dE             d eps       ncg     rms          rms(c)
DAV:  10    -0.122292711085E+04   -0.42018E-04   -0.13146E-03  6208   0.948E-02    0.551E-02
DAV:  11    -0.122292710275E+04    0.81042E-05   -0.14886E-04  3664   0.490E-02
   1 F= -.12229271E+04 E0= -.12229271E+04  d E =-.186869E-21
the core state eigenenergies are
   1-  1s   -382.8984

       N       E                     dE             d eps       ncg     rms          rms(c)
DAV:  15    -0.131147604119E+04   -0.78770E-04   -0.14879E-03  6968   0.955E-02    0.135E-01
DAV:  16    -0.131147597363E+04    0.67563E-04   -0.40796E-04  5168   0.491E-02
   1 F= -.13114760E+04 E0= -.13114760E+04  d E =-.930502E-21
```

VASP's list of core levels for the supercell without the hole has it at -382.8984 eV. So the hole adds (-1311.476) − (-1222.927) + (-382.898) + 0.255 = -471.193 eV to the level's depth.

A hole in N3's 1s shell, on a 3×3×2 mesh. The settings with the hole are below, and then the last cycles without it and with it.

```
ENCUT = 450
LREAL = Auto
NBANDS = 287
ISMEAR = 0
SIGMA = 0.03
METAGGA = R2SCAN
ICORELEVEL = 2
CLNT = 1
CLN = 1
CLL = 0
CLZ = 1
NELECT = 552.0

       N       E                     dE             d eps       ncg     rms          rms(c)
DAV:  10    -0.122292766889E+04   -0.56715E-04   -0.15108E-03  6264   0.104E-01    0.759E-02
DAV:  11    -0.122292765557E+04    0.13321E-04   -0.25076E-04  4528   0.529E-02
   1 F= -.12229277E+04 E0= -.12229277E+04  d E =-.527296E-22
the core state eigenenergies are
   1-  1s   -382.9387

       N       E                     dE             d eps       ncg     rms          rms(c)
DAV:  15    -0.131145998133E+04    0.30022E-03   -0.83705E-04  6176   0.674E-02    0.111E-01
DAV:  16    -0.131145994295E+04    0.38377E-04   -0.10260E-04  3752   0.289E-02
   1 F= -.13114599E+04 E0= -.13114599E+04  d E =-.693232E-21
```

VASP's list of core levels for the supercell without the hole has it at -382.9387 eV. So the hole adds (-1311.460) − (-1222.928) + (-382.939) + 0.255 = -471.216 eV to the level's depth.

A hole in V1's 2p shell, on a 3×3×2 mesh. The settings with the hole are below, and then the last cycles without it and with it.

```
ENCUT = 450
LREAL = Auto
NBANDS = 288
ISMEAR = 0
SIGMA = 0.03
NELECT = 554.0
METAGGA = R2SCAN
ICORELEVEL = 2
CLNT = 2
CLN = 2
CLL = 1
CLZ = 1

       N       E                     dE             d eps       ncg     rms          rms(c)
DAV:   9    -0.122505660578E+04    0.28813E-05   -0.14157E-03  7416   0.131E-01    0.927E-02
DAV:  10    -0.122505661660E+04   -0.10820E-04   -0.54665E-04  6208   0.901E-02
   1 F= -.12250566E+04 E0= -.12250566E+04  d E =-.303312E-37
the core state eigenenergies are
  37-  1s  -5402.4923  2s   -608.5924  2p   -509.7550

       N       E                     dE             d eps       ncg     rms          rms(c)
DAV:  15    -0.151573919092E+04    0.15460E-03   -0.24519E-03  7776   0.220E-01    0.119E-01
DAV:  16    -0.151573913617E+04    0.54759E-04   -0.16184E-04  3800   0.567E-02
   1 F= -.15157391E+04 E0= -.15157391E+04  d E =-.787884E-12
```

VASP's list of core levels for the supercell without the hole has it at -509.7550 eV. So the hole adds (-1515.739) − (-1225.057) + (-509.755) + 0.255 = -800.183 eV to the level's depth.

A hole in Ba1's 3d shell, on a 3×3×2 mesh. The settings with the hole are below, and then the last cycles without it and with it.

```
ENCUT = 450
LREAL = Auto
NBANDS = 287
ISMEAR = 0
SIGMA = 0.03
METAGGA = R2SCAN
ICORELEVEL = 2
CLNT = 3
CLN = 3
CLL = 2
CLZ = 1
NELECT = 552.0

       N       E                     dE             d eps       ncg     rms          rms(c)
DAV:  10    -0.122441434027E+04   -0.12536E-03   -0.19622E-03  7248   0.110E-01    0.853E-02
DAV:  11    -0.122441431554E+04    0.24733E-04   -0.42152E-04  5376   0.741E-02
   1 F= -.12244143E+04 E0= -.12244143E+04  d E =-.125458E-22
the core state eigenenergies are
  49-  1s -37375.8132  2s  -5928.2221  2p  -5321.6735  3s  -1255.4933  3p  -1059.8759
       3d   -776.1409  4s   -243.6521  4p   -179.9480  4d    -86.9278

       N       E                     dE             d eps       ncg     rms          rms(c)
DAV:  69    -0.125662842073E+04   -0.15767E-02   -0.18289E-04  3936   0.450E-02    0.191E+00
DAV:  70    -0.125662847668E+04   -0.55950E-04   -0.11762E-04  3464   0.280E-02
   1 F= -.12566285E+04 E0= -.12566285E+04  d E =-.269003E-12
```

VASP's list of core levels for the supercell without the hole has it at -776.1409 eV. So the hole adds (-1256.628) − (-1224.414) + (-776.141) + 0.255 = -808.100 eV to the level's depth.

The hole in Ba2 gave nothing, since the electrons didn't settle.

A site of Ba has no hole and is too unlike any that has, so Ba's line isn't given.

| Site | Depth (eV) | Hole taken from | What it adds (eV) | Sum (eV) |
| --- | --- | --- | --- | --- |
| N1 | 386.241 | N1 | -471.178 | -84.936 |
| N2 | 385.709 | N2 | -471.193 | -85.483 |
| N3 | 385.750 | N3 | -471.216 | -85.467 |
| V1 | 512.668 | V1 | -800.183 | -287.515 |

### VN, a competing phase

Within 0.02 Å its space group is P-6m2, and its cell of 2 atoms has these vectors in Å, which fix x, y and z: a₁ = (0.0000, 0.0000, 2.6305); a₂ = (2.7228, 0.0000, 0.0000); a₃ = (-1.3614, 2.3580, 0.0000). Each atom's number in VASP's tables for this cell (a supercell has its own), its site and its fractional coordinates are:

```
  1 N1    0.50000 0.00000 0.00000
  2 V1    0.00000 0.33333 0.66667
```

| Site | Atoms in the cell | Neighbours (within 1.2 times either atom's nearest, as they are or scaled by covalent radii, with no atom but hydrogen between; a cation among anions lists only those) |
| --- | --- | --- |
| N1 | 1 | 6 V at 2.05 Å |
| V1 | 1 | 6 N at 2.05 Å |

The ground state in r²SCAN, on a 13×14×14 mesh, where the Fermi level is at 12.2309 eV. Its core levels, by atom, are:

```
       N       E                     dE             d eps       ncg     rms          rms(c)
DAV:  14    -0.279931112345E+02    0.33853E-07   -0.70027E-08  2960   0.991E-03
   1 F= -.27993111E+02 E0= -.27992611E+02  d E =-.999613E-03

the core state eigenenergies are
   1-  1s   -375.8440
   2-  1s  -5394.4438  2s   -600.2839  2p   -501.4677
```

The ground state in LAK, on a 13×14×14 mesh, where the Fermi level is at 12.5662 eV. Its core levels, by atom, are:

```
       N       E                     dE             d eps       ncg     rms          rms(c)
DAV:  10    -0.137483592012E+02   -0.50429E-07   -0.10740E-06  6216   0.412E-02
   1 F= -.13748359E+02 E0= -.13747964E+02  d E =-.789918E-03

the core state eigenenergies are
   1-  1s   -376.0214
   2-  1s  -5403.0597  2s   -604.2064  2p   -505.8187
```

A level's depth is the Fermi level less its own energy:

| Site | Shell | Depth in r²SCAN (eV) | Depth in LAK (eV) |
| --- | --- | --- | --- |
| N1 | 1s | 388.075 | 388.588 |
| V1 | 2p | 513.699 | 518.385 |

Its holes are made in a supercell of 60 atoms, in which a hole's images lie at least 8.3 Å away. It has no gap, so the electron stays in the cell, at the Fermi level.

A hole in N1's 1s shell, on a 4×4×5 mesh. The settings with the hole are below, and then the last cycles without it and with it.

```
ENCUT = 450
LREAL = Auto
NBANDS = 267
ISMEAR = 0
SIGMA = 0.1
METAGGA = R2SCAN
ICORELEVEL = 2
CLNT = 1
CLN = 1
CLL = 0
CLZ = 1
NELECT = 481.0

       N       E                     dE             d eps       ncg     rms          rms(c)
DAV:  11    -0.777547529684E+03    0.39654E-04   -0.82868E-04 26892   0.112E-01    0.385E-02
DAV:  12    -0.777547527426E+03    0.22581E-05   -0.83903E-05 15048   0.509E-02
   1 F= -.77754753E+03 E0= -.77753163E+03  d E =-.317943E-01
the core state eigenenergies are
   1-  1s   -379.7765

       N       E                     dE             d eps       ncg     rms          rms(c)
DAV:  16    -0.860728770241E+03   -0.21479E-04   -0.10575E-03 26640   0.105E-01    0.598E-02
DAV:  17    -0.860728749924E+03    0.20317E-04   -0.12549E-04 15372   0.442E-02
   1 F= -.86072875E+03 E0= -.86071420E+03  d E =-.290968E-01
```

VASP's list of core levels for the supercell without the hole has it at -379.7765 eV, and that run has its Fermi level at 8.3422 eV. So the hole adds (-860.714) − (-777.532) + (-379.776) − (8.342) = -471.301 eV to the level's depth.

A hole in V1's 2p shell, on a 4×4×5 mesh. The settings with the hole are below, and then the last cycles without it and with it.

```
ENCUT = 450
LREAL = Auto
NBANDS = 268
ISMEAR = 0
SIGMA = 0.1
NELECT = 483.0
METAGGA = R2SCAN
ICORELEVEL = 2
CLNT = 2
CLN = 2
CLL = 1
CLZ = 1

       N       E                     dE             d eps       ncg     rms          rms(c)
DAV:  11    -0.779621443490E+03    0.14178E-03   -0.26530E-03 32440   0.224E-01    0.827E-02
DAV:  12    -0.779621422054E+03    0.21437E-04   -0.51743E-04 22220   0.105E-01
   1 F= -.77962142E+03 E0= -.77960555E+03  d E =-.317473E-01
the core state eigenenergies are
  31-  1s  -5398.2124  2s   -604.0752  2p   -505.2560

       N       E                     dE             d eps       ncg     rms          rms(c)
DAV:  15    -0.106718340783E+04    0.21026E-03   -0.13472E-03 32176   0.169E-01    0.991E-02
DAV:  16    -0.106718337602E+04    0.31818E-04   -0.32620E-04 20724   0.554E-02
   1 F= -.10671834E+04 E0= -.10671682E+04  d E =-.304149E-01
```

VASP's list of core levels for the supercell without the hole has it at -505.2560 eV, and that run has its Fermi level at 8.4172 eV. So the hole adds (-1067.168) − (-779.606) + (-505.256) − (8.417) = -801.236 eV to the level's depth.

| Site | Depth (eV) | Hole taken from | What it adds (eV) | Sum (eV) |
| --- | --- | --- | --- | --- |
| N1 | 388.075 | N1 | -471.301 | -83.226 |
| V1 | 513.699 | V1 | -801.236 | -287.537 |

### Shifts

The mean of N's sums in Ba2VN3, weighted by atoms, is -85.295 eV. So N1's line lies at -84.315 − (-85.295) = +0.98 eV from it. The column without the hole is the same difference of the depths alone, and the error bar is how much that changes in LAK.

| Element | Reference | Mean of its sums (eV) |
| --- | --- | --- |
| N | Ba2VN3 | -85.295 |
| V | Ba2VN3 | -287.515 |
| Se | BaSe | -47.220 |

| Line | Phase | Site | Atoms | Reference | Shift (eV) | That shell's level, without the hole (eV) | Own hole |
| --- | --- | --- | --- | --- | --- | --- | --- |
| N 1s | S1 | N1 | 2 | Ba2VN3 | +0.98 ± 0.02 | +0.99 | no |
| N 1s | S1 | N2 | 2 | Ba2VN3 | +1.26 ± 0.03 | +1.26 | yes |
| N 1s | Ba2VN3 | N1 | 4 | Ba2VN3 | +0.36 ± <0.01 | +0.34 | yes |
| N 1s | Ba2VN3 | N2 | 4 | Ba2VN3 | -0.19 ± 0.01 | -0.19 | yes |
| N 1s | Ba2VN3 | N3 | 4 | Ba2VN3 | -0.17 ± <0.01 | -0.15 | yes |
| N 1s | VN | N1 | 1 | Ba2VN3 | +2.07 ± 0.15 | +2.17 | yes |
| V 2p | S1 | V1 | 2 | Ba2VN3 | -0.13 ± 0.10 | +0.78 | yes |
| V 2p | VN | V1 | 1 | Ba2VN3 | -0.02 ± 0.11 | +1.03 | yes |
| Se 3d | S1 | Se1 | 2 | BaSe | +1.86 ± 0.03 | +1.88 | no |
| Se 3d | S1 | Se2 | 2 | BaSe | +1.93 ± 0.04 | +2.09 | yes |
| Se 3d | S1 | Se3 | 2 | BaSe | +1.67 ± 0.03 | +1.69 | no |
| Se 3d | S1 | Se4 | 2 | BaSe | +1.87 ± 0.03 | +1.89 | yes |

The spacing of two elements' lines needs no valence top, and no correction for images while both holes stay compact, so its change from a competing phase is the surer mark. Its error bar is how much the same change, taken from the depths alone, differs in LAK.

| Lines | Phase | Competing phase | Difference of the mean sums (eV) | The same in the competing phase (eV) | Change (eV) |
| --- | --- | --- | --- | --- | --- |
| V 2p − N 1s | S1 | Ba2VN3 | -203.468 | -202.220 | -1.25 ± 0.07 |
| V 2p − N 1s | S1 | VN | -203.468 | -204.311 | +0.84 ± 0.03 |

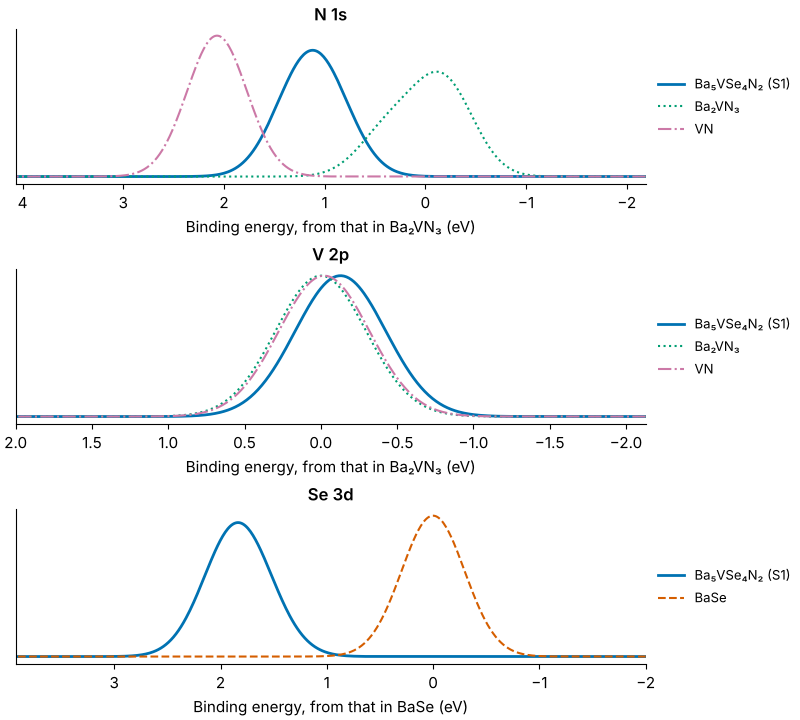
The core-level photoemission lines of Ba5VSe4N2 (S1) and of its competing phases, with a core hole, in r²SCAN+U (with no U in Ba2VN3 and VN). Each crystal's energies are counted from its own valence top, or Fermi level if it has no gap, so unless both are metals, an offset between two crystals' lines includes the difference between those zeros. Each panel's zero is the mean line of the phase that its axis names. Lines are drawn 0.7 eV wide, without spin–orbit partners or satellites.


Each is the whole time from the start to the converged result. Like runs can differ several times over from one machine to another.

```
```

## Valence photoemission of Ba5VSe4N2, polymorph S1

An X-ray ejects a valence electron from close to a nucleus, where its orbital is much as in the free atom. So the spectrum is the density of filled states, with each element's s, p, d and f parts weighted by that atomic shell's cross-section: I(E) = Σ (σ/s) × D(E), with s the share that is explained below. The weights fall at different rates as the photons harden, so two photon energies tell the orbitals apart.

The states are from r²SCAN+U, at a cutoff of 500 eV, on the structure that r²SCAN+rVV10 relaxed, and are repeated in LAK, a meta-GGA of another design, for an error bar. Their energies are Kohn–Sham levels, which put localised bands at too small a binding energy. Spin–orbit splitting, satellites, lifetimes and the angle of emission are left out. Spectra are broadened to 0.6 eV at half height.

A cross-section is for a whole electron, while D(E) counts only the part of each state that lies inside the atoms' spheres. So each cross-section is divided by the share of the free atom's orbital that lies inside the same sphere. That is rough where the share is small, as for a cation's empty outer shells.

Nothing bound by more than 34 eV is shown.

Polymorph S1 has the space group P21 and 24 atoms in its cell. Taken as metals: VN.

Spins in S1 are parallel (ferromagnetic), the lowest order found in this cell. U − J is 1.8 eV on V (set by HSE06's moment), in r²SCAN and LAK alike. The orbitals' filling isn't controlled, so a shell that can be filled in several ways need not be in the lowest, or in the same one in every run. There is no Hubbard U in Ba2VN3 and VN, since metals and phases without spin get none, so a comparison between a phase with it and one without mixes two methods, which ± leaves out.

For reference, BaSe, Ba2VN3 and VN are relaxed in the same way and put through the same calculation, but for the U. They made up the lowest mixture of competing phases at 0 K in the learned potential of the structure search. DFT may favour another mixture, so a sample that split could hold other phases, with other spectra.

The cross-sections are calculated for free atoms in their ground configurations, in the Hartree–Fock–Slater model, without relativity. For each electron of a shell l they are σ = (4π²αω/3)[l R(l − 1)² + (l + 1) R(l + 1)²]/(2l + 1), with R the radial dipole integral to the continuum. Each orbital is given the cross-section of the element's outermost shell of that kind. Where the filled s or p shell beneath is in the valence too, states within 6 eV of that deep band's peak are given the deep shell's cross-section instead. A d or f part with no such shell in the valence is mostly the neighbours' tails, and gets no weight.

| Shell | Level in the free atom (eV) | Barns per electron at 1.5 keV | Barns per electron at 6 keV | Radius set for the sphere (Å) | Share inside it |
| --- | --- | --- | --- | --- | --- |
| N 2s | -23.1 | 576 | 10.3 | 0.85 | 0.757 |
| N 2p | -11.5 | 28.1 | 0.124 | 0.85 | 0.681 |
| V 4s | -6.6 | 262 | 11.9 | 1.45 | 0.361 |
| V 4p | -3.5 | 66.4 | 1 | 1.45 | 0.122 |
| V 3d | -9.8 | 137 | 0.454 | 1.45 | 0.957 |
| Se 4s | -20.4 | 1070 | 63.6 | 1.2 | 0.805 |
| Se 4p | -9.6 | 695 | 18 | 1.2 | 0.602 |
| Ba 6s | -4.5 | 146 | 10.2 | 1.45 | 0.0748 |
| Ba 5s | -36.0 | 1490 | 103 | 1.45 | 0.961 |
| Ba 6p | -2.7 | 70.7 | 3.51 | 1.45 | 0.0259 |
| Ba 5p | -22.9 | 1370 | 68.1 | 1.45 | 0.907 |
| Ba 5d | -4.9 | 552 | 9.43 | 1.45 | 0.538 |

### Ba5VSe4N2, polymorph S1

In r²SCAN+U, on a 4×4×2 mesh, the highest filled level is at 4.6939 eV. The settings and the last cycles are below, and then, as a sample of VASP's projections, those of the highest filled band of spin up at the first k-point. The atoms are 4 N, 2 V, 8 Se, 10 Ba, in that order.

```
ENCUT = 500
ISMEAR = 0
SIGMA = 0.03
ISPIN = 2
LDAU = True
LDAUL = -1 2 -1 -1
LDAUU = 0.0 1.8 0.0 0.0
METAGGA = R2SCAN
LORBIT = 1
RWIGS = 0.85 1.45 1.2 1.45

       N       E                     dE             d eps       ncg     rms          rms(c)
DAV:  20    -0.503711740541E+03   -0.56960E-04   -0.10918E-03 13944   0.129E-01    0.424E-02
DAV:  21    -0.503711759144E+03   -0.18604E-04   -0.18393E-04 10976   0.799E-02
   1 F= -.50371176E+03 E0= -.50371176E+03  d E =-.101894E-30  mag=     2.0000

band    98 # energy    4.57561428 # occ.  1.00000000
ion      s     py     pz     px    dxy    dyz    dz2    dxz  x2-y2  fy3x2   fxyz   fyz2    fz3   fxz2   fzx2    fx3    tot
    1  0.000  0.005  0.000  0.000  0.000  0.000  0.000  0.000  0.000  0.000  0.000  0.000  0.000  0.000  0.000  0.000  0.006
    2  0.001  0.000  0.000  0.001  0.000  0.001  0.000  0.000  0.001  0.000  0.000  0.000  0.000  0.000  0.000  0.000  0.004
    3  0.001  0.000  0.000  0.001  0.000  0.001  0.000  0.000  0.001  0.000  0.000  0.000  0.000  0.000  0.000  0.000  0.004
    4  0.000  0.005  0.000  0.000  0.000  0.000  0.000  0.000  0.000  0.000  0.000  0.000  0.000  0.000  0.000  0.000  0.006
    5  0.000  0.004  0.000  0.000  0.213  0.090  0.001  0.000  0.003  0.000  0.000  0.000  0.000  0.000  0.000  0.000  0.312
    6  0.000  0.004  0.000  0.000  0.213  0.090  0.001  0.000  0.003  0.000  0.000  0.000  0.000  0.000  0.000  0.000  0.312
    7  0.000  0.003  0.000  0.000  0.000  0.000  0.000  0.000  0.000  0.000  0.000  0.000  0.000  0.000  0.000  0.000  0.003
    8  0.000  0.037  0.000  0.000  0.000  0.002  0.000  0.000  0.000  0.000  0.000  0.000  0.000  0.000  0.000  0.000  0.039
    9  0.000  0.037  0.000  0.000  0.000  0.002  0.000  0.000  0.000  0.000  0.000  0.000  0.000  0.000  0.000  0.000  0.039
   10  0.000  0.003  0.000  0.000  0.000  0.000  0.000  0.000  0.000  0.000  0.000  0.000  0.000  0.000  0.000  0.000  0.003
   11  0.000  0.000  0.000  0.000  0.000  0.000  0.000  0.000  0.000  0.000  0.000  0.000  0.000  0.000  0.000  0.000  0.000
   12  0.000  0.000  0.000  0.000  0.000  0.000  0.000  0.000  0.000  0.000  0.000  0.000  0.000  0.000  0.000  0.000  0.000
   13  0.000  0.000  0.000  0.000  0.000  0.000  0.000  0.000  0.000  0.000  0.000  0.000  0.000  0.000  0.000  0.000  0.000
   14  0.000  0.000  0.000  0.000  0.000  0.000  0.000  0.000  0.000  0.000  0.000  0.000  0.000  0.000  0.000  0.000  0.000
   15  0.000  0.000  0.000  0.000  0.000  0.001  0.000  0.000  0.000  0.000  0.000  0.000  0.000  0.000  0.000  0.000  0.002
   16  0.000  0.000  0.000  0.000  0.000  0.000  0.000  0.000  0.000  0.000  0.000  0.000  0.000  0.000  0.000  0.000  0.000
   17  0.000  0.000  0.000  0.000  0.000  0.000  0.000  0.000  0.000  0.000  0.000  0.000  0.000  0.000  0.000  0.000  0.000
   18  0.000  0.000  0.000  0.000  0.000  0.001  0.000  0.000  0.000  0.000  0.000  0.000  0.000  0.000  0.000  0.000  0.002
   19  0.000  0.001  0.000  0.000  0.001  0.006  0.000  0.000  0.000  0.001  0.000  0.001  0.000  0.000  0.000  0.000  0.009
   20  0.000  0.001  0.000  0.000  0.001  0.006  0.000  0.000  0.000  0.001  0.000  0.001  0.000  0.000  0.000  0.000  0.009
   21  0.000  0.000  0.000  0.000  0.000  0.000  0.000  0.000  0.000  0.000  0.000  0.000  0.000  0.000  0.000  0.000  0.000
   22  0.000  0.000  0.000  0.000  0.001  0.002  0.000  0.000  0.000  0.000  0.000  0.000  0.000  0.000  0.000  0.000  0.003
   23  0.000  0.000  0.000  0.000  0.001  0.002  0.000  0.000  0.000  0.000  0.000  0.000  0.000  0.000  0.000  0.000  0.003
   24  0.000  0.000  0.000  0.000  0.000  0.000  0.000  0.000  0.000  0.000  0.000  0.000  0.000  0.000  0.000  0.000  0.000
tot    0.002  0.103  0.001  0.002  0.429  0.205  0.002  0.000  0.008  0.002  0.001  0.002  0.000  0.000  0.000  0.000  0.757
```

In LAK+U, on a 4×4×2 mesh, the highest filled level is at 4.8650 eV. The settings and the last cycles are below, and then, as a sample of VASP's projections, those of the highest filled band of spin up at the first k-point. The atoms are 4 N, 2 V, 8 Se, 10 Ba, in that order.

```
ENCUT = 500
ISMEAR = 0
SIGMA = 0.03
ISPIN = 2
LDAU = True
LDAUL = -1 2 -1 -1
LDAUU = 0.0 1.8 0.0 0.0
METAGGA = LAK
LORBIT = 1
RWIGS = 0.85 1.45 1.2 1.45

       N       E                     dE             d eps       ncg     rms          rms(c)
DAV:  27     0.396319072522E+03   -0.33834E-04   -0.38902E-04  9608   0.939E-02    0.242E-02
DAV:  28     0.396319062122E+03   -0.10400E-04   -0.70261E-05  7928   0.689E-02
   1 F= 0.39631906E+03 E0= 0.39631906E+03  d E =-.161188E-51  mag=     2.0000

band    98 # energy    4.78166554 # occ.  1.00000000
ion      s     py     pz     px    dxy    dyz    dz2    dxz  x2-y2  fy3x2   fxyz   fyz2    fz3   fxz2   fzx2    fx3    tot
    1  0.000  0.007  0.000  0.000  0.000  0.000  0.000  0.000  0.000  0.000  0.000  0.000  0.000  0.000  0.000  0.000  0.007
    2  0.001  0.000  0.001  0.002  0.000  0.001  0.000  0.000  0.001  0.000  0.000  0.000  0.000  0.000  0.000  0.000  0.005
    3  0.001  0.000  0.001  0.002  0.000  0.001  0.000  0.000  0.001  0.000  0.000  0.000  0.000  0.000  0.000  0.000  0.005
    4  0.000  0.007  0.000  0.000  0.000  0.000  0.000  0.000  0.000  0.000  0.000  0.000  0.000  0.000  0.000  0.000  0.007
    5  0.000  0.004  0.000  0.000  0.212  0.093  0.001  0.000  0.005  0.000  0.000  0.000  0.000  0.000  0.000  0.000  0.317
    6  0.000  0.004  0.000  0.000  0.212  0.093  0.001  0.000  0.005  0.000  0.000  0.000  0.000  0.000  0.000  0.000  0.317
    7  0.000  0.002  0.000  0.000  0.000  0.000  0.000  0.000  0.000  0.000  0.000  0.000  0.000  0.000  0.000  0.000  0.003
    8  0.000  0.033  0.001  0.000  0.000  0.002  0.000  0.000  0.000  0.000  0.000  0.000  0.000  0.000  0.000  0.000  0.036
    9  0.000  0.033  0.001  0.000  0.000  0.002  0.000  0.000  0.000  0.000  0.000  0.000  0.000  0.000  0.000  0.000  0.036
   10  0.000  0.002  0.000  0.000  0.000  0.000  0.000  0.000  0.000  0.000  0.000  0.000  0.000  0.000  0.000  0.000  0.003
   11  0.000  0.000  0.000  0.000  0.000  0.000  0.000  0.000  0.000  0.000  0.000  0.000  0.000  0.000  0.000  0.000  0.000
   12  0.000  0.000  0.000  0.000  0.000  0.000  0.000  0.000  0.000  0.000  0.000  0.000  0.000  0.000  0.000  0.000  0.000
   13  0.000  0.000  0.000  0.000  0.000  0.000  0.000  0.000  0.000  0.000  0.000  0.000  0.000  0.000  0.000  0.000  0.000
   14  0.000  0.000  0.000  0.000  0.000  0.000  0.000  0.000  0.000  0.000  0.000  0.000  0.000  0.000  0.000  0.000  0.000
   15  0.000  0.000  0.000  0.000  0.000  0.001  0.000  0.000  0.000  0.000  0.000  0.000  0.000  0.000  0.000  0.000  0.002
   16  0.000  0.000  0.000  0.000  0.000  0.000  0.000  0.000  0.000  0.000  0.000  0.000  0.000  0.000  0.000  0.000  0.000
   17  0.000  0.000  0.000  0.000  0.000  0.000  0.000  0.000  0.000  0.000  0.000  0.000  0.000  0.000  0.000  0.000  0.000
   18  0.000  0.000  0.000  0.000  0.000  0.001  0.000  0.000  0.000  0.000  0.000  0.000  0.000  0.000  0.000  0.000  0.002
   19  0.000  0.001  0.000  0.000  0.001  0.006  0.000  0.000  0.000  0.001  0.000  0.000  0.000  0.000  0.000  0.000  0.009
   20  0.000  0.001  0.000  0.000  0.001  0.006  0.000  0.000  0.000  0.001  0.000  0.000  0.000  0.000  0.000  0.000  0.009
   21  0.000  0.000  0.000  0.000  0.000  0.000  0.000  0.000  0.000  0.000  0.000  0.000  0.000  0.000  0.000  0.000  0.000
   22  0.000  0.000  0.000  0.000  0.001  0.002  0.000  0.000  0.000  0.000  0.000  0.000  0.000  0.000  0.000  0.000  0.003
   23  0.000  0.000  0.000  0.000  0.001  0.002  0.000  0.000  0.000  0.000  0.000  0.000  0.000  0.000  0.000  0.000  0.003
   24  0.000  0.000  0.000  0.000  0.000  0.000  0.000  0.000  0.000  0.000  0.000  0.000  0.000  0.000  0.000  0.000  0.000
tot    0.002  0.098  0.003  0.005  0.427  0.209  0.003  0.001  0.012  0.002  0.001  0.002  0.000  0.000  0.000  0.000  0.765
```

The filled states of r²SCAN+U, per eV and atom, summed from VASP's projections with a Gaussian of standard deviation 0.15 eV, and the two spectra in barns per eV and atom, are below. Rows with next to no filled states are left out.

| Binding energy (eV) | N s | N p | V s | V p | V d | V f | Se s | Se p | Ba s | Ba p | Ba d | Ba f | At 1.5 keV | At 6 keV |
| --- | --- | --- | --- | --- | --- | --- | --- | --- | --- | --- | --- | --- | --- | --- |
| -0.4 | 0.000 | 0.000 | 0.000 | 0.000 | 0.001 | 0.000 | 0.000 | 0.000 | 0.000 | 0.000 | 0.000 | 0.000 | 3.93 | 0.0734 |
| -0.2 | 0.000 | 0.002 | 0.001 | 0.001 | 0.023 | 0.000 | 0.000 | 0.001 | 0.000 | 0.000 | 0.001 | 0.000 | 12.1 | 0.222 |
| 0.0 | 0.000 | 0.006 | 0.003 | 0.004 | 0.091 | 0.000 | 0.000 | 0.005 | 0.000 | 0.001 | 0.003 | 0.001 | 21.3 | 0.384 |
| 0.2 | 0.000 | 0.005 | 0.002 | 0.003 | 0.100 | 0.000 | 0.000 | 0.006 | 0.000 | 0.001 | 0.003 | 0.000 | 22 | 0.387 |
| 0.4 | 0.000 | 0.001 | 0.001 | 0.001 | 0.036 | 0.000 | 0.000 | 0.002 | 0.000 | 0.000 | 0.001 | 0.000 | 13.5 | 0.231 |
| 0.6 | 0.000 | 0.000 | 0.000 | 0.000 | 0.004 | 0.000 | 0.000 | 0.000 | 0.000 | 0.000 | 0.000 | 0.000 | 5 | 0.0843 |
| 1.0 | 0.000 | 0.001 | 0.000 | 0.000 | 0.000 | 0.000 | 0.000 | 0.000 | 0.000 | 0.000 | 0.000 | 0.000 | 3.8 | 0.102 |
| 1.2 | 0.000 | 0.007 | 0.000 | 0.001 | 0.000 | 0.000 | 0.000 | 0.002 | 0.000 | 0.000 | 0.000 | 0.000 | 16.6 | 0.461 |
| 1.4 | 0.000 | 0.048 | 0.000 | 0.004 | 0.002 | 0.003 | 0.000 | 0.014 | 0.000 | 0.002 | 0.004 | 0.001 | 51 | 1.44 |
| 1.6 | 0.000 | 0.134 | 0.001 | 0.013 | 0.006 | 0.008 | 0.000 | 0.052 | 0.000 | 0.008 | 0.011 | 0.002 | 111 | 3.18 |
| 1.8 | 0.000 | 0.121 | 0.000 | 0.011 | 0.006 | 0.007 | 0.000 | 0.101 | 0.000 | 0.012 | 0.011 | 0.003 | 203 | 5.87 |
| 2.0 | 0.000 | 0.058 | 0.000 | 0.005 | 0.011 | 0.003 | 0.000 | 0.183 | 0.000 | 0.016 | 0.009 | 0.003 | 367 | 10.6 |
| 2.2 | 0.000 | 0.099 | 0.002 | 0.009 | 0.042 | 0.004 | 0.000 | 0.418 | 0.001 | 0.034 | 0.025 | 0.006 | 615 | 17.8 |
| 2.4 | 0.001 | 0.162 | 0.003 | 0.016 | 0.076 | 0.006 | 0.001 | 0.630 | 0.002 | 0.056 | 0.048 | 0.006 | 840 | 24.3 |
| 2.6 | 0.001 | 0.200 | 0.004 | 0.022 | 0.098 | 0.006 | 0.001 | 0.657 | 0.003 | 0.059 | 0.061 | 0.005 | 903 | 26 |
| 2.8 | 0.001 | 0.193 | 0.006 | 0.022 | 0.105 | 0.005 | 0.001 | 0.512 | 0.004 | 0.041 | 0.056 | 0.003 | 798 | 22.8 |
| 3.0 | 0.001 | 0.135 | 0.006 | 0.016 | 0.092 | 0.003 | 0.001 | 0.376 | 0.007 | 0.027 | 0.037 | 0.002 | 642 | 18.4 |
| 3.2 | 0.001 | 0.091 | 0.005 | 0.011 | 0.079 | 0.002 | 0.001 | 0.329 | 0.010 | 0.020 | 0.027 | 0.001 | 519 | 15 |
| 3.4 | 0.001 | 0.084 | 0.005 | 0.011 | 0.080 | 0.002 | 0.001 | 0.284 | 0.010 | 0.014 | 0.021 | 0.001 | 422 | 12.2 |
| 3.6 | 0.001 | 0.112 | 0.006 | 0.013 | 0.097 | 0.003 | 0.001 | 0.195 | 0.009 | 0.011 | 0.015 | 0.001 | 322 | 9.3 |
| 3.8 | 0.000 | 0.158 | 0.007 | 0.015 | 0.134 | 0.004 | 0.001 | 0.106 | 0.008 | 0.009 | 0.012 | 0.001 | 224 | 6.44 |
| 4.0 | 0.000 | 0.136 | 0.010 | 0.013 | 0.123 | 0.003 | 0.000 | 0.050 | 0.005 | 0.006 | 0.006 | 0.000 | 144 | 4.11 |
| 4.2 | 0.001 | 0.089 | 0.018 | 0.010 | 0.070 | 0.003 | 0.000 | 0.024 | 0.002 | 0.003 | 0.003 | 0.000 | 90.6 | 2.61 |
| 4.4 | 0.001 | 0.068 | 0.028 | 0.007 | 0.037 | 0.003 | 0.000 | 0.018 | 0.001 | 0.001 | 0.002 | 0.000 | 58 | 1.74 |
| 4.6 | 0.000 | 0.035 | 0.017 | 0.003 | 0.016 | 0.002 | 0.000 | 0.008 | 0.000 | 0.001 | 0.001 | 0.000 | 32.9 | 1.03 |
| 4.8 | 0.000 | 0.006 | 0.003 | 0.001 | 0.003 | 0.000 | 0.000 | 0.001 | 0.000 | 0.000 | 0.000 | 0.000 | 13.5 | 0.431 |
| 5.0 | 0.000 | 0.000 | 0.000 | 0.000 | 0.000 | 0.000 | 0.000 | 0.000 | 0.000 | 0.000 | 0.000 | 0.000 | 3.53 | 0.114 |
| 11.4 | 0.000 | 0.000 | 0.000 | 0.000 | 0.000 | 0.000 | 0.002 | 0.000 | 0.000 | 0.001 | 0.000 | 0.000 | 41.4 | 2.28 |
| 11.6 | 0.000 | 0.000 | 0.000 | 0.000 | 0.000 | 0.000 | 0.028 | 0.000 | 0.000 | 0.018 | 0.000 | 0.000 | 159 | 8.7 |
| 11.8 | 0.002 | 0.000 | 0.000 | 0.000 | 0.000 | 0.000 | 0.140 | 0.000 | 0.000 | 0.093 | 0.000 | 0.000 | 404 | 22.1 |
| 12.0 | 0.008 | 0.000 | 0.001 | 0.001 | 0.001 | 0.000 | 0.331 | 0.000 | 0.001 | 0.227 | 0.001 | 0.000 | 713 | 38.6 |
| 12.2 | 0.029 | 0.001 | 0.002 | 0.003 | 0.005 | 0.001 | 0.416 | 0.001 | 0.001 | 0.315 | 0.002 | 0.000 | 920 | 48.8 |
| 12.4 | 0.091 | 0.002 | 0.006 | 0.009 | 0.014 | 0.003 | 0.317 | 0.001 | 0.001 | 0.341 | 0.002 | 0.000 | 928 | 47.7 |
| 12.6 | 0.111 | 0.002 | 0.007 | 0.011 | 0.017 | 0.004 | 0.182 | 0.001 | 0.001 | 0.292 | 0.001 | 0.000 | 786 | 39.1 |
| 12.8 | 0.079 | 0.001 | 0.004 | 0.008 | 0.012 | 0.002 | 0.086 | 0.000 | 0.001 | 0.242 | 0.001 | 0.000 | 647 | 31.3 |
| 13.0 | 0.065 | 0.000 | 0.002 | 0.006 | 0.010 | 0.002 | 0.043 | 0.000 | 0.000 | 0.252 | 0.000 | 0.000 | 710 | 34.3 |
| 13.2 | 0.022 | 0.001 | 0.001 | 0.002 | 0.003 | 0.001 | 0.019 | 0.001 | 0.000 | 0.441 | 0.000 | 0.000 | 1220 | 60.1 |
| 13.4 | 0.008 | 0.002 | 0.000 | 0.001 | 0.002 | 0.000 | 0.014 | 0.003 | 0.000 | 1.554 | 0.000 | 0.000 | 2090 | 103 |
| 13.6 | 0.009 | 0.002 | 0.000 | 0.001 | 0.002 | 0.000 | 0.025 | 0.007 | 0.000 | 2.219 | 0.000 | 0.000 | 2570 | 127 |
| 13.8 | 0.008 | 0.001 | 0.000 | 0.001 | 0.001 | 0.000 | 0.041 | 0.005 | 0.000 | 1.457 | 0.000 | 0.000 | 2230 | 110 |
| 14.0 | 0.022 | 0.000 | 0.000 | 0.003 | 0.003 | 0.000 | 0.080 | 0.003 | 0.000 | 0.722 | 0.000 | 0.000 | 1630 | 80.6 |
| 14.2 | 0.071 | 0.000 | 0.001 | 0.009 | 0.009 | 0.001 | 0.157 | 0.002 | 0.001 | 0.641 | 0.000 | 0.000 | 1320 | 65.1 |
| 14.4 | 0.120 | 0.000 | 0.003 | 0.014 | 0.013 | 0.002 | 0.187 | 0.001 | 0.001 | 0.673 | 0.001 | 0.000 | 1150 | 56.2 |
| 14.6 | 0.099 | 0.000 | 0.004 | 0.011 | 0.010 | 0.002 | 0.117 | 0.000 | 0.001 | 0.413 | 0.000 | 0.000 | 830 | 40.1 |
| 14.8 | 0.060 | 0.000 | 0.004 | 0.006 | 0.006 | 0.001 | 0.033 | 0.000 | 0.000 | 0.129 | 0.000 | 0.000 | 461 | 21.5 |
| 15.0 | 0.068 | 0.000 | 0.009 | 0.005 | 0.005 | 0.002 | 0.008 | 0.000 | 0.000 | 0.059 | 0.000 | 0.000 | 239 | 10.3 |
| 15.2 | 0.082 | 0.000 | 0.013 | 0.004 | 0.005 | 0.003 | 0.006 | 0.000 | 0.000 | 0.056 | 0.000 | 0.000 | 151 | 5.9 |
| 15.4 | 0.050 | 0.000 | 0.009 | 0.002 | 0.003 | 0.002 | 0.003 | 0.000 | 0.000 | 0.030 | 0.000 | 0.000 | 94.1 | 3.51 |
| 15.6 | 0.010 | 0.000 | 0.002 | 0.000 | 0.001 | 0.000 | 0.000 | 0.000 | 0.000 | 0.006 | 0.000 | 0.000 | 41.8 | 1.53 |
| 15.8 | 0.001 | 0.000 | 0.000 | 0.000 | 0.000 | 0.000 | 0.000 | 0.000 | 0.000 | 0.000 | 0.000 | 0.000 | 11.6 | 0.421 |
| 28.2 | 0.000 | 0.000 | 0.000 | 0.000 | 0.000 | 0.000 | 0.000 | 0.000 | 0.022 | 0.000 | 0.000 | 0.000 | 296 | 20.5 |
| 28.4 | 0.000 | 0.000 | 0.000 | 0.000 | 0.000 | 0.000 | 0.000 | 0.000 | 0.385 | 0.000 | 0.000 | 0.000 | 877 | 60.9 |
| 28.6 | 0.000 | 0.000 | 0.000 | 0.000 | 0.000 | 0.000 | 0.000 | 0.000 | 1.403 | 0.000 | 0.000 | 0.000 | 1480 | 103 |
| 28.8 | 0.000 | 0.000 | 0.000 | 0.000 | 0.000 | 0.000 | 0.000 | 0.000 | 1.178 | 0.000 | 0.000 | 0.000 | 1500 | 104 |
| 29.0 | 0.000 | 0.000 | 0.000 | 0.000 | 0.000 | 0.000 | 0.000 | 0.000 | 0.556 | 0.000 | 0.000 | 0.000 | 994 | 69 |
| 29.2 | 0.000 | 0.000 | 0.000 | 0.000 | 0.000 | 0.000 | 0.000 | 0.000 | 0.230 | 0.000 | 0.000 | 0.000 | 475 | 33 |
| 29.4 | 0.000 | 0.000 | 0.000 | 0.000 | 0.000 | 0.000 | 0.000 | 0.000 | 0.022 | 0.000 | 0.000 | 0.000 | 161 | 11.2 |

The peaks at 1.5 keV are below. A peak's place in LAK is the energy that has the same share of the electrons above it.

| Phase | Binding energy (eV) | In LAK (eV) | Height (b/eV per atom) | Made of |
| --- | --- | --- | --- | --- |
| S1 | 2.6 ± <0.1 | 2.6 | 903 | Se p 74%, Ba p 15% |
| S1 | 12.3 ± 0.1 | 12.4 | 949 | Ba p 48%, Se s 46% |
| S1 | 13.6 ± 0.1 | 13.7 | 2570 | Ba p 98% |
| S1 | 28.7 ± 0.1 | 28.8 | 1580 | Ba s 100% |

### BaSe, a competing phase

In r²SCAN, on a 7×7×7 mesh, the highest filled level is at 2.3565 eV. The settings and the last cycles are below, and then, as a sample of VASP's projections, those of the highest filled band at the first k-point. The atoms are 1 Se, 1 Ba, in that order.

```
ENCUT = 500
ISMEAR = 0
SIGMA = 0.03
METAGGA = R2SCAN
LORBIT = 1
RWIGS = 1.2 1.45

       N       E                     dE             d eps       ncg     rms          rms(c)
DAV:   6    -0.468477100849E+02    0.65347E-06   -0.33418E-05  1040   0.408E-02    0.806E-03
DAV:   7    -0.468477108184E+02   -0.73347E-06   -0.15096E-05  1168   0.196E-02
   1 F= -.46847711E+02 E0= -.46847711E+02  d E =-.463622E-17

band     8 # energy    2.35645385 # occ.  2.00000000
ion      s     py     pz     px    dxy    dyz    dz2    dxz  x2-y2  fy3x2   fxyz   fyz2    fz3   fxz2   fzx2    fx3    tot
    1  0.000  0.226  0.001  0.263  0.000  0.000  0.000  0.000  0.000  0.000  0.000  0.000  0.000  0.000  0.000  0.000  0.490
    2  0.000  0.007  0.000  0.008  0.000  0.000  0.000  0.000  0.000  0.004  0.000  0.002  0.000  0.003  0.000  0.005  0.029
tot    0.000  0.233  0.001  0.271  0.000  0.000  0.000  0.000  0.000  0.004  0.000  0.002  0.000  0.003  0.000  0.005  0.519
```

In LAK, on a 7×7×7 mesh, the highest filled level is at 2.4845 eV. The settings and the last cycles are below, and then, as a sample of VASP's projections, those of the highest filled band at the first k-point. The atoms are 1 Se, 1 Ba, in that order.

```
ENCUT = 500
ISMEAR = 0
SIGMA = 0.03
METAGGA = LAK
LORBIT = 1
RWIGS = 1.2 1.45

       N       E                     dE             d eps       ncg     rms          rms(c)
DAV:   8     0.460362273597E+02    0.35836E-05   -0.24289E-05  1152   0.321E-02    0.114E-02
DAV:   9     0.460362281856E+02    0.82594E-06   -0.16581E-06  1040   0.958E-03
   1 F= 0.46036228E+02 E0= 0.46036228E+02  d E =-.380995E-27

band     8 # energy    2.48453334 # occ.  2.00000000
ion      s     py     pz     px    dxy    dyz    dz2    dxz  x2-y2  fy3x2   fxyz   fyz2    fz3   fxz2   fzx2    fx3    tot
    1  0.000  0.162  0.162  0.162  0.000  0.000  0.000  0.000  0.000  0.000  0.000  0.000  0.000  0.000  0.000  0.000  0.487
    2  0.000  0.005  0.005  0.005  0.000  0.000  0.000  0.000  0.000  0.003  0.000  0.002  0.004  0.002  0.000  0.003  0.029
tot    0.000  0.167  0.167  0.167  0.000  0.000  0.000  0.000  0.000  0.003  0.000  0.002  0.004  0.002  0.000  0.003  0.515
```

The filled states of r²SCAN, per eV and atom, summed from VASP's projections with a Gaussian of standard deviation 0.15 eV, and the two spectra in barns per eV and atom, are below. Rows with next to no filled states are left out.

| Binding energy (eV) | Se s | Se p | Ba s | Ba p | Ba d | Ba f | At 1.5 keV | At 6 keV |
| --- | --- | --- | --- | --- | --- | --- | --- | --- |
| -0.4 | 0.000 | 0.001 | 0.000 | 0.000 | 0.000 | 0.000 | 17.6 | 0.501 |
| -0.2 | 0.000 | 0.014 | 0.000 | 0.001 | 0.000 | 0.000 | 87.5 | 2.5 |
| 0.0 | 0.000 | 0.122 | 0.000 | 0.007 | 0.002 | 0.003 | 288 | 8.28 |
| 0.2 | 0.000 | 0.432 | 0.000 | 0.027 | 0.014 | 0.007 | 660 | 19.1 |
| 0.4 | 0.001 | 0.830 | 0.001 | 0.062 | 0.037 | 0.011 | 1120 | 32.5 |
| 0.6 | 0.002 | 1.168 | 0.002 | 0.095 | 0.072 | 0.009 | 1450 | 41.9 |
| 0.8 | 0.001 | 1.174 | 0.003 | 0.077 | 0.099 | 0.006 | 1440 | 41.3 |
| 1.0 | 0.001 | 0.780 | 0.007 | 0.035 | 0.074 | 0.003 | 1140 | 32.5 |
| 1.2 | 0.002 | 0.490 | 0.014 | 0.022 | 0.035 | 0.002 | 816 | 23.6 |
| 1.4 | 0.002 | 0.438 | 0.019 | 0.017 | 0.027 | 0.002 | 600 | 17.8 |
| 1.6 | 0.001 | 0.316 | 0.017 | 0.009 | 0.019 | 0.001 | 419 | 12.6 |
| 1.8 | 0.000 | 0.140 | 0.009 | 0.003 | 0.008 | 0.000 | 235 | 7.11 |
| 2.0 | 0.000 | 0.033 | 0.002 | 0.000 | 0.002 | 0.000 | 96.1 | 2.92 |
| 2.2 | 0.000 | 0.003 | 0.000 | 0.000 | 0.000 | 0.000 | 26.9 | 0.82 |
| 9.6 | 0.001 | 0.000 | 0.000 | 0.001 | 0.000 | 0.000 | 48.1 | 2.67 |
| 9.8 | 0.026 | 0.000 | 0.000 | 0.015 | 0.000 | 0.000 | 214 | 11.9 |
| 10.0 | 0.201 | 0.000 | 0.000 | 0.116 | 0.000 | 0.000 | 595 | 33 |
| 10.2 | 0.581 | 0.001 | 0.001 | 0.321 | 0.002 | 0.001 | 1070 | 59.5 |
| 10.4 | 0.779 | 0.001 | 0.002 | 0.399 | 0.003 | 0.001 | 1280 | 71.5 |
| 10.6 | 0.575 | 0.001 | 0.002 | 0.259 | 0.003 | 0.000 | 1060 | 59.1 |
| 10.8 | 0.269 | 0.000 | 0.001 | 0.097 | 0.001 | 0.000 | 621 | 34.9 |
| 11.0 | 0.088 | 0.000 | 0.000 | 0.021 | 0.001 | 0.000 | 278 | 15.6 |
| 11.2 | 0.016 | 0.000 | 0.000 | 0.002 | 0.000 | 0.000 | 210 | 11 |
| 11.4 | 0.002 | 0.000 | 0.000 | 0.046 | 0.000 | 0.000 | 714 | 35.5 |
| 11.6 | 0.001 | 0.002 | 0.000 | 0.893 | 0.000 | 0.000 | 2120 | 105 |
| 11.8 | 0.006 | 0.010 | 0.000 | 3.486 | 0.000 | 0.000 | 3690 | 183 |
| 12.0 | 0.033 | 0.012 | 0.000 | 3.169 | 0.000 | 0.000 | 3840 | 191 |
| 12.2 | 0.116 | 0.005 | 0.001 | 1.186 | 0.000 | 0.000 | 2810 | 141 |
| 12.4 | 0.265 | 0.002 | 0.001 | 0.999 | 0.001 | 0.000 | 1960 | 99.8 |
| 12.6 | 0.273 | 0.001 | 0.001 | 0.873 | 0.001 | 0.000 | 1410 | 72.6 |
| 12.8 | 0.112 | 0.000 | 0.000 | 0.333 | 0.000 | 0.000 | 804 | 41.5 |
| 13.0 | 0.015 | 0.000 | 0.000 | 0.043 | 0.000 | 0.000 | 302 | 15.6 |
| 13.2 | 0.001 | 0.000 | 0.000 | 0.001 | 0.000 | 0.000 | 70 | 3.62 |
| 26.6 | 0.000 | 0.000 | 0.024 | 0.000 | 0.000 | 0.000 | 448 | 31.1 |
| 26.8 | 0.000 | 0.000 | 0.570 | 0.000 | 0.000 | 0.000 | 1340 | 92.9 |
| 27.0 | 0.000 | 0.000 | 2.261 | 0.000 | 0.000 | 0.000 | 2160 | 150 |
| 27.2 | 0.000 | 0.000 | 1.526 | 0.000 | 0.000 | 0.000 | 1880 | 131 |
| 27.4 | 0.000 | 0.000 | 0.175 | 0.000 | 0.000 | 0.000 | 888 | 61.7 |
| 27.6 | 0.000 | 0.000 | 0.003 | 0.000 | 0.000 | 0.000 | 226 | 15.7 |

The peaks at 1.5 keV are below. A peak's place in LAK is the energy that has the same share of the electrons above it.

| Phase | Binding energy (eV) | In LAK (eV) | Height (b/eV per atom) | Made of |
| --- | --- | --- | --- | --- |
| BaSe | 0.7 ± <0.1 | 0.7 | 1490 | Se p 81%, Ba p 13% |
| BaSe | 10.4 ± <0.1 | 10.4 | 1280 | Se s 63%, Ba p 36% |
| BaSe | 11.9 ± <0.1 | 11.9 | 3990 | Ba p 99% |
| BaSe | 27.1 ± 0.1 | 27.2 | 2180 | Ba s 100% |

### Ba2VN3, a competing phase

In r²SCAN, on a 5×5×2 mesh, the highest filled level is at 5.6043 eV. The settings and the last cycles are below, and then, as a sample of VASP's projections, those of the highest filled band at the first k-point. The atoms are 12 N, 4 V, 8 Ba, in that order.

```
ENCUT = 500
ISMEAR = 0
SIGMA = 0.03
METAGGA = R2SCAN
LORBIT = 1
RWIGS = 0.85 1.45 1.45

       N       E                     dE             d eps       ncg     rms          rms(c)
DAV:   8    -0.427979255432E+03   -0.17655E-05   -0.44491E-04  5616   0.240E-01    0.267E-02
DAV:   9    -0.427979258533E+03   -0.31013E-05   -0.85149E-05  4472   0.122E-01
   1 F= -.42797926E+03 E0= -.42797926E+03  d E =-.153901E-36

band    96 # energy    5.60434105 # occ.  2.00000000
ion      s     py     pz     px    dxy    dyz    dz2    dxz  x2-y2  fy3x2   fxyz   fyz2    fz3   fxz2   fzx2    fx3    tot
    1  0.000  0.047  0.000  0.000  0.000  0.000  0.000  0.000  0.000  0.000  0.000  0.000  0.000  0.000  0.000  0.000  0.047
    2  0.000  0.047  0.000  0.000  0.000  0.000  0.000  0.000  0.000  0.000  0.000  0.000  0.000  0.000  0.000  0.000  0.047
    3  0.000  0.047  0.000  0.000  0.000  0.000  0.000  0.000  0.000  0.000  0.000  0.000  0.000  0.000  0.000  0.000  0.047
    4  0.000  0.047  0.000  0.000  0.000  0.000  0.000  0.000  0.000  0.000  0.000  0.000  0.000  0.000  0.000  0.000  0.047
    5  0.000  0.000  0.000  0.054  0.000  0.000  0.000  0.000  0.000  0.000  0.000  0.000  0.000  0.000  0.000  0.000  0.054
    6  0.000  0.000  0.000  0.054  0.000  0.000  0.000  0.000  0.000  0.000  0.000  0.000  0.000  0.000  0.000  0.000  0.054
    7  0.000  0.000  0.000  0.054  0.000  0.000  0.000  0.000  0.000  0.000  0.000  0.000  0.000  0.000  0.000  0.000  0.054
    8  0.000  0.000  0.000  0.031  0.000  0.000  0.000  0.000  0.000  0.000  0.000  0.000  0.000  0.000  0.000  0.000  0.031
    9  0.000  0.000  0.000  0.031  0.000  0.000  0.000  0.000  0.000  0.000  0.000  0.000  0.000  0.000  0.000  0.000  0.031
   10  0.000  0.000  0.000  0.031  0.000  0.000  0.000  0.000  0.000  0.000  0.000  0.000  0.000  0.000  0.000  0.000  0.031
   11  0.000  0.000  0.000  0.031  0.000  0.000  0.000  0.000  0.000  0.000  0.000  0.000  0.000  0.000  0.000  0.000  0.031
   12  0.000  0.000  0.000  0.054  0.000  0.000  0.000  0.000  0.000  0.000  0.000  0.000  0.000  0.000  0.000  0.000  0.054
   13  0.000  0.000  0.000  0.000  0.009  0.000  0.000  0.003  0.000  0.000  0.005  0.000  0.000  0.002  0.000  0.003  0.022
   14  0.000  0.000  0.000  0.000  0.009  0.000  0.000  0.003  0.000  0.000  0.005  0.000  0.000  0.002  0.000  0.003  0.022
   15  0.000  0.000  0.000  0.000  0.009  0.000  0.000  0.003  0.000  0.000  0.005  0.000  0.000  0.002  0.000  0.003  0.022
   16  0.000  0.000  0.000  0.000  0.009  0.000  0.000  0.003  0.000  0.000  0.005  0.000  0.000  0.002  0.000  0.003  0.022
   17  0.000  0.000  0.000  0.001  0.000  0.000  0.000  0.001  0.000  0.000  0.000  0.000  0.000  0.001  0.000  0.000  0.004
   18  0.000  0.000  0.000  0.001  0.000  0.000  0.000  0.001  0.000  0.000  0.000  0.000  0.000  0.001  0.000  0.000  0.004
   19  0.000  0.000  0.000  0.001  0.000  0.000  0.000  0.001  0.000  0.000  0.000  0.000  0.000  0.001  0.000  0.000  0.004
   20  0.000  0.000  0.000  0.001  0.000  0.000  0.000  0.001  0.000  0.000  0.000  0.000  0.000  0.001  0.000  0.000  0.004
   21  0.000  0.000  0.000  0.002  0.000  0.000  0.000  0.000  0.000  0.000  0.000  0.000  0.000  0.000  0.000  0.001  0.003
   22  0.000  0.000  0.000  0.002  0.000  0.000  0.000  0.000  0.000  0.000  0.000  0.000  0.000  0.000  0.000  0.001  0.003
   23  0.000  0.000  0.000  0.002  0.000  0.000  0.000  0.000  0.000  0.000  0.000  0.000  0.000  0.000  0.000  0.001  0.003
   24  0.000  0.000  0.000  0.002  0.000  0.000  0.000  0.000  0.000  0.000  0.000  0.000  0.000  0.000  0.000  0.001  0.003
tot    0.000  0.189  0.000  0.352  0.037  0.000  0.000  0.017  0.000  0.000  0.020  0.000  0.000  0.012  0.000  0.016  0.643
```

In LAK, on a 5×5×2 mesh, the highest filled level is at 5.8454 eV. The settings and the last cycles are below, and then, as a sample of VASP's projections, those of the highest filled band at the first k-point. The atoms are 12 N, 4 V, 8 Ba, in that order.

```
ENCUT = 500
ISMEAR = 0
SIGMA = 0.03
METAGGA = LAK
LORBIT = 1
RWIGS = 0.85 1.45 1.45

       N       E                     dE             d eps       ncg     rms          rms(c)
DAV:  10     0.143890774598E+03    0.16555E-03   -0.13051E-03  6600   0.195E-01    0.335E-02
DAV:  11     0.143890782052E+03    0.74539E-05   -0.18759E-04  5192   0.137E-01
   1 F= 0.14389078E+03 E0= 0.14389078E+03  d E =-.762192E-30

band    96 # energy    5.84543128 # occ.  2.00000000
ion      s     py     pz     px    dxy    dyz    dz2    dxz  x2-y2  fy3x2   fxyz   fyz2    fz3   fxz2   fzx2    fx3    tot
    1  0.000  0.047  0.000  0.000  0.000  0.000  0.000  0.000  0.000  0.000  0.000  0.000  0.000  0.000  0.000  0.000  0.047
    2  0.000  0.047  0.000  0.000  0.000  0.000  0.000  0.000  0.000  0.000  0.000  0.000  0.000  0.000  0.000  0.000  0.047
    3  0.000  0.047  0.000  0.000  0.000  0.000  0.000  0.000  0.000  0.000  0.000  0.000  0.000  0.000  0.000  0.000  0.047
    4  0.000  0.047  0.000  0.000  0.000  0.000  0.000  0.000  0.000  0.000  0.000  0.000  0.000  0.000  0.000  0.000  0.047
    5  0.000  0.000  0.000  0.054  0.000  0.000  0.000  0.000  0.000  0.000  0.000  0.000  0.000  0.000  0.000  0.000  0.054
    6  0.000  0.000  0.000  0.054  0.000  0.000  0.000  0.000  0.000  0.000  0.000  0.000  0.000  0.000  0.000  0.000  0.054
    7  0.000  0.000  0.000  0.054  0.000  0.000  0.000  0.000  0.000  0.000  0.000  0.000  0.000  0.000  0.000  0.000  0.054
    8  0.000  0.000  0.000  0.031  0.000  0.000  0.000  0.000  0.000  0.000  0.000  0.000  0.000  0.000  0.000  0.000  0.031
    9  0.000  0.000  0.000  0.031  0.000  0.000  0.000  0.000  0.000  0.000  0.000  0.000  0.000  0.000  0.000  0.000  0.031
   10  0.000  0.000  0.000  0.031  0.000  0.000  0.000  0.000  0.000  0.000  0.000  0.000  0.000  0.000  0.000  0.000  0.031
   11  0.000  0.000  0.000  0.031  0.000  0.000  0.000  0.000  0.000  0.000  0.000  0.000  0.000  0.000  0.000  0.000  0.031
   12  0.000  0.000  0.000  0.054  0.000  0.000  0.000  0.000  0.000  0.000  0.000  0.000  0.000  0.000  0.000  0.000  0.054
   13  0.000  0.000  0.000  0.000  0.009  0.000  0.000  0.003  0.000  0.000  0.005  0.000  0.000  0.002  0.000  0.003  0.022
   14  0.000  0.000  0.000  0.000  0.009  0.000  0.000  0.003  0.000  0.000  0.005  0.000  0.000  0.002  0.000  0.003  0.022
   15  0.000  0.000  0.000  0.000  0.009  0.000  0.000  0.003  0.000  0.000  0.005  0.000  0.000  0.002  0.000  0.003  0.022
   16  0.000  0.000  0.000  0.000  0.009  0.000  0.000  0.003  0.000  0.000  0.005  0.000  0.000  0.002  0.000  0.003  0.022
   17  0.000  0.000  0.000  0.001  0.000  0.000  0.000  0.001  0.000  0.000  0.000  0.000  0.000  0.001  0.000  0.000  0.004
   18  0.000  0.000  0.000  0.001  0.000  0.000  0.000  0.001  0.000  0.000  0.000  0.000  0.000  0.001  0.000  0.000  0.004
   19  0.000  0.000  0.000  0.001  0.000  0.000  0.000  0.001  0.000  0.000  0.000  0.000  0.000  0.001  0.000  0.000  0.004
   20  0.000  0.000  0.000  0.001  0.000  0.000  0.000  0.001  0.000  0.000  0.000  0.000  0.000  0.001  0.000  0.000  0.004
   21  0.000  0.000  0.000  0.002  0.000  0.000  0.000  0.000  0.000  0.000  0.000  0.000  0.000  0.000  0.000  0.001  0.003
   22  0.000  0.000  0.000  0.002  0.000  0.000  0.000  0.000  0.000  0.000  0.000  0.000  0.000  0.000  0.000  0.001  0.003
   23  0.000  0.000  0.000  0.002  0.000  0.000  0.000  0.000  0.000  0.000  0.000  0.000  0.000  0.000  0.000  0.001  0.003
   24  0.000  0.000  0.000  0.002  0.000  0.000  0.000  0.000  0.000  0.000  0.000  0.000  0.000  0.000  0.000  0.001  0.003
tot    0.000  0.187  0.000  0.352  0.036  0.000  0.000  0.016  0.000  0.000  0.021  0.000  0.000  0.012  0.000  0.016  0.641
```

The filled states of r²SCAN, per eV and atom, summed from VASP's projections with a Gaussian of standard deviation 0.15 eV, and the two spectra in barns per eV and atom, are below. Rows with next to no filled states are left out.

| Binding energy (eV) | N s | N p | V s | V p | V d | V f | Ba s | Ba p | Ba d | Ba f | At 1.5 keV | At 6 keV |
| --- | --- | --- | --- | --- | --- | --- | --- | --- | --- | --- | --- | --- |
| -0.2 | 0.000 | 0.006 | 0.000 | 0.000 | 0.000 | 0.000 | 0.000 | 0.000 | 0.000 | 0.000 | 9.05 | 0.289 |
| 0.0 | 0.000 | 0.078 | 0.000 | 0.001 | 0.003 | 0.006 | 0.000 | 0.003 | 0.003 | 0.001 | 30.3 | 0.977 |
| 0.2 | 0.001 | 0.289 | 0.001 | 0.004 | 0.011 | 0.020 | 0.001 | 0.013 | 0.016 | 0.005 | 62.7 | 2.02 |
| 0.4 | 0.001 | 0.378 | 0.002 | 0.008 | 0.014 | 0.025 | 0.001 | 0.020 | 0.028 | 0.006 | 84.7 | 2.71 |
| 0.6 | 0.001 | 0.264 | 0.002 | 0.013 | 0.011 | 0.016 | 0.001 | 0.014 | 0.022 | 0.004 | 86.5 | 2.71 |
| 0.8 | 0.001 | 0.201 | 0.002 | 0.018 | 0.012 | 0.010 | 0.001 | 0.010 | 0.016 | 0.003 | 90.9 | 2.8 |
| 1.0 | 0.001 | 0.266 | 0.005 | 0.035 | 0.028 | 0.009 | 0.001 | 0.017 | 0.020 | 0.003 | 120 | 3.73 |
| 1.2 | 0.002 | 0.388 | 0.008 | 0.060 | 0.072 | 0.010 | 0.001 | 0.030 | 0.026 | 0.003 | 163 | 5.09 |
| 1.4 | 0.002 | 0.446 | 0.010 | 0.066 | 0.118 | 0.010 | 0.002 | 0.035 | 0.031 | 0.004 | 191 | 5.9 |
| 1.6 | 0.002 | 0.398 | 0.014 | 0.051 | 0.141 | 0.009 | 0.002 | 0.029 | 0.029 | 0.003 | 198 | 5.99 |
| 1.8 | 0.004 | 0.440 | 0.022 | 0.045 | 0.221 | 0.010 | 0.003 | 0.027 | 0.031 | 0.003 | 201 | 5.87 |
| 2.0 | 0.005 | 0.467 | 0.029 | 0.039 | 0.289 | 0.010 | 0.003 | 0.026 | 0.031 | 0.003 | 194 | 5.61 |
| 2.2 | 0.004 | 0.352 | 0.026 | 0.021 | 0.235 | 0.008 | 0.004 | 0.021 | 0.023 | 0.002 | 168 | 4.97 |
| 2.4 | 0.002 | 0.263 | 0.018 | 0.012 | 0.179 | 0.005 | 0.005 | 0.017 | 0.017 | 0.001 | 135 | 4.12 |
| 2.6 | 0.001 | 0.188 | 0.008 | 0.009 | 0.133 | 0.003 | 0.004 | 0.013 | 0.011 | 0.001 | 111 | 3.48 |
| 2.8 | 0.001 | 0.206 | 0.003 | 0.009 | 0.160 | 0.003 | 0.004 | 0.015 | 0.010 | 0.001 | 112 | 3.43 |
| 3.0 | 0.001 | 0.282 | 0.007 | 0.014 | 0.230 | 0.005 | 0.007 | 0.017 | 0.011 | 0.001 | 134 | 3.88 |
| 3.2 | 0.001 | 0.431 | 0.035 | 0.033 | 0.387 | 0.013 | 0.008 | 0.014 | 0.011 | 0.001 | 152 | 4.15 |
| 3.4 | 0.002 | 0.398 | 0.067 | 0.040 | 0.350 | 0.016 | 0.004 | 0.006 | 0.007 | 0.001 | 131 | 3.44 |
| 3.6 | 0.001 | 0.116 | 0.028 | 0.013 | 0.091 | 0.005 | 0.001 | 0.001 | 0.002 | 0.000 | 73.8 | 1.92 |
| 3.8 | 0.000 | 0.008 | 0.002 | 0.001 | 0.006 | 0.000 | 0.000 | 0.000 | 0.000 | 0.000 | 25.1 | 0.66 |
| 10.4 | 0.006 | 0.000 | 0.000 | 0.000 | 0.001 | 0.000 | 0.000 | 0.015 | 0.000 | 0.000 | 124 | 5.44 |
| 10.6 | 0.056 | 0.002 | 0.005 | 0.003 | 0.007 | 0.003 | 0.000 | 0.145 | 0.000 | 0.000 | 347 | 15.2 |
| 10.8 | 0.151 | 0.004 | 0.011 | 0.010 | 0.020 | 0.006 | 0.000 | 0.387 | 0.001 | 0.000 | 639 | 28.2 |
| 11.0 | 0.196 | 0.005 | 0.011 | 0.015 | 0.028 | 0.007 | 0.000 | 0.517 | 0.001 | 0.000 | 866 | 38.5 |
| 11.2 | 0.175 | 0.005 | 0.007 | 0.015 | 0.027 | 0.005 | 0.000 | 0.543 | 0.001 | 0.000 | 994 | 44.9 |
| 11.4 | 0.120 | 0.005 | 0.004 | 0.011 | 0.020 | 0.003 | 0.000 | 0.657 | 0.001 | 0.000 | 1080 | 50.2 |
| 11.6 | 0.089 | 0.005 | 0.003 | 0.008 | 0.016 | 0.003 | 0.000 | 0.733 | 0.001 | 0.000 | 1150 | 53.9 |
| 11.8 | 0.097 | 0.005 | 0.003 | 0.009 | 0.016 | 0.002 | 0.000 | 0.694 | 0.001 | 0.000 | 1190 | 56.4 |
| 12.0 | 0.107 | 0.005 | 0.004 | 0.011 | 0.016 | 0.003 | 0.000 | 0.789 | 0.001 | 0.000 | 1230 | 58.5 |
| 12.2 | 0.079 | 0.005 | 0.004 | 0.009 | 0.012 | 0.002 | 0.000 | 0.815 | 0.000 | 0.000 | 1200 | 57.1 |
| 12.4 | 0.049 | 0.004 | 0.002 | 0.005 | 0.008 | 0.001 | 0.000 | 0.670 | 0.000 | 0.000 | 1020 | 49.1 |
| 12.6 | 0.040 | 0.003 | 0.001 | 0.004 | 0.007 | 0.001 | 0.000 | 0.498 | 0.000 | 0.000 | 758 | 36.2 |
| 12.8 | 0.038 | 0.002 | 0.001 | 0.004 | 0.006 | 0.001 | 0.000 | 0.243 | 0.000 | 0.000 | 496 | 22.9 |
| 13.0 | 0.090 | 0.001 | 0.001 | 0.010 | 0.011 | 0.001 | 0.001 | 0.093 | 0.001 | 0.000 | 376 | 15.3 |
| 13.2 | 0.220 | 0.001 | 0.003 | 0.025 | 0.027 | 0.004 | 0.002 | 0.143 | 0.001 | 0.000 | 445 | 16.3 |
| 13.4 | 0.342 | 0.001 | 0.005 | 0.040 | 0.043 | 0.006 | 0.002 | 0.239 | 0.002 | 0.000 | 582 | 21 |
| 13.6 | 0.346 | 0.001 | 0.006 | 0.040 | 0.041 | 0.006 | 0.002 | 0.290 | 0.001 | 0.000 | 623 | 22.9 |
| 13.8 | 0.232 | 0.001 | 0.009 | 0.023 | 0.024 | 0.004 | 0.001 | 0.226 | 0.001 | 0.000 | 527 | 19.7 |
| 14.0 | 0.149 | 0.000 | 0.014 | 0.011 | 0.012 | 0.004 | 0.001 | 0.127 | 0.000 | 0.000 | 392 | 14.6 |
| 14.2 | 0.152 | 0.001 | 0.025 | 0.008 | 0.008 | 0.006 | 0.001 | 0.090 | 0.000 | 0.000 | 311 | 11.3 |
| 14.4 | 0.185 | 0.001 | 0.038 | 0.007 | 0.006 | 0.008 | 0.001 | 0.097 | 0.000 | 0.000 | 260 | 9.18 |
| 14.6 | 0.104 | 0.000 | 0.023 | 0.003 | 0.003 | 0.005 | 0.001 | 0.054 | 0.000 | 0.000 | 174 | 6.09 |
| 14.8 | 0.018 | 0.000 | 0.004 | 0.000 | 0.000 | 0.001 | 0.000 | 0.009 | 0.000 | 0.000 | 76.5 | 2.67 |
| 15.0 | 0.001 | 0.000 | 0.000 | 0.000 | 0.000 | 0.000 | 0.000 | 0.000 | 0.000 | 0.000 | 20.5 | 0.716 |
| 26.4 | 0.000 | 0.000 | 0.000 | 0.000 | 0.000 | 0.000 | 0.019 | 0.000 | 0.000 | 0.000 | 193 | 13.4 |
| 26.6 | 0.000 | 0.000 | 0.000 | 0.000 | 0.000 | 0.000 | 0.285 | 0.000 | 0.000 | 0.000 | 509 | 35.3 |
| 26.8 | 0.000 | 0.000 | 0.000 | 0.000 | 0.000 | 0.000 | 0.786 | 0.000 | 0.000 | 0.000 | 735 | 51.1 |
| 27.0 | 0.000 | 0.000 | 0.000 | 0.000 | 0.000 | 0.000 | 0.390 | 0.000 | 0.000 | 0.000 | 622 | 43.2 |
| 27.2 | 0.000 | 0.000 | 0.000 | 0.000 | 0.000 | 0.000 | 0.068 | 0.000 | 0.000 | 0.000 | 478 | 33.2 |
| 27.4 | 0.000 | 0.000 | 0.000 | 0.000 | 0.000 | 0.000 | 0.381 | 0.000 | 0.000 | 0.000 | 619 | 43 |
| 27.6 | 0.000 | 0.000 | 0.000 | 0.000 | 0.000 | 0.000 | 0.788 | 0.000 | 0.000 | 0.000 | 737 | 51.2 |
| 27.8 | 0.000 | 0.000 | 0.000 | 0.000 | 0.000 | 0.000 | 0.294 | 0.000 | 0.000 | 0.000 | 515 | 35.7 |
| 28.0 | 0.000 | 0.000 | 0.000 | 0.000 | 0.000 | 0.000 | 0.020 | 0.000 | 0.000 | 0.000 | 197 | 13.7 |

The peaks at 1.5 keV are below. A peak's place in LAK is the energy that has the same share of the electrons above it.

| Phase | Binding energy (eV) | In LAK (eV) | Height (b/eV per atom) | Made of |
| --- | --- | --- | --- | --- |
| Ba2VN3 | 1.8 ± <0.1 | 1.8 | 201 | Ba p 37%, Ba d 15%, V d 15%, V p 12% |
| Ba2VN3 | 3.2 ± <0.1 | 3.2 | 152 | V d 29%, Ba p 21%, V s 16% |
| Ba2VN3 | 12.0 ± 0.2 | 12.2 | 1230 | Ba p 93% |
| Ba2VN3 | 13.6 ± 0.3 | 13.9 | 623 | Ba p 59%, N s 36% |
| Ba2VN3 | 26.8 ± 0.1 | 26.9 | 735 | Ba s 100% |
| Ba2VN3 | 27.6 ± 0.2 | 27.8 | 737 | Ba s 100% |

### VN, a competing phase

In r²SCAN, on a 14×16×16 mesh, the Fermi level is at 12.2337 eV. The settings and the last cycles are below, and then, as a sample of VASP's projections, those of the highest filled band at the first k-point. The atoms are 1 N, 1 V, in that order.

```
ENCUT = 500
ISMEAR = 0
SIGMA = 0.1
METAGGA = R2SCAN
LORBIT = 1
RWIGS = 0.85 1.45

       N       E                     dE             d eps       ncg     rms          rms(c)
DAV:  12    -0.279928775853E+02    0.23477E-05   -0.14216E-06  4520   0.477E-02    0.110E-03
DAV:  13    -0.279928762981E+02    0.12871E-05   -0.15894E-07  4104   0.175E-02
   1 F= -.27992876E+02 E0= -.27992330E+02  d E =-.109321E-02

band     9 # energy   10.48515663 # occ.  2.00000000
ion      s     py     pz     px    dxy    dyz    dz2    dxz  x2-y2  fy3x2   fxyz   fyz2    fz3   fxz2   fzx2    fx3    tot
    1  0.000  0.000  0.645  0.000  0.000  0.000  0.000  0.000  0.000  0.000  0.000  0.000  0.000  0.000  0.000  0.000  0.645
    2  0.000  0.000  0.144  0.000  0.000  0.000  0.000  0.000  0.000  0.000  0.000  0.000  0.090  0.000  0.000  0.000  0.234
tot    0.000  0.000  0.788  0.000  0.000  0.000  0.000  0.000  0.000  0.000  0.000  0.000  0.090  0.000  0.000  0.000  0.879
```

In LAK, on a 14×16×16 mesh, the Fermi level is at 12.5681 eV. The settings and the last cycles are below, and then, as a sample of VASP's projections, those of the highest filled band at the first k-point. The atoms are 1 N, 1 V, in that order.

```
ENCUT = 500
ISMEAR = 0
SIGMA = 0.1
METAGGA = LAK
LORBIT = 1
RWIGS = 0.85 1.45

       N       E                     dE             d eps       ncg     rms          rms(c)
DAV:   9    -0.137481805383E+02   -0.56829E-05   -0.20718E-06  6856   0.419E-02    0.741E-03
DAV:  10    -0.137481798005E+02    0.73783E-06   -0.12043E-06  5656   0.373E-02
   1 F= -.13748180E+02 E0= -.13747753E+02  d E =-.854128E-03

band     9 # energy   10.70071795 # occ.  2.00000000
ion      s     py     pz     px    dxy    dyz    dz2    dxz  x2-y2  fy3x2   fxyz   fyz2    fz3   fxz2   fzx2    fx3    tot
    1  0.000  0.000  0.640  0.000  0.000  0.000  0.000  0.000  0.000  0.000  0.000  0.000  0.000  0.000  0.000  0.000  0.641
    2  0.000  0.000  0.145  0.000  0.000  0.000  0.000  0.000  0.000  0.000  0.000  0.000  0.092  0.000  0.000  0.000  0.236
tot    0.000  0.000  0.785  0.000  0.000  0.000  0.000  0.000  0.000  0.000  0.000  0.000  0.092  0.000  0.000  0.000  0.877
```

The filled states of r²SCAN, per eV and atom, summed from VASP's projections with a Gaussian of standard deviation 0.15 eV, and the two spectra in barns per eV and atom, are below. Rows with next to no filled states are left out.

| Binding energy (eV) | N s | N p | N d | V s | V p | V d | V f | At 1.5 keV | At 6 keV |
| --- | --- | --- | --- | --- | --- | --- | --- | --- | --- |
| -0.4 | 0.000 | 0.000 | 0.000 | 0.000 | 0.000 | 0.001 | 0.000 | 1.58 | 0.0119 |
| -0.2 | 0.000 | 0.001 | 0.000 | 0.000 | 0.001 | 0.011 | 0.000 | 7.08 | 0.058 |
| 0.0 | 0.000 | 0.005 | 0.001 | 0.001 | 0.007 | 0.063 | 0.001 | 21.8 | 0.189 |
| 0.2 | 0.000 | 0.013 | 0.001 | 0.003 | 0.025 | 0.189 | 0.004 | 48.2 | 0.429 |
| 0.4 | 0.000 | 0.020 | 0.002 | 0.006 | 0.048 | 0.382 | 0.007 | 79.9 | 0.721 |
| 0.6 | 0.001 | 0.026 | 0.004 | 0.009 | 0.053 | 0.510 | 0.010 | 106 | 0.969 |
| 0.8 | 0.001 | 0.034 | 0.005 | 0.015 | 0.051 | 0.650 | 0.013 | 119 | 1.08 |
| 1.0 | 0.001 | 0.033 | 0.005 | 0.015 | 0.039 | 0.640 | 0.013 | 110 | 0.96 |
| 1.2 | 0.001 | 0.033 | 0.003 | 0.006 | 0.021 | 0.422 | 0.011 | 82.8 | 0.654 |
| 1.4 | 0.000 | 0.031 | 0.002 | 0.001 | 0.011 | 0.269 | 0.008 | 56.1 | 0.377 |
| 1.6 | 0.000 | 0.028 | 0.002 | 0.001 | 0.008 | 0.209 | 0.006 | 40.4 | 0.235 |
| 1.8 | 0.000 | 0.032 | 0.002 | 0.000 | 0.009 | 0.187 | 0.006 | 32.1 | 0.178 |
| 2.0 | 0.000 | 0.024 | 0.001 | 0.000 | 0.006 | 0.147 | 0.005 | 24.7 | 0.138 |
| 2.2 | 0.000 | 0.012 | 0.001 | 0.000 | 0.004 | 0.082 | 0.002 | 17.2 | 0.102 |
| 2.4 | 0.000 | 0.015 | 0.000 | 0.000 | 0.004 | 0.049 | 0.002 | 12.3 | 0.0837 |
| 2.6 | 0.000 | 0.026 | 0.000 | 0.000 | 0.005 | 0.033 | 0.003 | 12.1 | 0.0945 |
| 2.8 | 0.000 | 0.049 | 0.000 | 0.000 | 0.007 | 0.044 | 0.006 | 19.5 | 0.159 |
| 3.0 | 0.000 | 0.133 | 0.001 | 0.001 | 0.019 | 0.106 | 0.015 | 36.7 | 0.303 |
| 3.2 | 0.000 | 0.259 | 0.001 | 0.002 | 0.036 | 0.217 | 0.027 | 59.1 | 0.495 |
| 3.4 | 0.001 | 0.341 | 0.001 | 0.004 | 0.047 | 0.294 | 0.033 | 76.8 | 0.663 |
| 3.6 | 0.001 | 0.336 | 0.001 | 0.004 | 0.051 | 0.276 | 0.031 | 87.8 | 0.805 |
| 3.8 | 0.001 | 0.368 | 0.001 | 0.005 | 0.067 | 0.276 | 0.030 | 98.4 | 0.985 |
| 4.0 | 0.002 | 0.415 | 0.001 | 0.009 | 0.080 | 0.310 | 0.030 | 110 | 1.21 |
| 4.2 | 0.003 | 0.421 | 0.002 | 0.017 | 0.084 | 0.322 | 0.029 | 114 | 1.37 |
| 4.4 | 0.003 | 0.366 | 0.002 | 0.019 | 0.074 | 0.289 | 0.025 | 105 | 1.35 |
| 4.6 | 0.003 | 0.256 | 0.001 | 0.015 | 0.050 | 0.211 | 0.018 | 88.1 | 1.21 |
| 4.8 | 0.003 | 0.201 | 0.001 | 0.016 | 0.045 | 0.157 | 0.014 | 76.5 | 1.13 |
| 5.0 | 0.004 | 0.203 | 0.001 | 0.017 | 0.051 | 0.149 | 0.016 | 74.3 | 1.19 |
| 5.2 | 0.005 | 0.205 | 0.001 | 0.023 | 0.056 | 0.138 | 0.016 | 75.2 | 1.29 |
| 5.4 | 0.005 | 0.186 | 0.001 | 0.024 | 0.052 | 0.124 | 0.014 | 72.7 | 1.28 |
| 5.6 | 0.005 | 0.173 | 0.000 | 0.017 | 0.049 | 0.118 | 0.013 | 66.1 | 1.15 |
| 5.8 | 0.004 | 0.142 | 0.000 | 0.014 | 0.039 | 0.099 | 0.010 | 60 | 1.04 |
| 6.0 | 0.004 | 0.133 | 0.000 | 0.016 | 0.037 | 0.097 | 0.008 | 60.2 | 1.1 |
| 6.2 | 0.005 | 0.154 | 0.000 | 0.026 | 0.039 | 0.120 | 0.009 | 67.9 | 1.34 |
| 6.4 | 0.005 | 0.168 | 0.000 | 0.032 | 0.044 | 0.132 | 0.009 | 81.5 | 1.7 |
| 6.6 | 0.004 | 0.200 | 0.000 | 0.044 | 0.053 | 0.156 | 0.009 | 102 | 2.24 |
| 6.8 | 0.005 | 0.288 | 0.001 | 0.070 | 0.072 | 0.225 | 0.012 | 124 | 2.84 |
| 7.0 | 0.005 | 0.305 | 0.001 | 0.082 | 0.071 | 0.238 | 0.011 | 130 | 3.11 |
| 7.2 | 0.003 | 0.231 | 0.000 | 0.073 | 0.049 | 0.177 | 0.008 | 113 | 2.87 |
| 7.4 | 0.002 | 0.151 | 0.000 | 0.060 | 0.030 | 0.106 | 0.005 | 85.6 | 2.33 |
| 7.6 | 0.001 | 0.092 | 0.000 | 0.046 | 0.019 | 0.055 | 0.003 | 58.8 | 1.73 |
| 7.8 | 0.001 | 0.050 | 0.000 | 0.030 | 0.011 | 0.025 | 0.002 | 36.8 | 1.17 |
| 8.0 | 0.000 | 0.022 | 0.000 | 0.017 | 0.004 | 0.010 | 0.001 | 21 | 0.711 |
| 8.2 | 0.000 | 0.011 | 0.000 | 0.010 | 0.001 | 0.004 | 0.001 | 11.1 | 0.403 |
| 8.4 | 0.000 | 0.005 | 0.000 | 0.005 | 0.000 | 0.002 | 0.000 | 5.42 | 0.207 |
| 8.6 | 0.000 | 0.001 | 0.000 | 0.002 | 0.000 | 0.001 | 0.000 | 2.21 | 0.0869 |
| 15.2 | 0.009 | 0.000 | 0.000 | 0.000 | 0.001 | 0.002 | 0.001 | 60.3 | 1.04 |
| 15.4 | 0.133 | 0.000 | 0.000 | 0.001 | 0.011 | 0.036 | 0.007 | 194 | 3.37 |
| 15.6 | 0.521 | 0.001 | 0.000 | 0.007 | 0.057 | 0.129 | 0.026 | 380 | 6.67 |
| 15.8 | 0.697 | 0.002 | 0.000 | 0.019 | 0.101 | 0.144 | 0.030 | 481 | 8.57 |
| 16.0 | 0.487 | 0.002 | 0.000 | 0.026 | 0.088 | 0.077 | 0.018 | 428 | 7.81 |
| 16.2 | 0.286 | 0.001 | 0.000 | 0.027 | 0.055 | 0.035 | 0.009 | 307 | 5.81 |
| 16.4 | 0.193 | 0.001 | 0.000 | 0.027 | 0.037 | 0.019 | 0.006 | 211 | 4.18 |
| 16.6 | 0.144 | 0.001 | 0.000 | 0.026 | 0.026 | 0.012 | 0.004 | 154 | 3.2 |
| 16.8 | 0.112 | 0.001 | 0.000 | 0.025 | 0.019 | 0.007 | 0.003 | 121 | 2.62 |
| 17.0 | 0.094 | 0.001 | 0.000 | 0.025 | 0.014 | 0.005 | 0.002 | 98.2 | 2.21 |
| 17.2 | 0.072 | 0.001 | 0.000 | 0.022 | 0.010 | 0.003 | 0.002 | 80.7 | 1.87 |
| 17.4 | 0.062 | 0.000 | 0.000 | 0.022 | 0.007 | 0.002 | 0.002 | 66.7 | 1.6 |
| 17.6 | 0.048 | 0.000 | 0.000 | 0.019 | 0.005 | 0.001 | 0.001 | 54.3 | 1.34 |
| 17.8 | 0.039 | 0.000 | 0.000 | 0.017 | 0.003 | 0.001 | 0.001 | 42.6 | 1.07 |
| 18.0 | 0.028 | 0.000 | 0.000 | 0.013 | 0.001 | 0.000 | 0.001 | 30.8 | 0.793 |
| 18.2 | 0.016 | 0.000 | 0.000 | 0.008 | 0.001 | 0.000 | 0.000 | 18.8 | 0.492 |
| 18.4 | 0.005 | 0.000 | 0.000 | 0.002 | 0.000 | 0.000 | 0.000 | 8.71 | 0.231 |
| 18.6 | 0.000 | 0.000 | 0.000 | 0.000 | 0.000 | 0.000 | 0.000 | 2.77 | 0.0738 |

The peaks at 1.5 keV are below. A peak's place in LAK is the energy that has the same share of the electrons above it.

| Phase | Binding energy (eV) | In LAK (eV) | Height (b/eV per atom) | Made of |
| --- | --- | --- | --- | --- |
| VN | 0.8 ± 0.1 | 0.9 | 119 | V d 70%, V p 21% |
| VN | 4.2 ± 0.1 | 4.3 | 114 | V d 38%, V p 37%, N p 14% |
| VN | 6.9 ± 0.1 | 7.0 | 130 | V s 39%, V p 27%, V d 23% |
| VN | 15.8 ± 0.5 | 16.3 | 481 | N s 85% |

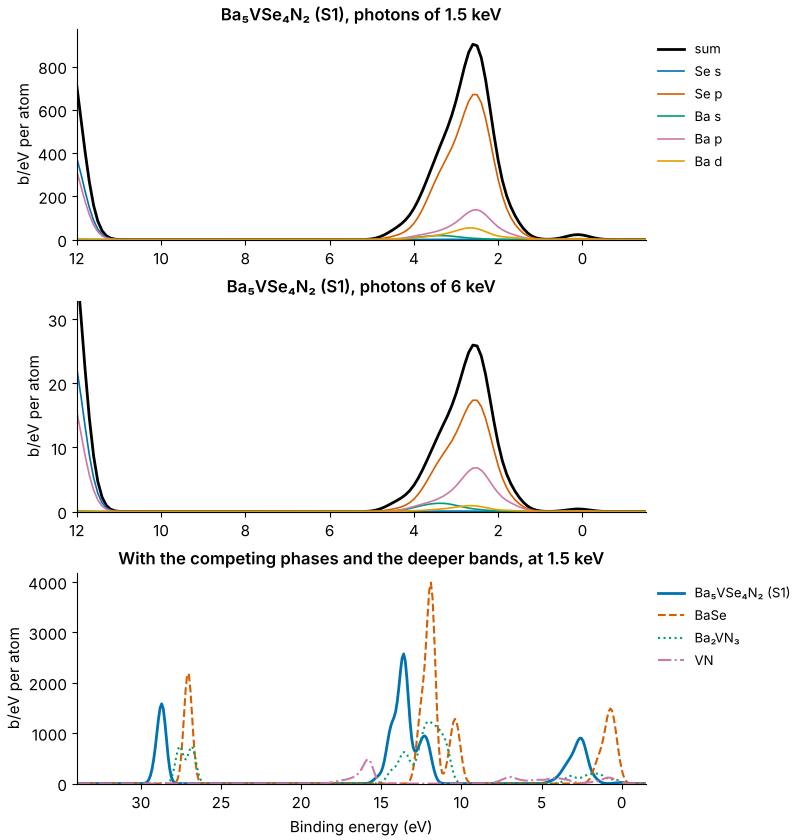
The valence photoemission of Ba5VSe4N2 (S1) in r²SCAN+U (with no U in Ba2VN3 and VN) without spin–orbit coupling, by orbital at two photon energies, and beside its competing phases. Each crystal's energies are counted from its own valence top, or Fermi level if it has no gap, and lines are drawn 0.6 eV wide. The first two panels are scaled to the upper band, so a deeper peak may run off them.


Each is the whole time from the start to the converged result. Like runs can differ several times over from one machine to another.

```
```

## Surface energies, cleavage and equilibrium shape of Ba₅VSe₄N₂, polymorph S1

### Set-up

The slabs are cut from polymorph S1, as DFT relaxed it. All the spins start parallel, as in the crystal's lowest order. No other order or filling of the orbitals was tried in the slabs. U is 1.8 eV on V, as calculated for this crystal. The crystal's cell and atoms were relaxed without U, and are kept. Miller indices refer to the conventional P2_1 cell with a = 6.657, b = 6.418 and c = 16.663 Å, α = 90.0°, β = 93.1° and γ = 90.0°.

A face's energy γ is what it costs to make a unit of its area, found from a slab with two faces: γ = (E_slab − N e_crystal)/2A, where the slab has N atoms and A is the area of one side. It sets which faces a crystal shows, where it cleaves, and how much small particles or thin films pay for their surface.

The many faces and cuts are ranked first in PET-OMat, an open machine-learned potential trained on PBE and PBE+U, with the D3 dispersion correction added. The faces tried are the lattice's densest planes and those whose planes of atoms lie furthest apart. Each is cut between every two planes of atoms, through a plane whose atoms can be shared between the two sides, and along the path that breaks the weakest bonds, which needn't be flat. Every slab has the crystal's own composition. The lowest cuts are relaxed with their middle held, first in their own symmetry and then after a random shake of 0.1 Å.

### The ranking in PET-OMat

| Face | Spacing of lattice planes (Å) | Widest empty space between planes of atoms (Å) | Faces of its kind, with their opposites |
| --- | --- | --- | --- |
| (001) | 16.64 | 2.97 | 2 |
| (100) | 6.65 | 1.83 | 2 |
| (010) | 6.42 | 1.55 | 2 |
| (1 0 −1) | 6.29 | 0.93 | 2 |
| (101) | 6.06 | 0.87 | 2 |
| (011) | 5.99 | 0.60 | 4 |
| (1 0 −2) | 5.33 | 0.48 | 2 |
| (012) | 5.08 | 0.56 | 4 |
| (102) | 5.06 | 0.75 | 2 |
| (110) | 4.62 | 1.34 | 4 |
| (1 0 −3) | 4.38 | 1.11 | 2 |

For the cuts that were relaxed the program returned the following, with energies in J/m². Each relaxation has at most 90 steps, and a shake is kept only if it gains over 0.02 J/m² and 4%. A result is rejected if an atom moves over 3 Å, atoms come too close, the slab swells by 2.4 Å or its surface energy falls below −0.03 J/m², which may also drop a real reconstruction. Broken bonds are counted for one surface cell, whose area is given. A bond's cutoff is put in the widest gap among that pair's distances in the crystal, between 1.15 and 1.4 times the shortest, which gives 3.66 Å for Ba–N, 4.02 Å for Ba–Se, 2.20 Å for V–N and 3.32 Å for V–Se.

| Face | Atoms | Area (Å²) | Like sides | Broken bonds | Largest move (Å) | As cut | Relaxed | Shaken |
| --- | --- | --- | --- | --- | --- | --- | --- | --- |
| (001) | 24 | 42.7 | no | 4 Ba–Se | 0.12 | 0.418 | 0.405 | 0.405 |
| (001) | 24 | 42.7 | no | 3 Ba–Se, 1 Ba–N | 0.25 | 0.477 | 0.447 | 0.447 |
| (100) | 48 | 106.9 | yes | 10 Ba–Se, 2 Ba–N | 0.34 | 0.539 | 0.507 | 0.507 |
| (1 0 −1) | 72 | 113.0 | no | 3 Ba–N, 1 V–Se, 10 Ba–Se | 0.87 | 0.572 | 0.509 | 0.509 |
| (1 0 −1) | 72 | 113.0 | no | 10 Ba–Se, 3 Ba–N, 1 V–Se | 0.82 | 0.579 | 0.514 | 0.514 |
| (010) | 144 | 221.5 | no | 2 V–N, 8 Ba–N, 16 Ba–Se | 1.13 | 0.690 | 0.519 | 0.519 |
| (1 0 −1) | 72 | 113.0 | no | 10 Ba–Se, 3 Ba–N, 1 V–Se | 0.89 | 0.587 | 0.521 | 0.521 |
| (010) | 72 | 110.8 | no | 1 V–N, 4 Ba–N, 8 Ba–Se | 1.11 | 0.692 | 0.522 | 0.522 |
| (010) | 72 | 110.8 | no | 8 Ba–Se, 4 Ba–N, 1 V–N | 1.09 | 0.702 | 0.524 | 0.524 |
| (100) | 48 | 106.9 | no | 10 Ba–Se, 3 Ba–N, 1 V–Se | 0.97 | 0.598 | 0.537 | 0.537 |
| (100) | 48 | 106.9 | no | 10 Ba–Se, 3 Ba–N, 1 V–Se | 0.86 | 0.616 | 0.552 | 0.552 |
| (1 0 −1) | 144 | 226.0 | no | 22 Ba–Se, 6 Ba–N, 2 V–Se | 0.90 | 0.694 | 0.590 | 0.590 |
| (1 0 −3) | 72 | 162.5 | no | 18 Ba–Se, 3 Ba–N, 1 V–Se | 0.89 | 0.653 | 0.590 | 0.590 |
| (1 0 −2) | 72 | 133.3 | yes | 14 Ba–Se, 4 Ba–N, 2 V–Se | 0.57 | 0.681 | 0.595 | 0.595 |
| (1 0 −2) | 72 | 133.3 | no | 13 Ba–Se, 1 V–Se, 4 Ba–N | 0.86 | 0.683 | 0.596 | 0.596 |
| (1 0 −2) | 72 | 133.3 | no | 14 Ba–Se, 1 V–Se, 3 Ba–N | 0.86 | 0.673 | 0.603 | 0.603 |
| (1 0 −2) | 72 | 133.3 | no | 13 Ba–Se, 1 V–Se, 4 Ba–N | 0.83 | 0.695 | 0.610 | 0.610 |
| (1 0 −3) | 72 | 162.5 | no | 17 Ba–Se, 4 Ba–N, 1 V–Se | 0.86 | 0.695 | 0.620 | 0.620 |
| (011) | 72 | 118.7 | no | 1 V–N, 1 V–Se, 11 Ba–Se, 4 Ba–N | 0.72 | 0.810 | 0.622 | 0.622 |
| (101) | 72 | 117.3 | yes | 14 Ba–Se, 2 Ba–N | 0.31 | 0.681 | 0.629 | 0.629 |
| (011) | 72 | 118.7 | no | 4 Ba–N, 1 V–N, 12 Ba–Se | 1.02 | 0.820 | 0.633 | 0.633 |
| (011) | 144 | 237.4 | no | 22 Ba–Se, 2 V–N, 2 V–Se, 8 Ba–N | 0.69 | 0.820 | 0.634 | 0.634 |
| (1 0 −1) | 72 | 113.0 | yes | 14 Ba–Se, 4 Ba–N | 0.72 | 0.757 | 0.634 | 0.634 |
| (011) | 144 | 237.4 | no | 1 V–Se, 24 Ba–Se, 2 V–N, 8 Ba–N | 0.80 | 0.821 | 0.637 | 0.637 |
| (102) | 72 | 140.4 | no | 18 Ba–Se, 2 Ba–N | 0.30 | 0.689 | 0.644 | 0.644 |
| (100) | 48 | 106.9 | no | 12 Ba–Se, 2 Ba–N, 1 V–Se | 2.50 | 0.829 | 0.646 (cut to 40 steps, as more were rejected) | rejected |
| (101) | 72 | 117.3 | no | 13 Ba–Se, 3 Ba–N | 0.39 | 0.721 | 0.653 | 0.653 |
| (1 0 −3) | 72 | 162.5 | yes | 16 Ba–Se, 6 Ba–N, 2 V–Se | 0.42 | 0.757 | 0.664 | 0.664 |
| (1 0 −1) | 72 | 113.0 | yes | 14 Ba–Se, 2 Ba–N | 1.36 | 0.736 | 0.665 | 0.665 |
| (011) | 72 | 118.7 | no | 12 Ba–Se, 4 Ba–N, 1 V–N | 0.98 | 0.854 | 0.665 | 0.665 |
| (011) | 72 | 118.7 | no | 12 Ba–Se, 4 Ba–N, 1 V–N | 0.99 | 0.863 | 0.668 | 0.668 |
| (1 0 −2) | 72 | 133.3 | no | 18 Ba–Se, 4 Ba–N | 0.75 | 0.793 | 0.668 | 0.668 |
| (1 0 −1) | 72 | 113.0 | no | 14 Ba–Se, 2 Ba–N | 1.53 | 0.732 | 0.670 | 0.670 |
| (1 0 −3) | 72 | 162.5 | yes | 22 Ba–Se, 4 Ba–N | 0.63 | 0.779 | 0.673 | 0.673 |
| (012) | 144 | 279.8 | no | 1 V–Se, 32 Ba–Se, 8 Ba–N, 2 V–N | 0.73 | 0.850 | 0.676 | 0.676 |
| (012) | 72 | 139.9 | no | 15 Ba–Se, 4 Ba–N, 1 V–N, 1 V–Se | 0.72 | 0.858 | 0.678 | 0.678 |
| (101) | 72 | 117.3 | yes | 12 Ba–Se, 4 Ba–N | 0.37 | 0.767 | 0.690 | 0.690 |
| (001) | 48 | 85.5 | no | 11 Ba–Se, 1 Ba–N | 1.36 | 0.757 | 0.691 | 0.691 |
| (1 0 −3) | 72 | 162.5 | no | 22 Ba–Se, 2 Ba–N | 1.47 | 0.766 | 0.694 | 0.694 |
| (100) | 48 | 106.9 | yes | 4 Ba–N, 2 V–N, 8 Ba–Se | 0.79 | 0.885 | 0.694 | 0.694 |
| (012) | 72 | 139.9 | no | 16 Ba–Se, 4 Ba–N, 1 V–N | 0.89 | 0.843 | 0.699 | 0.699 |
| (012) | 72 | 139.9 | no | 17 Ba–Se, 4 Ba–N, 1 V–N | 0.67 | 0.869 | 0.699 | 0.699 |
| (012) | 72 | 139.9 | no | 16 Ba–Se, 4 Ba–N, 1 V–N | 1.05 | 0.891 | 0.709 | 0.709 |
| (100) | 48 | 106.9 | yes | 14 Ba–Se, 4 Ba–N | 0.69 | 0.870 | 0.731 | 0.731 |
| (1 0 −2) | 72 | 133.3 | yes | 18 Ba–Se, 2 Ba–N | 1.41 | 0.811 | 0.733 | 0.733 |
| (110) | 72 | 154.0 | no | 17 Ba–Se, 6 Ba–N, 1 V–N | 2.05 | 0.910 | 0.752 | 0.752 |
| (110) | 144 | 307.9 | no | 34 Ba–Se, 11 Ba–N, 2 V–N | 2.06 | 0.898 | 0.753 | 0.753 |
| (110) | 72 | 154.0 | no | 1 V–N, 17 Ba–Se, 5 Ba–N | 0.80 | 0.887 | 0.756 | 0.756 |
| (110) | 72 | 154.0 | no | 17 Ba–Se, 5 Ba–N, 1 V–N | 0.68 | 0.904 | 0.757 | 0.757 |
| (102) | 144 | 280.9 | yes | 8 Ba–N, 32 Ba–Se | 1.00 | 0.839 | 0.766 | 0.766 |
| (102) | 72 | 140.4 | yes | 4 Ba–N, 16 Ba–Se | 1.00 | 0.839 | 0.766 | 0.766 |
| (101) | 72 | 117.3 | yes | 4 Ba–N, 2 V–N, 12 Ba–Se | 0.77 | 0.978 | 0.771 | 0.771 |
| (101) | 72 | 117.3 | no | 12 Ba–Se, 3 Ba–N, 1 V–N | 0.96 | 0.922 | 0.793 | 0.793 |
| (110) | 72 | 154.0 | no | 6 Ba–N, 1 V–N, 18 Ba–Se | 0.84 | 1.009 | 0.805 | 0.805 |
| (102) | 72 | 140.4 | yes | 4 Ba–N, 2 V–N, 16 Ba–Se | 0.77 | 0.991 | 0.808 | 0.808 |
| (102) | 72 | 140.4 | no | 22 Ba–Se, 4 Ba–N | 1.11 | 0.959 | 0.821 | 0.821 |
| (101) | 72 | 117.3 | yes | 18 Ba–Se, 4 Ba–N | 0.96 | 1.001 | 0.834 | 0.834 |
| (102) | 72 | 140.4 | no | 15 Ba–Se, 4 Ba–N, 1 V–N | 0.91 | 0.968 | 0.838 | 0.838 |
| (001) | 48 | 85.5 | no | 12 Ba–Se | 0.42 | 0.982 | 0.928 | 0.928 |
| (001) | 48 | 85.5 | yes | 16 Ba–Se | 0.20 | 1.080 | 1.036 | 1.036 |
| (1 0 −3) | 144 | 324.9 | yes | 12 Ba–N, 8 V–N, 32 Ba–Se | 1.07 | 1.481 | 1.228 | rejected |

A face's best cut is its lowest, though a tie within 5% goes to one with like sides, and then to the one with fewest atoms.

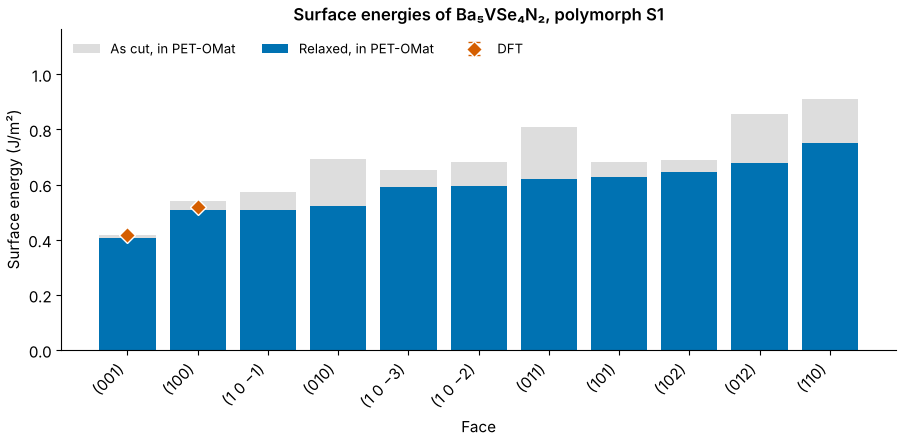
The energy of each face's best cut, before and after relaxing in PET-OMat, and in DFT for the faces that were run there, with their numerical errors where those are larger than the markers.

### The equilibrium shape

By Wulff's construction, the shape of least surface energy for its volume has each face at a distance from the centre in proportion to its γ. A face whose plane lies outside the others' doesn't appear. Where a slab's sides differ, both get their mean energy.

| Face | γ (J/m²) | Share of the area |
| --- | --- | --- |
| (001) | 0.405 | 35% |
| (100) | 0.507 | 20% |
| (1 0 −1) | 0.509 | 14% |
| (010) | 0.522 | 28% |
| (1 0 −3) | 0.590 | none |
| (1 0 −2) | 0.595 | none |
| (011) | 0.622 | 2% |
| (101) | 0.629 | none |
| (102) | 0.644 | none |
| (012) | 0.678 | none |
| (110) | 0.752 | none |

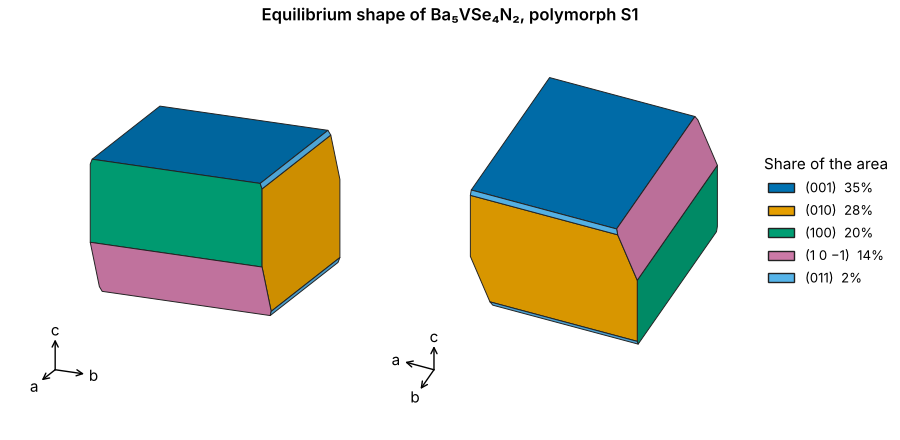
The equilibrium shape by Wulff's construction from PET-OMat's surface energies, seen from two directions. Faces that symmetry makes equal share a colour with their opposites, and the arrows are the cell's edges.

The mean over the area is Σ share × γ = 0.478 J/m², and the faces' spread about it is 12% of that. With the distances in units of γ, the shape has an area of 5.103 and a volume of 0.8131, so its shape factor A/V^(2/3) is 5.86, against (36π)^(1/3) = 4.84 for a sphere. The crystal has 29.62 Å³ an atom, so a particle whose volume is that of a cube of side L has a surface energy per atom of 29.83 meV/Å² × 5.86 × 29.62 Å³/L, which is 104 meV for 5 nm, 26 meV for 20 nm and 5 meV for 100 nm.

### Slabs in DFT

The faces (001) and (100) are calculated in r²SCAN+rVV10+U, in VASP with a 600 eV cutoff. Each run starts from PET-OMat's slab. After each DFT point, the next geometry is the least of PET-OMat's energy with its slope corrected to DFT's forces, within 0.2 Å.

#### The (001) face

The slab has 24 atoms in 1 repeat of the crystal, and as cut is 13.7 Å thick between its outermost atoms, with 15.8 Å of vacuum. Its surface cell is 6.418 by 6.657 Å at 90.0°, with an area of 42.73 Å², and its k-mesh is 4×4×1. The cut breaks 4 Ba–Se bonds in each surface cell. Its two sides differ, so a dipole correction is applied, and the energy is the mean of the two. The 8 atoms nearest the middle are held.

The crystal itself is calculated first, in a cell with the same surface vectors and a 4×4×2 mesh, so that errors of the mesh cancel. VASP printed:

```
  FREE ENERGIE OF THE ION-ELECTRON SYSTEM (eV)
  ---------------------------------------------------
  free  energy   TOTEN  =      -497.50018473 eV

  energy  without entropy=     -497.50018473  energy(sigma->0) =     -497.50018473

 POSITION                                       TOTAL-FORCE (eV/Angst)
 -----------------------------------------------------------------------------------
      3.44107      4.20475      7.89419         0.049097     -0.175750     -0.344419
      4.91011      5.80050      9.95318         0.112303      0.058066      0.042715
      1.70103      5.72660      9.90124         0.112303     -0.058066     -0.042715
      0.23200      0.66527     11.96023         0.049097      0.175750      0.344419
      3.33249      4.87919      9.47915        -0.184523      0.006330      0.197890
      0.12341     -0.00917     10.37527        -0.184523     -0.006330     -0.197890
      0.14424      3.69651     14.76775         0.003757      0.002763      0.005288
      3.36422      3.26398     11.51903         0.018545     -0.028086      0.057347
      0.15514      1.60604      8.33539         0.018545      0.028086     -0.057347
      3.35331      1.17351      5.08667         0.003757     -0.002763     -0.005288
      0.14373      1.25332      1.56900        -0.001606     -0.001786     -0.002249
      3.34616      0.25624     15.15288         0.000001      0.000165      0.009742
      3.35281      4.51023      1.64641        -0.001606      0.001786      0.002249
      0.13709      4.61379      4.70154         0.000001     -0.000165     -0.009742
      0.14336      1.28224      4.84442         0.003736      0.009801     -0.010705
      3.35281      1.19132      1.72927        -0.002628     -0.005763      0.008327
      0.14373      4.57223      1.48614        -0.002628      0.005763     -0.008327
      3.35244      3.58778     15.01000         0.003736     -0.009801      0.010705
      0.15572      3.38537     11.49148         0.002121     -0.034388      0.019884
      3.36479      1.48466      8.36294         0.002121      0.034388     -0.019884
      0.13166      0.35254     14.72409        -0.008627      0.007032     -0.015804
      3.24763      0.13105     12.00371         0.007823      0.009337      0.037639
      0.03855      4.73897      7.85071         0.007823     -0.009337     -0.037639
      3.34073      4.51748      5.13033        -0.008627     -0.007032      0.015804
 -----------------------------------------------------------------------------------
    total drift:                               -0.001897      0.000180      0.001225
```

Its 24 atoms have −497.5002 eV, or −20.72917 eV each, and its largest force is 0.390 eV/Å. Those leftover forces are taken off the slab's, and the work that they do is added back to its energy, so that only the face moves the atoms.

The slab's point 1:

```
       N       E                     dE             d eps       ncg     rms          rms(c)
DAV:   1    -0.495436675716E+03   -0.49544E+03   -0.76286E+00  8048   0.158E+01    0.262E+00
DAV:   2    -0.495396289132E+03    0.40387E-01   -0.10686E+00  9784   0.845E+00    0.211E+00
DAV:   3    -0.495355832621E+03    0.40457E-01   -0.10815E-01  9544   0.206E+00    0.182E+00
DAV:   4    -0.495284459991E+03    0.71373E-01   -0.13298E-01  8816   0.196E+00    0.923E-01
DAV:   5    -0.495261995655E+03    0.22464E-01   -0.18515E-01  8640   0.185E+00    0.458E-01
DAV:   6    -0.495265815301E+03   -0.38196E-02   -0.50744E-02  8784   0.111E+00    0.322E-01
DAV:   7    -0.495262179621E+03    0.36357E-02   -0.65583E-03  8992   0.529E-01    0.259E-01
DAV:   8    -0.495260817223E+03    0.13624E-02   -0.41344E-03  9040   0.333E-01    0.173E-01
DAV:   9    -0.495261635723E+03   -0.81850E-03   -0.44169E-03  8360   0.266E-01    0.862E-02
DAV:  10    -0.495261743833E+03   -0.10811E-03   -0.18694E-03  9008   0.225E-01    0.779E-02
DAV:  11    -0.495262788180E+03   -0.10443E-02   -0.11774E-03  8400   0.131E-01    0.588E-02
DAV:  12    -0.495263211376E+03   -0.42320E-03   -0.37942E-04  8888   0.948E-02    0.460E-02
DAV:  13    -0.495265496687E+03   -0.22853E-02   -0.13906E-03  6696   0.126E-01    0.264E-02
DAV:  14    -0.495265981269E+03   -0.48458E-03   -0.63685E-04  8560   0.863E-02    0.214E-02
DAV:  15    -0.495266391266E+03   -0.41000E-03   -0.15402E-04  7576   0.551E-02    0.165E-02
DAV:  16    -0.495266753807E+03   -0.36254E-03   -0.11019E-04  5872   0.454E-02    0.130E-02
DAV:  17    -0.495267383039E+03   -0.62923E-03   -0.56844E-04  7064   0.631E-02    0.119E-02
DAV:  18    -0.495267460293E+03   -0.77255E-04   -0.13810E-04  6728   0.470E-02    0.941E-03
DAV:  19    -0.495267515755E+03   -0.55461E-04   -0.26685E-05  5392   0.328E-02    0.713E-03
DAV:  20    -0.495267555680E+03   -0.39925E-04   -0.99443E-05  5704   0.354E-02    0.523E-03
DAV:  21    -0.495267554283E+03    0.13965E-05   -0.44580E-05  5736   0.353E-02
   1 F= -.49526755E+03 E0= -.49526755E+03  d E =-.224911E-14  mag=     2.0000

  FREE ENERGIE OF THE ION-ELECTRON SYSTEM (eV)
  ---------------------------------------------------
  free  energy   TOTEN  =      -495.26755428 eV

  energy  without entropy=     -495.26755428  energy(sigma->0) =     -495.26755428

 dipolmoment           0.000000      0.000000      0.170688 electrons x Angstroem

 POSITION                                       TOTAL-FORCE (eV/Angst)
 -----------------------------------------------------------------------------------
      3.44107      4.20475     14.30805         0.053197     -0.178523     -0.283248
      1.70103      5.72660     16.31510         0.105091     -0.061459     -0.049911
      4.91011      5.80050     16.36705         0.148913      0.061366      0.045257
      0.23086      0.66756     18.37222         0.047600      0.155833      0.273802
      3.33249      4.87919     15.89302        -0.200765      0.005297      0.229505
      0.12341      6.64791     16.78913        -0.199975     -0.001627     -0.284061
      0.14634      1.23752      8.07018        -0.000940      0.000891     -0.148474
      3.35431      4.53432      8.17813        -0.004241     -0.004334     -0.150224
      0.13655      4.60140     11.12509         0.000861      0.008293     -0.081043
      3.35419      1.18261     11.48726         0.002704     -0.004561     -0.101464
      0.15514      1.60604     14.74925         0.021075      0.002135     -0.072874
      3.36334      3.26234     17.95044         0.017968     -0.020946     -0.014611
      0.14062      3.70391     21.08247         0.002770     -0.000581     -0.051465
      3.33701      0.26541     21.64599        -0.000679      0.010627     -0.073627
      0.14467      4.56289      7.94780        -0.001875      0.002518      0.105442
      3.35515      1.20986      8.15730        -0.000923      0.000953      0.152087
      0.14416      1.27448     11.28256         0.003593      0.019206      0.078604
      3.33977      4.52697     11.52610        -0.004773     -0.020005      0.086696
      0.03855      4.73897     14.26457         0.002735     -0.010374     -0.038241
      3.36479      1.48466     14.77680         0.001930      0.041755     -0.005431
      0.15443      3.39517     17.86356         0.003241     -0.030103      0.111448
      3.25031      0.11918     18.43981         0.003851      0.027658      0.110869
      0.12216      0.35577     21.01577        -0.001286      0.008756      0.078959
      3.34852      3.58813     21.36550        -0.000072     -0.012775      0.082004
 -----------------------------------------------------------------------------------
    total drift:                               -0.005626     -0.004936      0.006088
```

The slab's point 2:

```
       N       E                     dE             d eps       ncg     rms          rms(c)
DAV:   1    -0.495178042217E+03   -0.49518E+03   -0.13772E+01  5632   0.817E+00    0.756E-01
DAV:   2    -0.495283825173E+03   -0.10578E+00   -0.88482E-01  9960   0.806E+00    0.246E-01
DAV:   3    -0.495283734003E+03    0.91170E-04   -0.24624E-02  9624   0.896E-01    0.205E-01
DAV:   4    -0.495281929352E+03    0.18047E-02   -0.27606E-03  9552   0.400E-01    0.159E-01
DAV:   5    -0.495278786780E+03    0.31426E-02   -0.34948E-03  8288   0.322E-01    0.614E-02
DAV:   6    -0.495278311653E+03    0.47513E-03   -0.45722E-03  8232   0.207E-01    0.529E-02
DAV:   7    -0.495278313149E+03   -0.14958E-05   -0.94558E-04  8584   0.131E-01    0.549E-02
DAV:   8    -0.495278253523E+03    0.59626E-04   -0.89496E-05  7816   0.572E-02    0.489E-02
DAV:   9    -0.495278025847E+03    0.22768E-03   -0.23579E-04  7344   0.110E-01    0.167E-02
DAV:  10    -0.495277951254E+03    0.74593E-04   -0.38243E-04  8104   0.844E-02    0.192E-02
DAV:  11    -0.495278023319E+03   -0.72066E-04   -0.22979E-04  6992   0.483E-02    0.168E-02
DAV:  12    -0.495278074661E+03   -0.51342E-04   -0.23343E-05  5416   0.357E-02    0.150E-02
DAV:  13    -0.495278407510E+03   -0.33285E-03   -0.14546E-04  6288   0.474E-02    0.106E-02
DAV:  14    -0.495278555791E+03   -0.14828E-03   -0.94809E-05  6520   0.363E-02    0.110E-02
DAV:  15    -0.495278669927E+03   -0.11414E-03   -0.30431E-05  5272   0.318E-02    0.760E-03
DAV:  16    -0.495278865290E+03   -0.19536E-03   -0.61049E-05  5504   0.358E-02    0.435E-03
DAV:  17    -0.495279068770E+03   -0.20348E-03   -0.13206E-04  6216   0.366E-02    0.876E-03
DAV:  18    -0.495279126222E+03   -0.57451E-04   -0.28018E-05  5480   0.334E-02    0.890E-03
DAV:  19    -0.495279163786E+03   -0.37565E-04   -0.34336E-05  5152   0.305E-02    0.877E-03
DAV:  20    -0.495279178896E+03   -0.15109E-04   -0.95783E-06  5136   0.291E-02    0.552E-03
DAV:  21    -0.495279188947E+03   -0.10052E-04   -0.52748E-06  4696   0.222E-02    0.251E-03
DAV:  22    -0.495279194678E+03   -0.57309E-05   -0.38526E-06  4504   0.234E-02
   1 F= -.49527919E+03 E0= -.49527919E+03  d E =-.334672E-18  mag=     2.0000

  FREE ENERGIE OF THE ION-ELECTRON SYSTEM (eV)
  ---------------------------------------------------
  free  energy   TOTEN  =      -495.27919468 eV

  energy  without entropy=     -495.27919468  energy(sigma->0) =     -495.27919468

 dipolmoment           0.000000      0.000000      0.046968 electrons x Angstroem
```

The slab's point 3, which is its lowest:

```
       N       E                     dE             d eps       ncg     rms          rms(c)
DAV:   1    -0.495270323563E+03   -0.49527E+03   -0.11882E+00  5872   0.216E+00    0.211E-01
DAV:   2    -0.495280545102E+03   -0.10222E-01   -0.71283E-02  9704   0.218E+00    0.612E-02
DAV:   3    -0.495280539860E+03    0.52415E-05   -0.18105E-03  9232   0.232E-01    0.498E-02
DAV:   4    -0.495280410147E+03    0.12971E-03   -0.18745E-04  8752   0.105E-01    0.403E-02
DAV:   5    -0.495280145536E+03    0.26461E-03   -0.24467E-04  7496   0.101E-01    0.152E-02
DAV:   6    -0.495280100104E+03    0.45433E-04   -0.35877E-04  8184   0.616E-02    0.145E-02
DAV:   7    -0.495280103422E+03   -0.33179E-05   -0.88772E-05  7640   0.388E-02    0.144E-02
DAV:   8    -0.495280097377E+03    0.60452E-05   -0.59549E-06  4712   0.225E-02
   1 F= -.49528010E+03 E0= -.49528010E+03  d E =-.893800E-15  mag=     2.0000

  FREE ENERGIE OF THE ION-ELECTRON SYSTEM (eV)
  ---------------------------------------------------
  free  energy   TOTEN  =      -495.28009738 eV

  energy  without entropy=     -495.28009738  energy(sigma->0) =     -495.28009738

 dipolmoment           0.000000      0.000000      0.067509 electrons x Angstroem

 POSITION                                       TOTAL-FORCE (eV/Angst)
 -----------------------------------------------------------------------------------
      3.44107      4.20475     14.30805         0.051502     -0.171907     -0.280371
      1.70103      5.72660     16.31510         0.111670     -0.055055     -0.045940
      4.91011      5.80050     16.36705         0.137911      0.065948      0.046689
      0.23031      0.66075     18.37673         0.049381      0.176144      0.345658
      3.33249      4.87919     15.89302        -0.197262      0.023376      0.212377
      0.12341      6.64791     16.78913        -0.200503     -0.017621     -0.265530
      0.14749      1.24038      8.03768        -0.001183     -0.002049     -0.006753
      3.35424      4.53184      8.12997        -0.001203      0.002452     -0.003189
      0.13815      4.60983     11.11945         0.000415      0.000354     -0.013310
      3.35494      1.18259     11.47412         0.003754     -0.002630     -0.010884
      0.15514      1.60604     14.74925         0.020657      0.007490     -0.066731
      3.36314      3.25909     17.93992         0.018538     -0.028921      0.056826
      0.14090      3.70586     21.09415         0.003618      0.003239      0.004753
      3.33940      0.27470     21.63647         0.000316      0.000043      0.009207
      0.14523      4.56434      7.94751        -0.002402      0.005124      0.004409
      3.35653      1.21060      8.17336        -0.003021     -0.004678      0.019769
      0.14511      1.28079     11.27933         0.003925      0.010676     -0.002245
      3.34183      4.52472     11.52055        -0.008601     -0.007333      0.026186
      0.03855      4.73897     14.26457         0.005104     -0.016308     -0.048325
      3.36479      1.48466     14.77680         0.002248      0.039792     -0.026347
      0.15441      3.39556     17.88629         0.002318     -0.034134      0.019493
      3.24959      0.12070     18.44397         0.007609      0.008826      0.035603
      0.12544      0.35975     21.03415        -0.008458      0.006970     -0.017542
      3.34848      3.59306     21.39403         0.003668     -0.009798      0.006196
 -----------------------------------------------------------------------------------
    total drift:                               -0.003739     -0.002100      0.051735

 magnetization (x)

# of ion       s       p       d       f       tot
--------------------------------------------------
    1       -0.005  -0.109   0.002   0.000  -0.113
    2       -0.011  -0.165   0.005   0.000  -0.171
    3       -0.011  -0.165   0.005   0.000  -0.171
    4       -0.005  -0.105   0.002   0.000  -0.109
    5        0.009   0.011   0.946  -0.001   0.965
    6        0.009   0.011   0.956  -0.001   0.975
    7        0.000  -0.000   0.000   0.000   0.000
    8       -0.000  -0.000   0.000   0.000  -0.000
    9        0.000  -0.000   0.000   0.000   0.000
   10        0.000   0.001   0.000   0.000   0.002
   11       -0.000  -0.009   0.004   0.000  -0.005
   12       -0.000  -0.009   0.004   0.000  -0.005
   13        0.000   0.002   0.000   0.000   0.003
   14        0.000   0.000   0.000   0.000   0.000
   15       -0.000  -0.000   0.000   0.000   0.000
   16        0.000  -0.000   0.000   0.000   0.000
   17        0.000   0.000   0.001   0.000   0.002
   18       -0.000  -0.001   0.000  -0.000  -0.000
   19       -0.000  -0.000   0.004   0.000   0.004
   20        0.000   0.002   0.007   0.001   0.011
   21       -0.000   0.002   0.007   0.001   0.010
   22       -0.000  -0.000   0.004   0.000   0.004
   23       -0.000  -0.001   0.000  -0.000  -0.001
   24        0.000   0.000   0.001   0.000   0.002
--------------------------------------------------
tot         -0.014  -0.533   1.948   0.001   1.401
```

For each point the relaxation's driver returned the following. Its force is the largest on a free atom, after the crystal's are taken off.

| Point | Energy (eV) | Work added back (eV) | Largest force (eV/Å) | Surface energy (J/m²) | Expected further fall (J/m²) | Electronic cycles |
| --- | --- | --- | --- | --- | --- | --- |
| 1 | −495.2676 | 0.0009 | 0.152 | 0.4188 | 0.0028 | 21 |
| 2 | −495.2792 | 0.0013 | 0.045 | 0.4167 | 0.0002 | 22 |
| 3 | −495.2801 | 0.0015 | 0.013 | 0.4165 | 0.0000 | 8 |

At the lowest point, γ = (E_slab + W − N e_crystal)/2A = (−495.2801 + (0.0015) − 24 × (−20.72917))/(2 × 42.73) = 0.02600 eV/Å², or 0.417 J/m². PET-OMat gave 0.405. The largest force on a held atom is 0.33 eV/Å. The relaxation ends here, since the forces on free atoms are under 0.04 eV/Å.

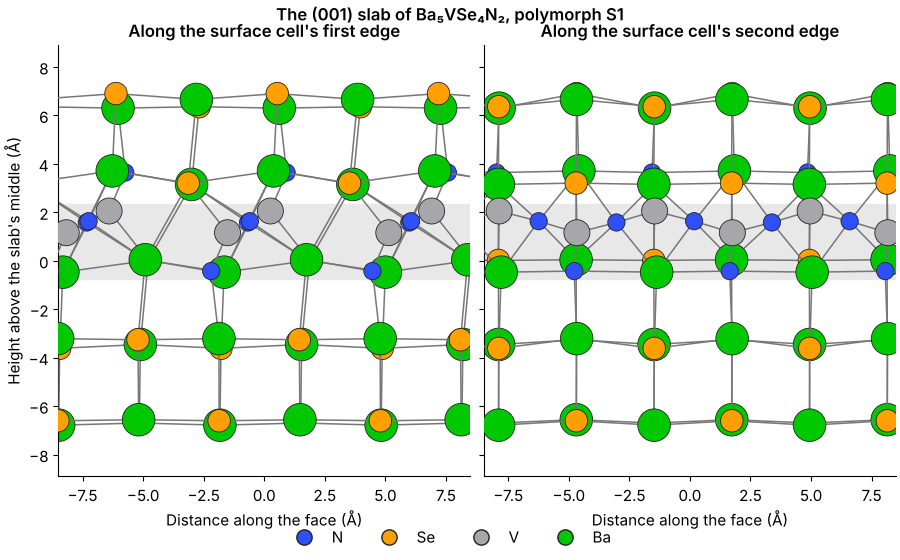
The (001) slab at its lowest point in DFT, seen edge on from two directions, with vacuum above and below. The grey band spans the atoms that were held where the crystal has them.

To test the thickness, the same cut is relaxed in PET-OMat with more repeats and a deeper skin of free atoms, in the cut's own symmetry. It returned:

| Atoms | Thickness (Å) | Energy (eV) | Crystal's energy per atom (eV) | γ (J/m²) |
| --- | --- | --- | --- | --- |
| 24 | 13.67 | −141.1766 | −5.972313 | 0.4048 |
| 48 | 30.31 | −284.5183 | −5.972313 | 0.4036 |
| 72 | 46.94 | −427.8564 | −5.972313 | 0.4031 |

To test the mesh, the first point is run again on 5×5×1, with the crystal on 5×5×2. The crystal's energy and then the slab's:

```
  FREE ENERGIE OF THE ION-ELECTRON SYSTEM (eV)
  ---------------------------------------------------
  free  energy   TOTEN  =      -497.50342404 eV

  energy  without entropy=     -497.50342404  energy(sigma->0) =     -497.50342404

  FREE ENERGIE OF THE ION-ELECTRON SYSTEM (eV)
  ---------------------------------------------------
  free  energy   TOTEN  =      -495.27107447 eV

  energy  without entropy=     -495.27107447  energy(sigma->0) =     -495.27107447
```

With 0.0009 eV of work added back, they give 0.4187 J/m² against 0.4188, a change of −0.0001.

Once relaxed it has Se and Ba outermost on top and Ba and Se below. The atom that moved most is Ba 23, by 0.10 Å. The atoms are numbered in the order of VASP's output. In the table x and y lie in the face and z is the height above the slab's middle, all in Å. The move is from the atom's place in the crystal, and a positive outward move is away from the middle. Neighbours are counted out to the bonds' cutoffs.

| Atom | x | y | z | Move | Outward | Neighbours in the crystal, as cut and relaxed |
| --- | --- | --- | --- | --- | --- | --- |
| N 1 | 3.441 | 4.205 | −0.425 | held |  | 5, 5, 5 |
| N 2 | 1.701 | 5.727 | 1.582 | held |  | 6, 6, 6 |
| N 3 | 4.910 | 5.801 | 1.634 | held |  | 6, 6, 6 |
| N 4 | 0.230 | 0.661 | 3.643 | 0.005 | +0.003 | 5, 5, 5 |
| V 5 | 3.332 | 4.879 | 1.160 | held |  | 4, 4, 4 |
| V 6 | 0.123 | 6.648 | 2.056 | held |  | 4, 4, 4 |
| Se 7 | 0.147 | 1.240 | −6.696 | 0.056 | −0.055 | 6, 5, 5 |
| Se 8 | 3.354 | 4.532 | −6.603 | 0.073 | −0.070 | 6, 5, 5 |
| Se 9 | 0.138 | 4.610 | −3.614 | 0.006 | −0.004 | 6, 6, 6 |
| Se 10 | 3.355 | 1.183 | −3.259 | 0.028 | +0.026 | 6, 6, 6 |
| Se 11 | 0.155 | 1.606 | 0.016 | held |  | 7, 7, 7 |
| Se 12 | 3.363 | 3.259 | 3.207 | 0.009 | +0.007 | 7, 7, 7 |
| Se 13 | 0.141 | 3.706 | 6.361 | 0.088 | −0.087 | 6, 5, 5 |
| Se 14 | 3.339 | 0.275 | 6.903 | 0.072 | +0.070 | 6, 5, 5 |
| Ba 15 | 0.145 | 4.564 | −6.786 | 0.048 | −0.048 | 6, 5, 5 |
| Ba 16 | 3.357 | 1.211 | −6.560 | 0.036 | −0.030 | 6, 5, 5 |
| Ba 17 | 0.145 | 1.281 | −3.454 | 0.021 | −0.021 | 6, 6, 6 |
| Ba 18 | 3.342 | 4.525 | −3.213 | 0.025 | +0.024 | 6, 6, 6 |
| Ba 19 | 0.039 | 4.739 | −0.469 | held |  | 7, 7, 7 |
| Ba 20 | 3.365 | 1.485 | 0.043 | held |  | 7, 7, 7 |
| Ba 21 | 0.154 | 3.396 | 3.153 | 0.022 | −0.019 | 7, 7, 7 |
| Ba 22 | 3.250 | 0.121 | 3.711 | 0.028 | +0.026 | 7, 7, 7 |
| Ba 23 | 0.125 | 0.360 | 6.301 | 0.104 | −0.104 | 6, 5, 5 |
| Ba 24 | 3.348 | 3.593 | 6.661 | 0.031 | −0.030 | 6, 5, 5 |

These are the cut slab's bonds that have an atom within 2 Å of the outermost ones, with the same pairs of atoms after relaxing.

| Bond | Count | Mean and range as cut (Å) | Relaxed (Å) |
| --- | --- | --- | --- |
| Ba–N | 1 | 2.783 (2.78) | 2.676 (2.68) |
| Ba–Se | 23 | 3.291 (3.15 to 3.51) | 3.282 (3.17 to 3.47) |

The surface stress f is the face's pull on the crystal along it. VASP printed these stresses for the slab's lowest point and then for the crystal, where a negative one is tension. x and y are those of the coordinates above, in which the surface cell's edges are (6.418, 0.000) and (0.000, 6.657) Å.

```
  Direction    XX          YY          ZZ          XY          YZ          ZX
  in kB      -4.57955    -4.00655     1.24411    -0.00068     0.69478     0.04870

  Direction    XX          YY          ZZ          XY          YZ          ZX
  in kB       0.92165     0.18763     2.26056     0.00000     1.23589     0.00000
```

With the slab's cell of 1259.0 Å³, and the 710.9 Å³ that its atoms fill in the crystal, f = −0.01 (σ_slab V_slab − σ_crystal V_crystal)/2A in N/m. So f_xx = −0.01 × (−4.580 × 1259.0 − (0.922) × 710.9)/(2 × 42.73) = 0.75 N/m, and likewise f_yy = 0.61 and f_xy = 0.00. Its principal values are 0.61 and 0.75 N/m. A positive value means that the face would shrink, and each is the mean of the slab's two sides.

At point 2, one step from the lowest, the slab's stress was:

```
  Direction    XX          YY          ZZ          XY          YZ          ZX
  in kB      -4.53162    -3.96717     1.30665    -0.00006     0.69392     0.05276
```

That step changes a principal value by at most 0.01 N/m.

At the starting geometry the slab's stress on the usual mesh, and then the slab's and the crystal's on the finer mesh, were:

```
  Direction    XX          YY          ZZ          XY          YZ          ZX
  in kB      -4.52035    -3.84951     1.69581     0.00498     0.77998     0.03460

  Direction    XX          YY          ZZ          XY          YZ          ZX
  in kB      -4.53291    -3.86015     1.69821     0.00495     0.77878     0.03458

  Direction    XX          YY          ZZ          XY          YZ          ZX
  in kB       0.88027     0.14637     2.25260     0.00000     1.23585     0.00000
```

There f_xx, f_yy and f_xy are 0.74, 0.58 and 0.00 N/m on the usual mesh, and 0.74, 0.58 and 0.00 on the finer. The largest change of a principal value is 0.00 N/m.

The error bar of this face's principal stresses, in N/m, is 0.007 for the last step and 0.002 for the mesh, which combine as √(0.007² + 0.002²) = 0.007. It leaves out the thickness and the held atoms.

By Tersoff and Hamann's rule, an STM's current follows the density of the states between the Fermi level and the bias, at the tip. The tip is set to follow the density that those states have on average 2.5 Å above the outermost atom, or 8 times their largest near 5 Å if that is more. From VASP's partial densities the program returned:

| States | Window on the slab's zero (eV) | Levels in it | Density followed (e/Å³) | Lowest and highest tip (Å) | Corrugation (Å) |
| --- | --- | --- | --- | --- | --- |
| filled | 0.86 to 1.37 | 20 | 7.58e−06 | 0.50 and 3.06 | 2.56 |
| empty | 2.09 to 2.60 | 21 | 7.62e−05 | 1.37 and 3.10 | 1.73 |

The tip is kept between −2.0 and 5 Å. An image that rests on few levels depends on the k-mesh. A crystal with a gap would have to be doped, or be a thin film on a conductor, to be imaged.

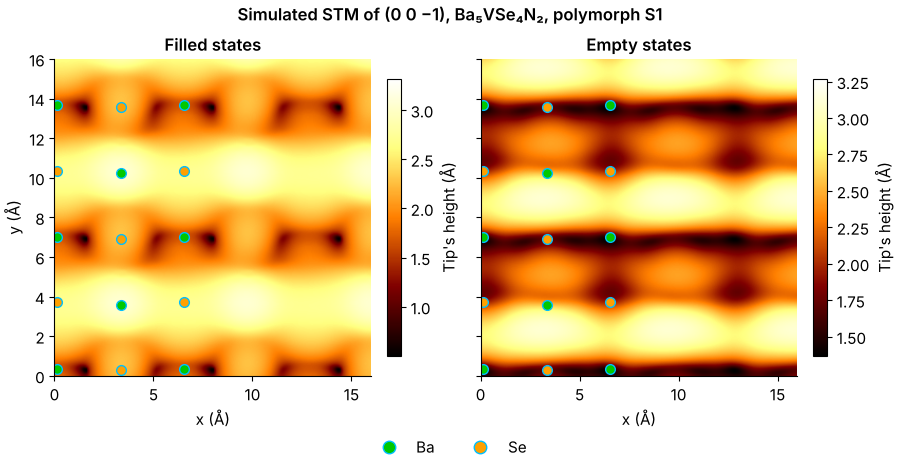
The (001) slab's upper side, which is (0 0 −1), in a simulated constant-current STM, from its filled and empty states within 0.5 eV of the gap. Heights are from the outermost atom, and the atoms within 1.2 Å of that are marked in the left half.

#### The (100) face

The slab has 48 atoms in 2 repeats of the crystal, and as cut is 11.5 Å thick between its outermost atoms, with 15.8 Å of vacuum. Its surface cell is 6.418 by 16.663 Å at 90.0°, with an area of 106.95 Å², and its k-mesh is 4×2×1. The cut breaks 10 Ba–Se bonds and 2 Ba–N bonds in each surface cell. For speed the projectors are applied in real space, here and in the crystal's run. A symmetry turns one side into the other, so the slab has no dipole. The 22 atoms nearest the middle are held.

The crystal itself is calculated first, in a cell with the same surface vectors and a 4×2×4 mesh, so that errors of the mesh cancel. VASP printed:

```
  FREE ENERGIE OF THE ION-ELECTRON SYSTEM (eV)
  ---------------------------------------------------
  free  energy   TOTEN  =      -497.50836202 eV

  energy  without entropy=     -497.50836202  energy(sigma->0) =     -497.50836202

 POSITION                                       TOTAL-FORCE (eV/Angst)
 -----------------------------------------------------------------------------------
      3.44107      2.30348      1.65818         0.048588      0.334863     -0.193754
      4.91011      0.33302      3.36204         0.110785     -0.040272      0.060737
      1.70103      0.38093      3.28546         0.110785      0.040272     -0.060737
      0.23200     15.07345      4.98932         0.048588     -0.334863      0.193754
      3.33249      0.75696      2.41664        -0.185888     -0.198028      0.016707
      0.12341     16.61997      4.23086        -0.185888      0.198028     -0.016707
      0.14424     12.07555      1.51925        -0.001704     -0.013250      0.010254
      3.36422     15.29640      0.91313         0.031804     -0.058604     -0.029340
      0.15514      2.08054      5.73436         0.031804      0.058604      0.029340
      3.35331      5.30139      5.12824        -0.001704      0.013250     -0.010254
      0.14373      8.81828      5.01931        -0.005725     -0.011693     -0.011680
      3.34616     11.86347      4.75208         0.005743     -0.009904      0.007432
      3.35281      8.55866      1.62818        -0.005725      0.011693      0.011680
      0.13709      5.51347      1.89542         0.005743      0.009904     -0.007432
      0.14336      5.54912      5.22383         0.002749      0.011268      0.009104
      3.35281      8.65492      4.96599        -0.003900     -0.009065     -0.005044
      0.14373      8.72202      1.68150        -0.003900      0.009065      0.005044
      3.35244     11.82782      1.42367         0.002749     -0.011268     -0.009104
      0.15572     15.33042      1.03287         0.000715     -0.022002     -0.033478
      3.36479      2.04652      5.61463         0.000715      0.022002      0.033478
      0.13166     12.29680      4.82525        -0.009848      0.015287      0.007032
      3.24763     15.00139      4.45820         0.006680     -0.036332      0.011190
      0.03855      2.37554      2.18929         0.006680      0.036332     -0.011190
      3.34073      5.08013      1.82225        -0.009848     -0.015287     -0.007032
 -----------------------------------------------------------------------------------
    total drift:                                0.028408     -0.001008      0.000239
```

Its 24 atoms have −497.5084 eV, or −20.72952 eV each, and its largest force is 0.390 eV/Å. Those leftover forces are taken off the slab's, and the work that they do is added back to its energy, so that only the face moves the atoms.

The slab's point 1:

```
       N       E                     dE             d eps       ncg     rms          rms(c)
DAV:   1    -0.988142707898E+03   -0.98814E+03   -0.14173E+01  9168   0.151E+01    0.336E+00
DAV:   2    -0.988107472858E+03    0.35235E-01   -0.14531E+00 11360   0.889E+00    0.286E+00
DAV:   3    -0.988061481620E+03    0.45991E-01   -0.20862E-01 11896   0.251E+00    0.252E+00
DAV:   4    -0.988012995078E+03    0.48487E-01   -0.14804E-01 10968   0.170E+00    0.151E+00
DAV:   5    -0.988004079101E+03    0.89160E-02   -0.27248E-01 10752   0.157E+00    0.588E-01
DAV:   6    -0.988003249702E+03    0.82940E-03   -0.63204E-02 11152   0.121E+00    0.430E-01
DAV:   7    -0.988004394426E+03   -0.11447E-02   -0.11599E-02 11840   0.433E-01    0.322E-01
DAV:   8    -0.988006023029E+03   -0.16286E-02   -0.46345E-03 10792   0.338E-01    0.260E-01
DAV:   9    -0.988006650014E+03   -0.62699E-03   -0.41331E-03 10744   0.243E-01    0.115E-01
DAV:  10    -0.988006914345E+03   -0.26433E-03   -0.15982E-03 10648   0.145E-01    0.899E-02
DAV:  11    -0.988007165455E+03   -0.25111E-03   -0.74857E-04  9464   0.100E-01    0.790E-02
DAV:  12    -0.988007356543E+03   -0.19109E-03   -0.36555E-04  7672   0.800E-02    0.678E-02
DAV:  13    -0.988007752390E+03   -0.39585E-03   -0.15030E-03  9368   0.147E-01    0.383E-02
DAV:  14    -0.988007910739E+03   -0.15835E-03   -0.60151E-04  8760   0.912E-02    0.292E-02
DAV:  15    -0.988008000338E+03   -0.89598E-04   -0.28085E-04  6696   0.706E-02    0.235E-02
DAV:  16    -0.988008086503E+03   -0.86165E-04   -0.25931E-04  7496   0.599E-02    0.177E-02
DAV:  17    -0.988008139462E+03   -0.52959E-04   -0.12958E-04  6168   0.560E-02    0.961E-03
DAV:  18    -0.988008168475E+03   -0.29013E-04   -0.79252E-05  6104   0.455E-02    0.600E-03
DAV:  19    -0.988008187925E+03   -0.19450E-04   -0.37817E-05  5304   0.413E-02    0.486E-03
DAV:  20    -0.988008206898E+03   -0.18974E-04   -0.31359E-05  5392   0.365E-02    0.369E-03
DAV:  21    -0.988008215412E+03   -0.85137E-05   -0.22888E-05  5200   0.352E-02
   1 F= -.98800822E+03 E0= -.98800822E+03  d E =-.606776E-33  mag=     4.0000

  FREE ENERGIE OF THE ION-ELECTRON SYSTEM (eV)
  ---------------------------------------------------
  free  energy   TOTEN  =      -988.00821541 eV

  energy  without entropy=     -988.00821541  energy(sigma->0) =     -988.00821541

 POSITION                                       TOTAL-FORCE (eV/Angst)
 -----------------------------------------------------------------------------------
      3.49079      2.36642      8.87856         0.143713      0.530809     -0.325648
      1.67873      0.36653     10.23779         0.177509      0.030210     -0.176776
      4.93212      0.28558     10.30778         0.210898     -0.050546      0.068382
      0.23200     15.07345     11.97619         0.079105     -0.468478      0.062728
      3.44107      2.66046     15.29254         0.079105      0.468478     -0.062728
      1.72304      0.78535     16.96094         0.210898      0.050546     -0.068382
      4.88781      0.70439     17.03094         0.177509     -0.030210      0.176776
      0.28172     15.36749     18.39016         0.143713     -0.530809      0.325648
      3.33347      0.74085      9.37401        -0.344277     -0.374110     -0.022758
      0.12341     16.61997     11.21773        -0.342822      0.362522      0.072617
      3.33249      1.11394     16.05100        -0.342822     -0.362522     -0.072617
      0.12439      0.33007     17.89472        -0.344277      0.374110      0.022758
      3.34014     15.15950      7.90110         0.018777     -0.079569     -0.006250
      0.13734     12.00288      8.58057         0.003110     -0.005195     -0.033153
      3.34780      8.57527      8.64064        -0.012645      0.004222      0.004265
      0.12823      5.45153      8.95422        -0.007184     -0.004891      0.005592
      3.34616     11.86347     11.73894         0.008211      0.003661     -0.054483
      0.14373      8.81828     12.00618         0.014967      0.004694     -0.001280
      3.35331      5.30139     12.11511         0.003721      0.044373      0.033457
      0.15514      2.08054     12.72123         0.021961      0.031485     -0.134244
      3.36422     15.65337     14.54750         0.021961     -0.031485      0.134244
      0.14424     12.43252     15.15362         0.003721     -0.044373     -0.033457
      3.35281      8.91563     15.26255         0.014967     -0.004694      0.001280
      0.13709      5.87044     15.52978         0.008211     -0.003661      0.054483
      3.33731     12.28238     18.31451        -0.007184      0.004891     -0.005592
      0.13872      9.15865     18.62808        -0.012645     -0.004222     -0.004265
      3.34642      5.73104     18.68815         0.003110      0.005195      0.033153
      0.13106      2.57441     19.36763         0.018777      0.079569      0.006250
      0.12626     15.15874      8.30593         0.033301     -0.009299      0.153985
      3.34548     11.82389      8.44256         0.001359      0.009733     -0.003744
      0.13777      8.65986      8.77105        -0.001519     -0.009501      0.008009
      3.32919      5.08157      8.87736        -0.000753      0.028022      0.010065
      6.40806      2.31657      9.06638         0.005381      0.091653      0.134243
      3.24763     15.00139     11.44507         0.013147      0.007607     -0.028924
      0.13166     12.29681     11.81211        -0.012117     -0.064915      0.169841
      3.35281      8.65492     11.95286        -0.006558     -0.006037     -0.019118
      0.14336      5.54912     12.21070        -0.001555     -0.103869      0.035233
      3.36479      2.04652     12.60150        -0.005727      0.033873     -0.194091
      0.15572     15.68740     14.66723        -0.005727     -0.033873      0.194091
      3.35244     12.18479     15.05803        -0.001555      0.103869     -0.035233
      0.14373      9.07899     15.31587        -0.006558      0.006037      0.019118
      3.34073      5.43711     15.45662        -0.012117      0.064915     -0.169841
      0.03855      2.73252     15.82366         0.013147     -0.007607      0.028924
      3.19898     15.41734     18.20234         0.005381     -0.091653     -0.134243
      0.12011     12.65234     18.39137        -0.000753     -0.028022     -0.010065
      3.34685      9.07405     18.49768        -0.001519      0.009501     -0.008009
      0.13640      5.91003     18.82617         0.001359     -0.009733      0.003744
      3.33534      2.57517     18.96279         0.033301      0.009299     -0.153985
 -----------------------------------------------------------------------------------
    total drift:                                0.050076     -0.002401      0.000444
```

The slab's point 2:

```
       N       E                     dE             d eps       ncg     rms          rms(c)
DAV:   1    -0.986215997395E+03   -0.98622E+03   -0.15052E+02  8016   0.503E+01    0.469E+00
DAV:   2    -0.987958784355E+03   -0.17428E+01   -0.15709E+01 11576   0.196E+01    0.103E+00
DAV:   3    -0.988055226637E+03   -0.96442E-01   -0.92392E-01 11832   0.594E+00    0.951E-01
DAV:   4    -0.988059592278E+03   -0.43656E-02   -0.97281E-02 11856   0.189E+00    0.883E-01
DAV:   5    -0.988058299294E+03    0.12930E-02   -0.32471E-02 11440   0.919E-01    0.439E-01
DAV:   6    -0.988063173327E+03   -0.48740E-02   -0.23523E-02 11440   0.519E-01    0.225E-01
DAV:   7    -0.988063998063E+03   -0.82474E-03   -0.38639E-03 11832   0.329E-01    0.181E-01
DAV:   8    -0.988065700323E+03   -0.17023E-02   -0.28482E-03 10904   0.214E-01    0.125E-01
DAV:   9    -0.988066145976E+03   -0.44565E-03   -0.11004E-03 10592   0.136E-01    0.965E-02
DAV:  10    -0.988067153961E+03   -0.10080E-02   -0.16775E-03 10344   0.145E-01    0.521E-02
DAV:  11    -0.988067383258E+03   -0.22930E-03   -0.46231E-04 10216   0.875E-02    0.459E-02
DAV:  12    -0.988067684393E+03   -0.30113E-03   -0.26089E-04  7728   0.617E-02    0.408E-02
DAV:  13    -0.988068404559E+03   -0.72017E-03   -0.85242E-04  9296   0.102E-01    0.244E-02
DAV:  14    -0.988068560237E+03   -0.15568E-03   -0.24241E-04  7808   0.638E-02    0.222E-02
DAV:  15    -0.988068673731E+03   -0.11349E-03   -0.98236E-05  6280   0.483E-02    0.138E-02
DAV:  16    -0.988068840061E+03   -0.16633E-03   -0.18358E-04  7584   0.509E-02    0.899E-03
DAV:  17    -0.988068868103E+03   -0.28041E-04   -0.29756E-05  5128   0.417E-02    0.705E-03
DAV:  18    -0.988068932792E+03   -0.64689E-04   -0.40699E-05  5696   0.379E-02    0.430E-03
DAV:  19    -0.988068974284E+03   -0.41492E-04   -0.17909E-05  5184   0.362E-02    0.265E-03
DAV:  20    -0.988069005908E+03   -0.31624E-04   -0.24154E-05  5408   0.323E-02    0.248E-03
DAV:  21    -0.988069038571E+03   -0.32662E-04   -0.14877E-05  5240   0.317E-02    0.186E-03
DAV:  22    -0.988069082067E+03   -0.43496E-04   -0.24610E-05  5504   0.278E-02    0.180E-03
DAV:  23    -0.988069099865E+03   -0.17798E-04   -0.87802E-06  5024   0.298E-02    0.140E-03
DAV:  24    -0.988069114169E+03   -0.14304E-04   -0.81004E-06  5000   0.236E-02
   1 F= -.98806911E+03 E0= -.98806911E+03  d E =-.209476E-41  mag=     4.0000

  FREE ENERGIE OF THE ION-ELECTRON SYSTEM (eV)
  ---------------------------------------------------
  free  energy   TOTEN  =      -988.06911417 eV

  energy  without entropy=     -988.06911417  energy(sigma->0) =     -988.06911417
```

The slab's point 3, which is its lowest:

```
       N       E                     dE             d eps       ncg     rms          rms(c)
DAV:   1    -0.987792708746E+03   -0.98779E+03   -0.23177E+01  6768   0.150E+01    0.102E+00
DAV:   2    -0.988064507878E+03   -0.27180E+00   -0.24209E+00 11400   0.818E+00    0.391E-01
DAV:   3    -0.988077953342E+03   -0.13445E-01   -0.14586E-01 11848   0.240E+00    0.355E-01
DAV:   4    -0.988078410466E+03   -0.45712E-03   -0.17149E-02 11832   0.769E-01    0.305E-01
DAV:   5    -0.988077382623E+03    0.10278E-02   -0.89150E-03 11240   0.421E-01    0.138E-01
DAV:   6    -0.988077909927E+03   -0.52730E-03   -0.45311E-03 11536   0.223E-01    0.108E-01
DAV:   7    -0.988078004518E+03   -0.94591E-04   -0.71394E-04 11080   0.134E-01    0.919E-02
DAV:   8    -0.988078179054E+03   -0.17454E-03   -0.69954E-04  9880   0.112E-01    0.574E-02
DAV:   9    -0.988078357370E+03   -0.17832E-03   -0.67018E-04 10432   0.962E-02    0.330E-02
DAV:  10    -0.988078442148E+03   -0.84778E-04   -0.20517E-04  7320   0.640E-02    0.260E-02
DAV:  11    -0.988078636434E+03   -0.19429E-03   -0.21925E-04  7312   0.580E-02    0.176E-02
DAV:  12    -0.988078803159E+03   -0.16673E-03   -0.13351E-04  6688   0.529E-02    0.106E-02
DAV:  13    -0.988078909643E+03   -0.10648E-03   -0.87594E-05  6392   0.474E-02    0.661E-03
DAV:  14    -0.988078975325E+03   -0.65682E-04   -0.47305E-05  5784   0.419E-02    0.509E-03
DAV:  15    -0.988079042825E+03   -0.67501E-04   -0.27524E-05  5408   0.386E-02    0.298E-03
DAV:  16    -0.988079115903E+03   -0.73078E-04   -0.34353E-05  5728   0.345E-02    0.190E-03
DAV:  17    -0.988079144195E+03   -0.28292E-04   -0.16160E-05  5168   0.340E-02    0.176E-03
DAV:  18    -0.988079188931E+03   -0.44736E-04   -0.20996E-05  5424   0.307E-02    0.138E-03
DAV:  19    -0.988079217710E+03   -0.28779E-04   -0.25205E-05  5504   0.319E-02    0.138E-03
DAV:  20    -0.988079235686E+03   -0.17976E-04   -0.12803E-05  5112   0.280E-02    0.966E-04
DAV:  21    -0.988079244658E+03   -0.89723E-05   -0.81328E-06  5008   0.267E-02
   1 F= -.98807924E+03 E0= -.98807924E+03  d E =-.111341E-49  mag=     4.0000

  FREE ENERGIE OF THE ION-ELECTRON SYSTEM (eV)
  ---------------------------------------------------
  free  energy   TOTEN  =      -988.07924466 eV

  energy  without entropy=     -988.07924466  energy(sigma->0) =     -988.07924466

 POSITION                                       TOTAL-FORCE (eV/Angst)
 -----------------------------------------------------------------------------------
      3.54771      2.36908      8.85287         0.082304      0.346988     -0.192870
      1.69104      0.37624     10.21633         0.133797      0.041357     -0.095912
      4.93965      0.28395     10.31692         0.188884     -0.067255      0.090125
      0.23200     15.07345     11.97619         0.128377     -0.467499      0.039710
      3.44107      2.66046     15.29254         0.128377      0.467499     -0.039710
      1.73057      0.78698     16.95180         0.188884      0.067255     -0.090125
      4.90012      0.69469     17.05240         0.133797     -0.041357      0.095912
      0.33863     15.36483     18.41586         0.082304     -0.346988      0.192870
      3.33744      0.74383      9.35651        -0.276628     -0.199100      0.003348
      0.12341     16.61997     11.21773        -0.461744      0.422020      0.110961
      3.33249      1.11394     16.05100        -0.461744     -0.422020     -0.110961
      0.12837      0.32709     17.91222        -0.276628      0.199100     -0.003348
      3.38111     15.13545      7.93866         0.043290     -0.048911     -0.031994
      0.15868     12.00635      8.57361        -0.008628     -0.021469     -0.006623
      3.34784      8.57205      8.63774         0.001609      0.016585      0.005743
      0.12908      5.47801      8.97583         0.001683      0.003804     -0.015732
      3.34616     11.86347     11.73894         0.017177      0.009144     -0.055359
      0.14373      8.81828     12.00618         0.015372      0.012567      0.008986
      3.35331      5.30139     12.11511         0.009195      0.020002      0.019091
      0.15514      2.08054     12.72123         0.073068      0.045831     -0.133483
      3.36422     15.65337     14.54750         0.073068     -0.045831      0.133483
      0.14424     12.43252     15.15362         0.009195     -0.020002     -0.019091
      3.35281      8.91563     15.26255         0.015372     -0.012567     -0.008986
      0.13709      5.87044     15.52978         0.017177     -0.009144      0.055359
      3.33815     12.25590     18.29290         0.001683     -0.003804      0.015732
      0.13876      9.16187     18.63098         0.001609     -0.016585     -0.005743
      3.36775      5.72757     18.69512        -0.008628      0.021469      0.006623
      0.17204      2.59846     19.33007         0.043290      0.048911      0.031994
      0.17384     15.17173      8.35799         0.006680     -0.025914      0.013731
      3.36384     11.83162      8.43660         0.007131     -0.015249     -0.000186
      0.14089      8.67295      8.77045        -0.000864      0.009879      0.009660
      3.33361      5.10781      8.86990        -0.007253     -0.014300      0.007880
      6.39221      2.35597      9.12973         0.001850      0.027390      0.014173
      3.24763     15.00139     11.44507         0.057312      0.021343     -0.041253
      0.13166     12.29681     11.81211        -0.007480     -0.094378      0.153325
      3.35281      8.65492     11.95286        -0.005613      0.002475     -0.022010
      0.14336      5.54912     12.21070         0.002915     -0.054635      0.083350
      3.36479      2.04652     12.60150        -0.002435      0.031340     -0.197820
      0.15572     15.68740     14.66723        -0.002435     -0.031340      0.197820
      3.35244     12.18479     15.05803         0.002915      0.054635     -0.083350
      0.14373      9.07899     15.31587        -0.005613     -0.002475      0.022010
      3.34073      5.43711     15.45662        -0.007480      0.094378     -0.153325
      0.03855      2.73252     15.82366         0.057312     -0.021343      0.041253
      3.18313     15.37794     18.13900         0.001850     -0.027390     -0.014173
      0.12453     12.62611     18.39883        -0.007253      0.014300     -0.007880
      3.34997      9.06097     18.49828        -0.000864     -0.009879     -0.009660
      0.15477      5.90229     18.83213         0.007131      0.015249      0.000186
      3.38291      2.56219     18.91074         0.006680      0.025914     -0.013731
 -----------------------------------------------------------------------------------
    total drift:                                0.018446     -0.001347     -0.000122

 magnetization (x)

# of ion       s       p       d       f       tot
--------------------------------------------------
    1       -0.006  -0.120   0.002   0.000  -0.124
    2       -0.009  -0.137   0.005   0.000  -0.141
    3       -0.010  -0.150   0.005   0.000  -0.155
    4       -0.005  -0.102   0.002   0.000  -0.105
    5       -0.005  -0.102   0.002   0.000  -0.105
    6       -0.010  -0.150   0.005   0.000  -0.155
    7       -0.009  -0.137   0.005   0.000  -0.141
    8       -0.006  -0.120   0.002   0.000  -0.124
    9        0.010   0.010   0.943  -0.001   0.962
   10        0.008   0.011   0.932  -0.001   0.951
   11        0.008   0.011   0.932  -0.001   0.951
   12        0.010   0.010   0.943  -0.001   0.962
   13        0.000  -0.014   0.002   0.000  -0.012
   14        0.000   0.001   0.000   0.000   0.001
   15       -0.000  -0.000   0.000   0.000  -0.000
   16        0.000   0.000   0.000   0.000   0.000
   17        0.000   0.000   0.000   0.000   0.000
   18        0.000  -0.000   0.000   0.000  -0.000
   19        0.000   0.001   0.000   0.000   0.001
   20        0.000  -0.006   0.004   0.000  -0.002
   21        0.000  -0.006   0.004   0.000  -0.002
   22        0.000   0.001   0.000   0.000   0.001
   23        0.000  -0.000   0.000   0.000  -0.000
   24        0.000   0.000   0.000   0.000   0.000
   25        0.000   0.000   0.000   0.000   0.000
   26       -0.000  -0.000   0.000   0.000  -0.000
   27        0.000   0.001   0.000   0.000   0.001
   28        0.000  -0.014   0.002   0.000  -0.012
   29        0.000   0.001   0.014   0.001   0.016
   30       -0.000  -0.000   0.001   0.000   0.001
   31       -0.000  -0.000   0.000   0.000   0.000
   32       -0.000  -0.001  -0.000  -0.000  -0.001
   33        0.000   0.000   0.004   0.000   0.004
   34       -0.000  -0.000   0.004   0.000   0.004
   35       -0.000  -0.001   0.000  -0.000  -0.001
   36       -0.000  -0.000   0.000   0.000   0.000
   37       -0.000   0.000   0.001   0.000   0.001
   38       -0.000   0.002   0.007   0.001   0.010
   39       -0.000   0.002   0.007   0.001   0.010
   40       -0.000   0.000   0.001   0.000   0.001
   41       -0.000  -0.000   0.000   0.000   0.000
   42       -0.000  -0.001   0.000  -0.000  -0.001
   43       -0.000  -0.000   0.004   0.000   0.004
   44        0.000   0.000   0.004   0.000   0.004
   45       -0.000  -0.001  -0.000  -0.000  -0.001
   46       -0.000  -0.000   0.000   0.000   0.000
   47       -0.000  -0.000   0.001   0.000   0.001
   48        0.000   0.001   0.014   0.001   0.016
--------------------------------------------------
tot         -0.024  -1.011   3.851   0.002   2.819
```

For each point the relaxation's driver returned the following. Its force is the largest on a free atom, after the crystal's are taken off.

| Point | Energy (eV) | Work added back (eV) | Largest force (eV/Å) | Surface energy (J/m²) | Expected further fall (J/m²) | Electronic cycles |
| --- | --- | --- | --- | --- | --- | --- |
| 1 | −988.0082 | −0.0288 | 0.303 | 0.5228 | 0.0034 | 21 |
| 2 | −988.0691 | −0.0079 | 0.157 | 0.5198 | 0.0007 | 24 |
| 3 | −988.0792 | −0.0072 | 0.093 | 0.5191 | 0.0002 | 21 |

At the lowest point, γ = (E_slab + W − N e_crystal)/2A = (−988.0792 + (−0.0072) − 48 × (−20.72952))/(2 × 106.95) = 0.03240 eV/Å², or 0.519 J/m². PET-OMat gave 0.507. The largest force on a held atom is 0.64 eV/Å. The relaxation ends here, since a further step is expected to gain under 0.004 J/m².

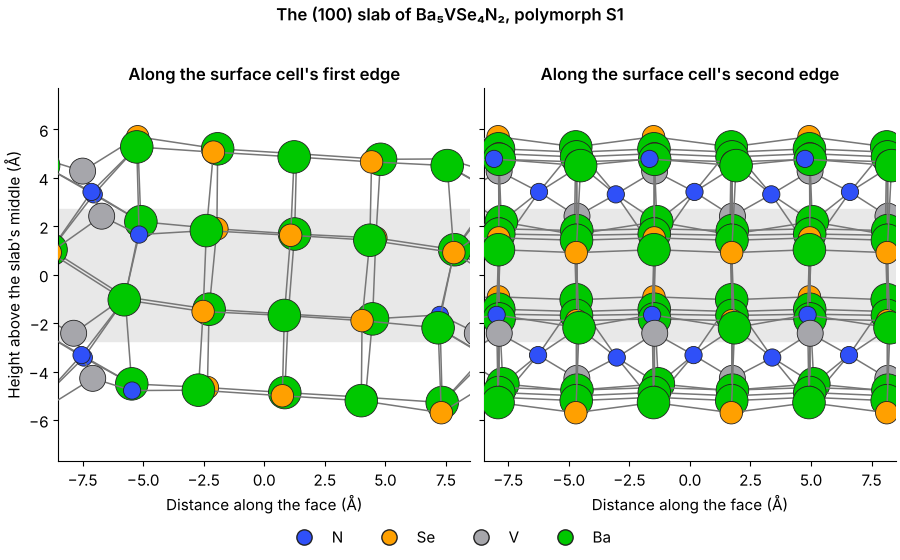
The (100) slab at its lowest point in DFT, seen edge on from two directions, with vacuum above and below. The grey band spans the atoms that were held where the crystal has them.

To test the thickness, the same cut is relaxed in PET-OMat with more repeats and a deeper skin of free atoms, in the cut's own symmetry. It returned:

| Atoms | Thickness (Å) | Energy (eV) | Crystal's energy per atom (eV) | γ (J/m²) |
| --- | --- | --- | --- | --- |
| 48 | 11.47 | −279.9209 | −5.972719 | 0.5071 |
| 72 | 18.12 | −423.2959 | −5.972719 | 0.5049 |
| 96 | 24.76 | −566.6467 | −5.972719 | 0.5044 |

Once relaxed it has Se and Ba outermost. The atom that moved most is Ba 48, by 0.37 Å. The atoms are numbered in the order of VASP's output. In the table x and y lie in the face and z is the height above the slab's middle, all in Å. The move is from the atom's place in the crystal, and a positive outward move is away from the middle. Neighbours are counted out to the bonds' cutoffs.

| Atom | x | y | z | Move | Outward | Neighbours in the crystal, as cut and relaxed |
| --- | --- | --- | --- | --- | --- | --- |
| N 1 | 3.548 | 2.369 | −4.781 | 0.243 | −0.208 | 5, 4, 4 |
| N 2 | 1.691 | 0.376 | −3.418 | 0.057 | +0.056 | 6, 6, 6 |
| N 3 | 4.940 | 0.284 | −3.317 | 0.066 | +0.032 | 6, 6, 6 |
| N 4 | 0.232 | 15.073 | −1.658 | held |  | 5, 5, 6 |
| N 5 | 3.441 | 2.660 | 1.658 | held |  | 5, 5, 6 |
| N 6 | 1.731 | 0.787 | 3.317 | 0.066 | +0.032 | 6, 6, 6 |
| N 7 | 4.900 | 0.695 | 3.418 | 0.057 | +0.056 | 6, 6, 6 |
| N 8 | 0.339 | 15.365 | 4.781 | 0.243 | −0.208 | 5, 4, 4 |
| V 9 | 3.337 | 0.744 | −4.278 | 0.049 | +0.047 | 4, 4, 4 |
| V 10 | 0.123 | 16.620 | −2.417 | held |  | 4, 4, 4 |
| V 11 | 3.332 | 1.114 | 2.417 | held |  | 4, 4, 4 |
| V 12 | 0.128 | 0.327 | 4.278 | 0.049 | +0.047 | 4, 4, 4 |
| Se 13 | 3.381 | 15.135 | −5.696 | 0.166 | −0.039 | 7, 5, 5 |
| Se 14 | 0.159 | 12.006 | −5.061 | 0.098 | −0.067 | 6, 5, 5 |
| Se 15 | 3.348 | 8.572 | −4.997 | 0.027 | −0.023 | 6, 5, 5 |
| Se 16 | 0.129 | 5.478 | −4.659 | 0.100 | −0.094 | 6, 5, 5 |
| Se 17 | 3.346 | 11.863 | −1.895 | held |  | 6, 6, 6 |
| Se 18 | 0.144 | 8.818 | −1.628 | held |  | 6, 6, 6 |
| Se 19 | 3.353 | 5.301 | −1.519 | held |  | 6, 6, 6 |
| Se 20 | 0.155 | 2.081 | −0.913 | held |  | 7, 7, 7 |
| Se 21 | 3.364 | 15.653 | 0.913 | held |  | 7, 7, 7 |
| Se 22 | 0.144 | 12.433 | 1.519 | held |  | 6, 6, 6 |
| Se 23 | 3.353 | 8.916 | 1.628 | held |  | 6, 6, 6 |
| Se 24 | 0.137 | 5.870 | 1.895 | held |  | 6, 6, 6 |
| Se 25 | 3.338 | 12.256 | 4.659 | 0.100 | −0.094 | 6, 5, 5 |
| Se 26 | 0.139 | 9.162 | 4.997 | 0.027 | −0.023 | 6, 5, 5 |
| Se 27 | 3.368 | 5.728 | 5.061 | 0.098 | −0.067 | 6, 5, 5 |
| Se 28 | 0.172 | 2.598 | 5.696 | 0.166 | −0.039 | 7, 5, 5 |
| Ba 29 | 0.174 | 15.172 | −5.276 | 0.374 | −0.338 | 7, 5, 6 |
| Ba 30 | 3.364 | 11.832 | −5.198 | 0.029 | −0.026 | 6, 5, 5 |
| Ba 31 | 0.141 | 8.673 | −4.864 | 0.113 | −0.102 | 6, 5, 5 |
| Ba 32 | 3.334 | 5.108 | −4.764 | 0.067 | −0.061 | 6, 5, 5 |
| Ba 33 | −0.026 | 2.356 | −4.505 | 0.082 | +0.046 | 7, 6, 6 |
| Ba 34 | 3.248 | 15.001 | −2.189 | held |  | 7, 7, 7 |
| Ba 35 | 0.132 | 12.297 | −1.822 | held |  | 6, 6, 6 |
| Ba 36 | 3.353 | 8.655 | −1.682 | held |  | 6, 6, 6 |
| Ba 37 | 0.143 | 5.549 | −1.424 | held |  | 6, 6, 6 |
| Ba 38 | 3.365 | 2.047 | −1.033 | held |  | 7, 7, 7 |
| Ba 39 | 0.156 | 15.687 | 1.033 | held |  | 7, 7, 7 |
| Ba 40 | 3.352 | 12.185 | 1.424 | held |  | 6, 6, 6 |
| Ba 41 | 0.144 | 9.079 | 1.682 | held |  | 6, 6, 6 |
| Ba 42 | 3.341 | 5.437 | 1.822 | held |  | 6, 6, 6 |
| Ba 43 | 0.039 | 2.733 | 2.189 | held |  | 7, 7, 7 |
| Ba 44 | 3.183 | 15.378 | 4.505 | 0.082 | +0.046 | 7, 6, 6 |
| Ba 45 | 0.125 | 12.626 | 4.764 | 0.067 | −0.061 | 6, 5, 5 |
| Ba 46 | 3.350 | 9.061 | 4.864 | 0.113 | −0.102 | 6, 5, 5 |
| Ba 47 | 0.155 | 5.902 | 5.198 | 0.029 | −0.026 | 6, 5, 5 |
| Ba 48 | 3.383 | 2.562 | 5.276 | 0.374 | −0.338 | 7, 5, 6 |

These are the cut slab's bonds that have an atom within 2 Å of the outermost ones, with the same pairs of atoms after relaxing.

| Bond | Count | Mean and range as cut (Å) | Relaxed (Å) |
| --- | --- | --- | --- |
| Ba–N | 14 | 3.066 (2.78 to 3.44) | 2.997 (2.75 to 3.58) |
| Ba–Se | 46 | 3.310 (3.15 to 3.56) | 3.280 (3.13 to 3.61) |
| V–N | 6 | 1.833 (1.73 to 1.89) | 1.844 (1.71 to 1.92) |
| V–Se | 2 | 2.602 (2.60) | 2.678 (2.68) |

No surface stress is taken from this slab, since a held atom is under more than 0.5 eV/Å or has lost a neighbour.

By Tersoff and Hamann's rule, an STM's current follows the density of the states between the Fermi level and the bias, at the tip. The tip is set to follow the density that those states have on average 2.5 Å above the outermost atom, or 8 times their largest near 5 Å if that is more. From VASP's partial densities the program returned:

| States | Window on the slab's zero (eV) | Levels in it | Density followed (e/Å³) | Lowest and highest tip (Å) | Corrugation (Å) |
| --- | --- | --- | --- | --- | --- |
| filled | 0.44 to 0.95 | 24 | 1.70e−05 | −1.13 and 3.41 | at least 4.54 |
| empty | 1.56 to 2.07 | 28 | 1.57e−04 | 0.30 and 3.56 | at least 3.26 |

The tip is kept between −2.0 and 5 Å. An image that rests on few levels depends on the k-mesh. A crystal with a gap would have to be doped, or be a thin film on a conductor, to be imaged.

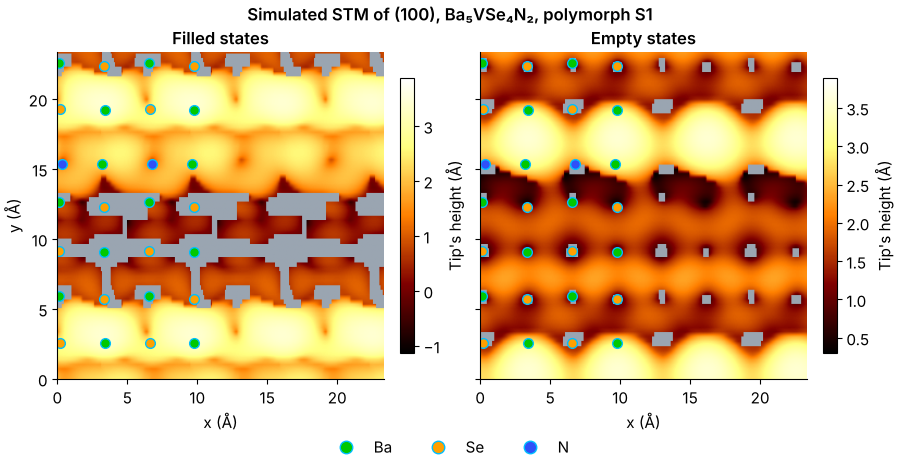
The (100) slab's upper side in a simulated constant-current STM, from its filled and empty states within 0.5 eV of the gap. Heights are from the outermost atom, and the atoms within 1.2 Å of that are marked in the left half. In the grey areas the tip came within 1.5 Å of an atom, or within 0.15 Å of its lowest allowed height, before it reached that current, and gaps of under about 1 Å between such areas are grey too.

### What the slabs give

| Face | DFT (J/m²) | PET-OMat (J/m²) | Ratio | 2γ in DFT (meV/Å²) |
| --- | --- | --- | --- | --- |
| (001) | 0.417 | 0.405 | 1.03 | 52.0 |
| (100) | 0.519 | 0.507 | 1.02 | 64.8 |

The errors of (001) in J/m² are 0.000 for further relaxation, 0.002 for the thickness and 0.000 for the mesh, which combine as √(0.000² + 0.002² + 0.000²) = 0.002 (rounded up to 0.01). The errors of (100) in J/m² are 0.000 for further relaxation, 0.003 for the thickness and 0.000 for the mesh, which combine as √(0.000² + 0.003² + 0.000²) = 0.003 (rounded up to 0.01). The mesh's was found on (001), and is taken for every face. The error bars cover further relaxation, the thickness and the mesh. They don't cover any difference between the slab's and the crystal's filling of the orbitals or the functional's own error.

The least work that parts the crystal along (001) is that of making two faces, 2γ = 0.833 J/m². A real crack takes more.

### Result

Of the 2 faces calculated in r²SCAN+rVV10+U, the lowest is (001) at 0.42 ± 0.01 J/m², with Se and Ba outermost on top and Ba and Se below. Its cut breaks 4 Ba–Se bonds in each surface cell. Making two such faces takes 2γ = 0.83 J/m², or 52 meV/Å². Next comes (100) at 0.52 ± 0.01 J/m². PET-OMat gives 0.40 and 0.51 for these. The error bars cover further relaxation, the thickness and the mesh. They don't cover any difference between the slab's and the crystal's filling of the orbitals or the functional's own error. In PET-OMat the 11 faces run from 0.40 to 0.75 J/m².

By PET-OMat's energies the equilibrium crystal has the most area on (001) (35% of its area), (010) (28%) and (100) (20%), with a mean of 0.48 J/m².

### Limits

The faces are clean, in vacuum and at 0 K, and have the crystal's own composition. A rearrangement that one shake missed, a reconstruction in a larger cell, another termination or adsorbed molecules could lower them. The two sides of (001) differ, so its energy is their mean. In PET-OMat an atom moves over 2 Å on (110), which may be a reaction. DFT didn't check that, and the ranking depends on it.

## Band edges against the vacuum of Ba₅VSe₄N₂, polymorph S1

### Set-up

The slabs are cut from polymorph S1, as DFT relaxed it. All the spins start parallel, as in the crystal's lowest order. No other order or filling of the orbitals was tried in the slabs. U is 1.8 eV on V, as calculated for this crystal. The crystal's cell and atoms were relaxed without U, and are kept. The slabs are those of the surface energies, with the same indices.

A crystal's levels have no zero of their own, so a slab ties them to the vacuum. A thin slab's own levels are moved by its faces and by confinement, so the crystal's edges are carried into it instead, by the potential at the cores of the atoms in its middle. The ionisation energy runs from the valence top to the vacuum, and the electron affinity from the conduction bottom. Both depend on the face, through its dipole.

### The crystal

In r²SCAN+rVV10+U on a 4×4×2 mesh, VASP printed the potential at each atom's core, and the levels at the k-points of the two edges:

```
 average (electrostatic) potential at core
       1-120.8570       2-121.1474       3-121.1474       4-120.8570       5-102.0840
       6-102.0840       7 -57.4022       8 -57.6246       9 -57.6246      10 -57.4022
      11 -57.2096      12 -57.4223      13 -57.2096      14 -57.4223      15 -88.7596
      16 -88.3994      17 -88.3994      18 -88.7596      19 -88.3547      20 -88.3547
      21 -88.4417      22 -88.2645      23 -88.2645      24 -88.4417

 spin component 1
 k-point    11 :       0.2500    0.0000    0.5000
  band No.  band energies     occupation 
     96       3.1349      1.00000
     97       4.5301      1.00000
     98       4.6569      1.00000
     99       5.4719      0.00000
    100       5.7045      0.00000
    101       5.8877      0.00000

 spin component 1
 k-point     1 :       0.0000    0.0000    0.0000
  band No.  band energies     occupation 
     96       3.1093      1.00000
     97       4.5117      1.00000
     98       4.5451      1.00000
     99       5.2150      0.00000
    100       5.3033      0.00000
    101       5.5347      0.00000
```

The highest filled level is 4.657 eV and the lowest empty one 5.215, on the crystal's own zero. The gap on this mesh is 0.558 eV.

### The (001) face

The slab has 24 atoms in 1 repeat of the crystal, and as cut is 13.7 Å thick. No thicker one was run in DFT.

This is VASP's electrostatic energy of an electron, averaged over planes, on the slab's own zero. Each pair is a height above the slab's middle in Å and the energy in eV.

```
−14.23 4.115; −13.73 4.115; −13.23 4.115; −12.73 4.115; −12.23 4.115; −11.73 4.114; −11.23 4.113; −10.73 4.110; −10.23 4.104; −9.73 4.088; −9.23 4.039; −8.73 3.883; −8.23 3.338; −7.73 1.236; −7.23 −5.904; −6.73 −10.987; −6.23 −8.100; −5.73 0.157; −5.23 3.104; −4.73 2.822; −4.23 −1.319; −3.73 −8.870; −3.23 −10.766; −2.73 −4.792; −2.23 1.194; −1.73 2.493; −1.23 0.865; −0.73 −4.816; −0.23 −9.302; 0.27 −6.185; 0.77 −2.738; 1.27 −3.609; 1.77 −4.937; 2.27 −2.244; 2.77 −4.736; 3.27 −8.259; 3.77 −7.511; 4.27 −0.651; 4.77 2.198; 5.27 1.678; 5.77 −3.053; 6.27 −9.131; 6.77 −9.650; 7.27 −3.399; 7.77 2.083; 8.27 3.800; 8.77 4.255; 9.27 4.380; 9.77 4.413; 10.27 4.422; 10.77 4.423; 11.27 4.423; 11.77 4.422; 12.27 4.422; 12.77 4.421; 13.27 4.420; 13.77 4.420; 14.27 4.420
```

The vacuum level, read 1.5 Å from the cell's edge, is 4.115 eV below the slab and 4.421 above it. It changes by 0.000 eV over the next 0.7 Å inward.

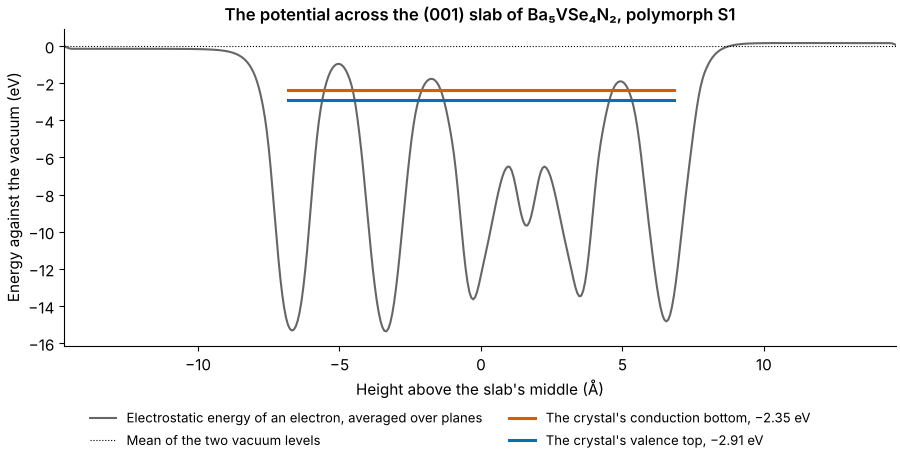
The potential across the (001) slab in r²SCAN+rVV10+U, with the crystal's band edges placed on it. The step at the cell's edge is the dipole correction.

VASP printed the potential at each atom's core, and the levels at the k-points of the slab's highest filled one and its lowest empty one:

```
 average (electrostatic) potential at core
       1-124.1457       2-124.4408       3-124.4432       4-124.1475       5-105.3809
       6-105.3849       7 -60.4085       8 -60.2565       9 -60.7173      10 -60.7153
      11 -60.9246      12 -60.9182      13 -60.4116      14 -60.4124      15 -92.0281
      16 -92.1247      17 -91.9788      18 -91.6430      19 -91.5678      20 -91.6823
      21 -91.5289      22 -91.5798      23 -91.7889      24 -92.4544

 spin component 1
 k-point    10 :       0.5000    0.5000    0.0000
  band No.  band energies     occupation 
     96      -0.3168      1.00000
     97       1.3484      1.00000
     98       1.3567      1.00000
     99       3.0025      0.00000
    100       3.0173      0.00000
    101       3.3429      0.00000

 spin component 1
 k-point     1 :       0.0000    0.0000    0.0000
  band No.  band energies     occupation 
     96      -0.0973      1.00000
     97       1.2068      1.00000
     98       1.2427      1.00000
     99       2.0955      0.00000
    100       2.1365      0.00000
    101       2.2460      0.00000
```

The potential at each atom's core, in eV, is compared with that at the same site of the crystal. The atoms marked as inner give the shift between the two zeros, and the others show how far the face's influence reaches.

| Atom | Height (Å) | In the slab | In the crystal | Shift | Inner |
| --- | --- | --- | --- | --- | --- |
| Ba 15 | −6.79 | −92.028 | −88.399 | −3.629 |  |
| Se 7 | −6.70 | −60.408 | −57.210 | −3.199 |  |
| Se 8 | −6.60 | −60.257 | −57.210 | −3.047 |  |
| Ba 16 | −6.56 | −92.125 | −88.399 | −3.725 |  |
| Se 9 | −3.61 | −60.717 | −57.422 | −3.295 |  |
| Ba 17 | −3.45 | −91.979 | −88.760 | −3.219 |  |
| Se 10 | −3.26 | −60.715 | −57.402 | −3.313 |  |
| Ba 18 | −3.21 | −91.643 | −88.442 | −3.201 |  |
| Ba 19 | −0.47 | −91.568 | −88.264 | −3.303 | yes |
| N 1 | −0.43 | −124.146 | −120.857 | −3.289 | yes |
| Se 11 | 0.02 | −60.925 | −57.625 | −3.300 | yes |
| Ba 20 | 0.04 | −91.682 | −88.355 | −3.328 | yes |
| V 5 | 1.16 | −105.381 | −102.084 | −3.297 | yes |
| N 2 | 1.58 | −124.441 | −121.147 | −3.293 | yes |
| N 3 | 1.63 | −124.443 | −121.147 | −3.296 | yes |
| V 6 | 2.06 | −105.385 | −102.084 | −3.301 | yes |
| Ba 21 | 3.15 | −91.529 | −88.355 | −3.174 |  |
| Se 12 | 3.21 | −60.918 | −57.625 | −3.294 |  |
| N 4 | 3.64 | −124.147 | −120.857 | −3.290 |  |
| Ba 22 | 3.71 | −91.580 | −88.264 | −3.315 |  |
| Ba 23 | 6.30 | −91.789 | −88.442 | −3.347 |  |
| Se 13 | 6.36 | −60.412 | −57.402 | −3.009 |  |
| Ba 24 | 6.66 | −92.454 | −88.760 | −3.695 |  |
| Se 14 | 6.90 | −60.412 | −57.422 | −2.990 |  |

The 8 inner atoms' mean shift is −3.301 eV, with a scatter of 0.011 about a slope that, if it went on, would drop 0.02 eV from the middle to a side.

So the crystal's valence top lies at 4.657 + (−3.301) = 1.356 eV on the slab's zero. The ionisation energy is 4.268 − (1.356) = 2.912 eV, as the mean of 2.76 below and 3.07 above. The electron affinity is that less the gap, 2.912 − 0.558 = 2.354 eV.

To test the mesh, the slab's starting geometry is run on 4×4×1 and on 5×5×1. The cores' potentials and the planar averages, on each in turn:

```
 average (electrostatic) potential at core
       1-124.1152       2-124.4067       3-124.4081       4-124.1032       5-105.3446
       6-105.3500       7 -60.5173       8 -60.3593       9 -60.7168      10 -60.7056
      11 -60.9006      12 -60.8652      13 -60.2852      14 -60.2791      15 -92.1458
      16 -92.2487      17 -91.9633      18 -91.6111      19 -91.5444      20 -91.6501
      21 -91.4646      22 -91.5287      23 -91.6667      24 -92.3052

−13.23 3.871; −11.73 3.878; −10.23 3.878; −8.73 3.676; −7.23 −5.747; −5.73 −0.052; −4.23 −1.231; −2.73 −4.887; −1.23 0.884; 0.27 −6.164; 1.77 −4.941; 3.27 −8.223; 4.77 2.267; 6.27 −9.084; 7.77 2.295; 9.27 4.565; 10.77 4.608; 12.27 4.602; 13.77 4.596

 average (electrostatic) potential at core
       1-124.1151       2-124.4078       3-124.4092       4-124.1024       5-105.3450
       6-105.3503       7 -60.5182       8 -60.3603       9 -60.7178      10 -60.7064
      11 -60.9015      12 -60.8660      13 -60.2857      14 -60.2799      15 -92.1454
      16 -92.2481      17 -91.9628      18 -91.6105      19 -91.5441      20 -91.6497
      21 -91.4642      22 -91.5281      23 -91.6661      24 -92.3047

−13.23 3.872; −11.73 3.878; −10.23 3.878; −8.73 3.676; −7.23 −5.747; −5.73 −0.052; −4.23 −1.231; −2.73 −4.887; −1.23 0.884; 0.27 −6.164; 1.77 −4.942; 3.27 −8.224; 4.77 2.267; 6.27 −9.084; 7.77 2.295; 9.27 4.565; 10.77 4.608; 12.27 4.602; 13.77 4.597
```

The vacuum level less the inner cores' mean is 4.234 − (−103.465) = 107.699 eV on the first, and 4.235 − (−103.465) = 107.700 on the second.

At each point of the relaxation the driver returned the mean vacuum level and the held cores' mean potential, in eV.

| Point | Vacuum | Cores | Difference |
| --- | --- | --- | --- |
| 1 | 4.235 | −103.465 | 107.700 |
| 2 | 4.282 | −103.520 | 107.802 |
| 3 | 4.268 | −103.496 | 107.764 |

For both energies the error in eV is 0.011 for the inner cores' scatter, 0.018 for the field inside, 0.038 for the last step of the relaxation and 0.001 for the mesh, which combine as √(0.011² + 0.018² + 0.038² + 0.001²) = 0.043. The slab's highest filled level lies 0.00 eV above the crystal's valence top. Within the atoms' spheres it is 84% V d, 5% N p and 4% Se p, with 1% on the 33% of the atoms that lie within 2.5 Å of the outermost. The slab's lowest empty level lies 0.18 eV above the crystal's conduction bottom. Within the atoms' spheres it is 42% V d, 33% Ba d and 9% N p, with 10% on the 33% of the atoms that lie within 2.5 Å of the outermost.

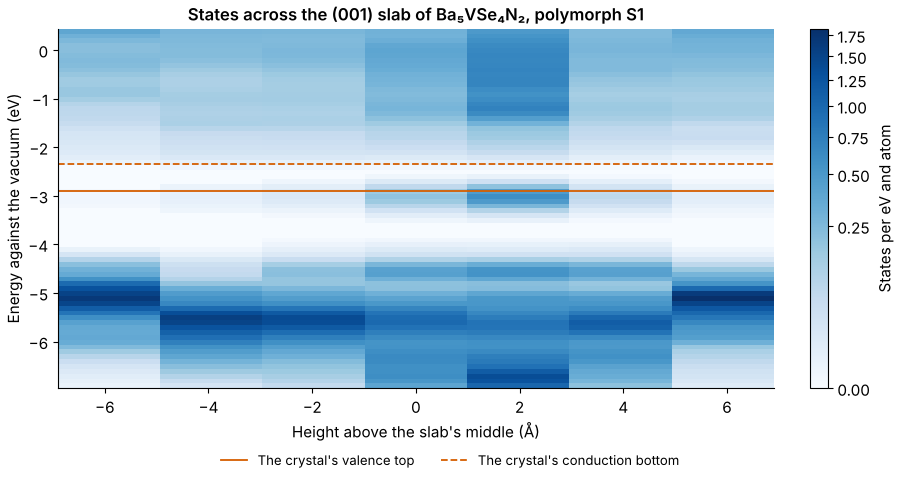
The density of states in slices across the (001) slab in r²SCAN+rVV10+U, counting only what lies within the atoms' spheres, with each atom shared between its two nearest slices. It comes from a 4×4×1 mesh with each level broadened by a Gaussian of 0.1 eV, so edges are blurred and a wide band can show false dips. The colour scale is stretched at its low end, so that faint states show.

These are the states per eV and atom near the edges, by slices of height in Å. Energies are in eV from the crystal's valence top.

| Energy | −6.9 to −4.9 | −4.9 to −3.0 | −3.0 to −1.0 | −1.0 to 1.0 | 1.0 to 3.0 | 3.0 to 4.9 | 4.9 to 6.9 |
| --- | --- | --- | --- | --- | --- | --- | --- |
| −2.40 | 1.140 | 0.953 | 0.845 | 0.687 | 0.556 | 0.606 | 1.208 |
| −2.20 | 1.669 | 0.550 | 0.466 | 0.410 | 0.509 | 0.472 | 1.833 |
| −2.00 | 1.291 | 0.329 | 0.262 | 0.209 | 0.232 | 0.192 | 0.985 |
| −1.80 | 0.562 | 0.094 | 0.182 | 0.311 | 0.381 | 0.295 | 0.377 |
| −1.60 | 0.301 | 0.057 | 0.208 | 0.426 | 0.543 | 0.425 | 0.169 |
| −1.40 | 0.096 | 0.016 | 0.050 | 0.104 | 0.125 | 0.106 | 0.021 |
| −1.20 | 0.003 | 0.001 | 0.005 | 0.012 | 0.011 | 0.014 | 0.001 |
| −1.00 | 0.000 | 0.000 | 0.000 | 0.000 | 0.001 | 0.000 | 0.000 |
| −0.80 | 0.000 | 0.000 | 0.000 | 0.000 | 0.000 | 0.000 | 0.000 |
| −0.60 | 0.000 | 0.000 | 0.000 | 0.001 | 0.003 | 0.000 | 0.000 |
| −0.40 | 0.000 | 0.001 | 0.002 | 0.031 | 0.097 | 0.010 | 0.001 |
| −0.20 | 0.001 | 0.004 | 0.011 | 0.160 | 0.488 | 0.058 | 0.005 |
| 0.00 | 0.000 | 0.004 | 0.014 | 0.158 | 0.471 | 0.061 | 0.006 |
| 0.20 | 0.000 | 0.000 | 0.001 | 0.013 | 0.037 | 0.005 | 0.000 |
| 0.40 | 0.000 | 0.000 | 0.000 | 0.000 | 0.000 | 0.000 | 0.000 |
| 0.60 | 0.002 | 0.004 | 0.004 | 0.003 | 0.005 | 0.001 | 0.001 |
| 0.80 | 0.011 | 0.025 | 0.025 | 0.029 | 0.054 | 0.016 | 0.007 |
| 1.00 | 0.019 | 0.039 | 0.043 | 0.061 | 0.109 | 0.038 | 0.034 |
| 1.20 | 0.022 | 0.056 | 0.059 | 0.088 | 0.163 | 0.063 | 0.050 |
| 1.40 | 0.055 | 0.117 | 0.115 | 0.150 | 0.294 | 0.097 | 0.068 |
| 1.60 | 0.072 | 0.108 | 0.113 | 0.252 | 0.622 | 0.153 | 0.132 |
| 1.80 | 0.093 | 0.128 | 0.131 | 0.269 | 0.674 | 0.158 | 0.135 |
| 2.00 | 0.173 | 0.135 | 0.140 | 0.240 | 0.564 | 0.134 | 0.129 |
| 2.20 | 0.152 | 0.114 | 0.136 | 0.277 | 0.685 | 0.174 | 0.166 |
| 2.40 | 0.177 | 0.129 | 0.161 | 0.305 | 0.672 | 0.215 | 0.192 |
| 2.60 | 0.235 | 0.185 | 0.214 | 0.356 | 0.675 | 0.244 | 0.235 |
| 2.80 | 0.233 | 0.234 | 0.255 | 0.387 | 0.669 | 0.258 | 0.261 |
| 3.00 | 0.222 | 0.239 | 0.252 | 0.371 | 0.625 | 0.265 | 0.290 |

### The (100) face

The slab has 48 atoms in 2 repeats of the crystal, and as cut is 11.5 Å thick. No thicker one was run in DFT.

This is VASP's electrostatic energy of an electron, averaged over planes, on the slab's own zero. Each pair is a height above the slab's middle in Å and the energy in eV.

```
−13.13 3.663; −12.63 3.663; −12.13 3.663; −11.63 3.662; −11.13 3.662; −10.63 3.662; −10.13 3.662; −9.63 3.661; −9.13 3.660; −8.63 3.655; −8.13 3.640; −7.63 3.588; −7.13 3.405; −6.63 2.759; −6.13 0.403; −5.63 −4.392; −5.13 −9.489; −4.63 −9.487; −4.13 −3.707; −3.63 −0.172; −3.13 0.255; −2.63 −1.753; −2.13 −6.979; −1.63 −9.646; −1.13 −6.525; −0.63 −1.383; −0.13 1.376; 0.37 0.380; 0.87 −3.541; 1.37 −8.706; 1.87 −9.028; 2.37 −4.517; 2.87 −0.133; 3.37 0.065; 3.87 −1.088; 4.37 −6.627; 4.87 −10.303; 5.37 −7.524; 5.87 −1.771; 6.37 1.769; 6.87 3.156; 7.37 3.518; 7.87 3.620; 8.37 3.650; 8.87 3.658; 9.37 3.661; 9.87 3.662; 10.37 3.662; 10.87 3.662; 11.37 3.662; 11.87 3.663; 12.37 3.663; 12.87 3.663; 13.37 3.663
```

The vacuum level, read 1.5 Å from the cell's edge, is 3.663 eV. It changes by 0.001 eV over the next 0.7 Å inward.

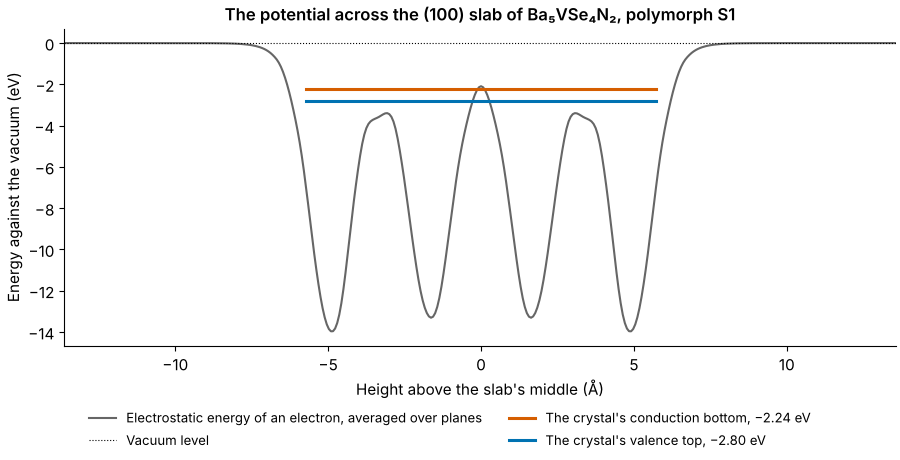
The potential across the (100) slab in r²SCAN+rVV10+U, with the crystal's band edges placed on it.

VASP printed the potential at each atom's core, and the levels at the k-points of the slab's highest filled one and its lowest empty one:

```
 average (electrostatic) potential at core
       1-124.5321       2-124.8846       3-124.9490       4-124.7234       5-124.7235
       6-124.9486       7-124.8845       8-124.5325       9-105.8565      10-105.8900
      11-105.8900      12-105.8565      13 -60.9941      14 -61.0848      15 -60.8038
      16 -61.0374      17 -61.2097      18 -61.0635      19 -61.1927      20 -61.4600
      21 -61.4600      22 -61.1927      23 -61.0635      24 -61.2097      25 -61.0374
      26 -60.8038      27 -61.0848      28 -60.9941      29 -92.8089      30 -92.7448
      31 -92.5209      32 -92.4985      33 -92.4994      34 -92.0131      35 -92.1850
      36 -92.1700      37 -92.4361      38 -92.1959      39 -92.1959      40 -92.4361
      41 -92.1700      42 -92.1850      43 -92.0131      44 -92.4993      45 -92.4985
      46 -92.5209      47 -92.7448      48 -92.8090

 spin component 1
 k-point     3 :       0.5000    0.0000    0.0000
  band No.  band energies     occupation 
    194       0.7566      1.00000
    195       0.9418      1.00000
    196       0.9418      1.00000
    197       2.2742      0.00000
    198       2.2742      0.00000
    199       2.3547      0.00000

 spin component 2
 k-point     4 :       0.0000    0.5000    0.0000
  band No.  band energies     occupation 
    190      -0.7291      1.00000
    191      -0.6489      1.00000
    192      -0.5816      1.00000
    193       1.5702      0.00000
    194       1.7533      0.00000
    195       1.8671      0.00000
```

The potential at each atom's core, in eV, is compared with that at the same site of the crystal. The atoms marked as inner give the shift between the two zeros, and the others show how far the face's influence reaches.

| Atom | Height (Å) | In the slab | In the crystal | Shift | Inner |
| --- | --- | --- | --- | --- | --- |
| Se 13 | −5.70 | −60.994 | −57.625 | −3.370 |  |
| Ba 29 | −5.28 | −92.809 | −88.355 | −4.454 |  |
| Ba 30 | −5.20 | −92.745 | −88.760 | −3.985 |  |
| Se 14 | −5.06 | −61.085 | −57.402 | −3.683 |  |
| Se 15 | −5.00 | −60.804 | −57.210 | −3.594 |  |
| Ba 31 | −4.86 | −92.521 | −88.399 | −4.121 |  |
| N 1 | −4.78 | −124.532 | −120.857 | −3.675 |  |
| Ba 32 | −4.76 | −92.499 | −88.442 | −4.057 |  |
| Se 16 | −4.66 | −61.037 | −57.422 | −3.615 |  |
| Ba 33 | −4.50 | −92.499 | −88.264 | −4.235 |  |
| V 9 | −4.28 | −105.856 | −102.084 | −3.772 |  |
| N 2 | −3.42 | −124.885 | −121.147 | −3.737 |  |
| N 3 | −3.32 | −124.949 | −121.147 | −3.802 |  |
| V 10 | −2.42 | −105.890 | −102.084 | −3.806 | yes |
| Ba 34 | −2.19 | −92.013 | −88.264 | −3.749 | yes |
| Se 17 | −1.90 | −61.210 | −57.422 | −3.787 | yes |
| Ba 35 | −1.82 | −92.185 | −88.442 | −3.743 | yes |
| Ba 36 | −1.68 | −92.170 | −88.399 | −3.771 | yes |
| N 4 | −1.66 | −124.723 | −120.857 | −3.866 | yes |
| Se 18 | −1.63 | −61.063 | −57.210 | −3.854 | yes |
| Se 19 | −1.52 | −61.193 | −57.402 | −3.791 | yes |
| Ba 37 | −1.42 | −92.436 | −88.760 | −3.676 | yes |
| Ba 38 | −1.03 | −92.196 | −88.355 | −3.841 | yes |
| Se 20 | −0.91 | −61.460 | −57.625 | −3.835 | yes |
| Se 21 | 0.91 | −61.460 | −57.625 | −3.835 | yes |
| Ba 39 | 1.03 | −92.196 | −88.355 | −3.841 | yes |
| Ba 40 | 1.42 | −92.436 | −88.760 | −3.676 | yes |
| Se 22 | 1.52 | −61.193 | −57.402 | −3.791 | yes |
| Se 23 | 1.63 | −61.063 | −57.210 | −3.854 | yes |
| N 5 | 1.66 | −124.724 | −120.857 | −3.867 | yes |
| Ba 41 | 1.68 | −92.170 | −88.399 | −3.771 | yes |
| Ba 42 | 1.82 | −92.185 | −88.442 | −3.743 | yes |
| Se 24 | 1.90 | −61.210 | −57.422 | −3.787 | yes |
| Ba 43 | 2.19 | −92.013 | −88.264 | −3.749 | yes |
| V 11 | 2.42 | −105.890 | −102.084 | −3.806 | yes |
| N 6 | 3.32 | −124.949 | −121.147 | −3.801 |  |
| N 7 | 3.42 | −124.885 | −121.147 | −3.737 |  |
| V 12 | 4.28 | −105.856 | −102.084 | −3.772 |  |
| Ba 44 | 4.50 | −92.499 | −88.264 | −4.235 |  |
| Se 25 | 4.66 | −61.037 | −57.422 | −3.615 |  |
| Ba 45 | 4.76 | −92.499 | −88.442 | −4.057 |  |
| N 8 | 4.78 | −124.532 | −120.857 | −3.675 |  |
| Ba 46 | 4.86 | −92.521 | −88.399 | −4.121 |  |
| Se 26 | 5.00 | −60.804 | −57.210 | −3.594 |  |
| Se 27 | 5.06 | −61.085 | −57.402 | −3.683 |  |
| Ba 47 | 5.20 | −92.745 | −88.760 | −3.985 |  |
| Ba 48 | 5.28 | −92.809 | −88.355 | −4.454 |  |
| Se 28 | 5.70 | −60.994 | −57.625 | −3.370 |  |

The 22 inner atoms' mean shift is −3.793 eV, with a scatter of 0.054.

So the crystal's valence top lies at 4.657 + (−3.793) = 0.864 eV on the slab's zero. The ionisation energy is 3.663 − (0.864) = 2.799 eV. The electron affinity is that less the gap, 2.799 − 0.558 = 2.241 eV.

At each point of the relaxation the driver returned the mean vacuum level and the held cores' mean potential, in eV.

| Point | Vacuum | Cores | Difference |
| --- | --- | --- | --- |
| 1 | 3.643 | −85.107 | 88.750 |
| 2 | 3.691 | −85.181 | 88.872 |
| 3 | 3.663 | −85.140 | 88.803 |

For both energies the error in eV is 0.054 for the inner cores' scatter, 0.069 for the last step of the relaxation and 0.001 for the mesh, which combine as √(0.054² + 0.069² + 0.001²) = 0.088, with the mesh's taken from (001). The slab's highest filled level lies 0.08 eV above the crystal's valence top. Within the atoms' spheres it is 79% V d, 10% N p and 4% Se p, with 47% on the 54% of the atoms that lie within 2.5 Å of the outermost. The slab's lowest empty level lies 0.15 eV above the crystal's conduction bottom. Within the atoms' spheres it is 58% Ba d, 23% V d and 8% Se d, with 35% on the 54% of the atoms that lie within 2.5 Å of the outermost.

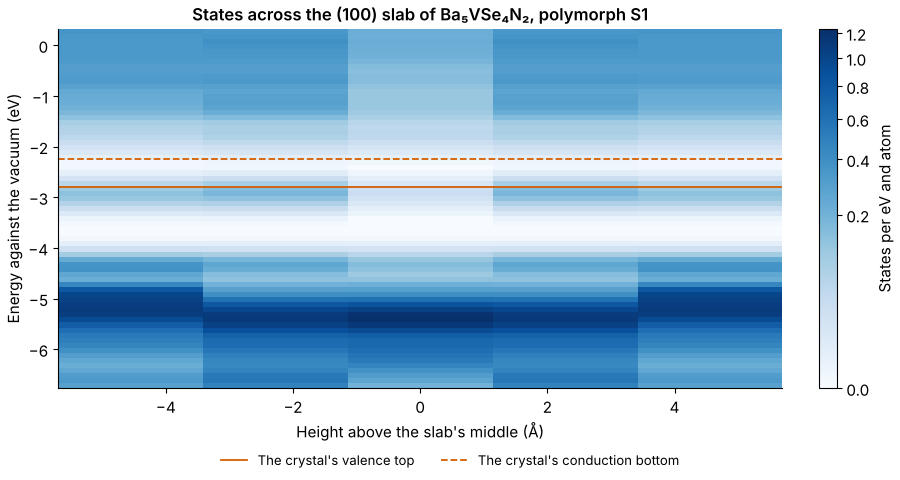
The density of states in slices across the (100) slab in r²SCAN+rVV10+U, counting only what lies within the atoms' spheres, with each atom shared between its two nearest slices. It comes from a 4×2×1 mesh with each level broadened by a Gaussian of 0.1 eV, so edges are blurred and a wide band can show false dips. The colour scale is stretched at its low end, so that faint states show.

These are the states per eV and atom near the edges, by slices of height in Å, for the upper half of the slab. Energies are in eV from the crystal's valence top.

| Energy | −1.1 to 1.1 | 1.1 to 3.4 | 3.4 to 5.7 |
| --- | --- | --- | --- |
| −2.32 | 0.849 | 0.811 | 1.072 |
| −2.12 | 0.402 | 0.400 | 0.991 |
| −1.92 | 0.214 | 0.203 | 0.458 |
| −1.72 | 0.107 | 0.150 | 0.261 |
| −1.52 | 0.154 | 0.261 | 0.367 |
| −1.32 | 0.058 | 0.082 | 0.095 |
| −1.12 | 0.003 | 0.003 | 0.004 |
| −0.92 | 0.000 | 0.000 | 0.000 |
| −0.72 | 0.000 | 0.000 | 0.000 |
| −0.52 | 0.001 | 0.010 | 0.009 |
| −0.32 | 0.010 | 0.076 | 0.068 |
| −0.12 | 0.029 | 0.180 | 0.138 |
| 0.08 | 0.014 | 0.090 | 0.056 |
| 0.28 | 0.001 | 0.006 | 0.003 |
| 0.48 | 0.000 | 0.001 | 0.000 |
| 0.68 | 0.009 | 0.015 | 0.010 |
| 0.88 | 0.029 | 0.045 | 0.032 |
| 1.08 | 0.053 | 0.083 | 0.065 |
| 1.28 | 0.057 | 0.102 | 0.089 |
| 1.48 | 0.104 | 0.226 | 0.176 |
| 1.68 | 0.118 | 0.291 | 0.223 |
| 1.88 | 0.117 | 0.269 | 0.242 |
| 2.08 | 0.150 | 0.339 | 0.321 |
| 2.28 | 0.148 | 0.304 | 0.305 |
| 2.48 | 0.184 | 0.329 | 0.327 |
| 2.68 | 0.213 | 0.352 | 0.341 |
| 2.88 | 0.223 | 0.389 | 0.342 |

### The hybrid's correction

A semilocal functional usually puts a crystal's filled levels too high and its gap too narrow. The effect of the hybrid HSE06 is found on a thin slab of 24 atoms cut on (100) and relaxed in PET-OMat, and on the crystal. Each is run in both functionals at one geometry, cutoff (500 eV) and mesh, so that those errors cancel. The slab gives the move of the valence top against the vacuum, and the crystal the change of the gap. The hybrid has no U.

The thin slab in r²SCAN+rVV10+U, with its cycles, its levels at the two edges and its planar average:

```
       N       E                     dE             d eps       ncg     rms          rms(c)
DAV:   1    -0.491038484427E+03   -0.49104E+03   -0.83459E+00  1380   0.153E+01    0.281E+00
DAV:   2    -0.490941205039E+03    0.97279E-01   -0.84157E-01  1800   0.817E+00    0.210E+00
DAV:   3    -0.490904244088E+03    0.36961E-01   -0.13029E-01  1770   0.193E+00    0.173E+00
DAV:   4    -0.490867056669E+03    0.37187E-01   -0.18606E-01  1680   0.255E+00    0.969E-01
DAV:   5    -0.490846986767E+03    0.20070E-01   -0.13286E-01  1605   0.192E+00    0.436E-01
DAV:   6    -0.490850185510E+03   -0.31987E-02   -0.29563E-02  1650   0.828E-01    0.321E-01
DAV:   7    -0.490849283009E+03    0.90250E-03   -0.70636E-03  1560   0.358E-01    0.250E-01
DAV:   8    -0.490850348823E+03   -0.10658E-02   -0.54437E-03  1740   0.388E-01    0.158E-01
DAV:   9    -0.490852090808E+03   -0.17420E-02   -0.31883E-03  1635   0.223E-01    0.112E-01
DAV:  10    -0.490853599307E+03   -0.15085E-02   -0.21824E-03  1665   0.169E-01    0.979E-02
DAV:  11    -0.490856796814E+03   -0.31975E-02   -0.76484E-03  1410   0.303E-01    0.897E-02
DAV:  12    -0.490857589431E+03   -0.79262E-03   -0.28767E-03  1770   0.184E-01    0.752E-02
DAV:  13    -0.490858740231E+03   -0.11508E-02   -0.17431E-03  1410   0.157E-01    0.492E-02
DAV:  14    -0.490859557173E+03   -0.81694E-03   -0.24326E-03  1620   0.163E-01    0.434E-02
DAV:  15    -0.490859769660E+03   -0.21249E-03   -0.55711E-04  1590   0.864E-02    0.398E-02
DAV:  16    -0.490859977090E+03   -0.20743E-03   -0.30714E-04  1245   0.661E-02    0.269E-02
DAV:  17    -0.490860044859E+03   -0.67768E-04   -0.40302E-04  1605   0.683E-02    0.144E-02
DAV:  18    -0.490860105735E+03   -0.60877E-04   -0.17917E-04  1125   0.485E-02    0.150E-02
DAV:  19    -0.490860090570E+03    0.15165E-04   -0.66716E-05  1290   0.426E-02    0.140E-02
DAV:  20    -0.490860209935E+03   -0.11936E-03   -0.27642E-05   915   0.312E-02    0.911E-03
DAV:  21    -0.490860392402E+03   -0.18247E-03   -0.77814E-05  1035   0.409E-02    0.671E-03
DAV:  22    -0.490860478751E+03   -0.86349E-04   -0.35058E-05   990   0.327E-02    0.577E-03
DAV:  23    -0.490860553905E+03   -0.75154E-04   -0.18627E-05   855   0.289E-02    0.421E-03
DAV:  24    -0.490860673632E+03   -0.11973E-03   -0.43397E-05  1005   0.314E-02    0.252E-03
DAV:  25    -0.490860692150E+03   -0.18519E-04   -0.99177E-06   945   0.225E-02    0.188E-03
DAV:  26    -0.490860722649E+03   -0.30499E-04   -0.88764E-06   840   0.198E-02    0.111E-03
DAV:  27    -0.490860738854E+03   -0.16204E-04   -0.70357E-06   870   0.190E-02    0.847E-04
DAV:  28    -0.490860740742E+03   -0.18888E-05   -0.22946E-06   795   0.147E-02
   1 F= -.49086074E+03 E0= -.49086074E+03  d E =-.463174E-15  mag=     2.0000

 spin component 1
 k-point     2 :       0.3333    0.0000    0.0000
  band No.  band energies     occupation 
     96      -1.6625      1.00000
     97      -0.3850      1.00000
     98      -0.2582      1.00000
     99       1.0334      0.00000
    100       1.0753      0.00000
    101       1.3229      0.00000

 spin component 1
 k-point     1 :       0.0000    0.0000    0.0000
  band No.  band energies     occupation 
     96      -1.6069      1.00000
     97      -0.7817      1.00000
     98      -0.2749      1.00000
     99       0.6680      0.00000
    100       0.8771      0.00000
    101       0.8937      0.00000

−9.81 2.400; −9.31 2.400; −8.81 2.400; −8.31 2.400; −7.81 2.400; −7.31 2.400; −6.81 2.400; −6.31 2.399; −5.81 2.398; −5.31 2.394; −4.81 2.380; −4.31 2.330; −3.81 2.156; −3.31 1.543; −2.81 −0.714; −2.31 −5.480; −1.81 −10.565; −1.31 −10.857; −0.81 −4.885; −0.31 −0.994; 0.19 −0.908; 0.69 −3.418; 1.19 −9.853; 1.69 −11.143; 2.19 −6.984; 2.69 −1.563; 3.19 1.202; 3.69 2.069; 4.19 2.305; 4.69 2.372; 5.19 2.392; 5.69 2.398; 6.19 2.399; 6.69 2.400; 7.19 2.400; 7.69 2.400; 8.19 2.400; 8.69 2.400; 9.19 2.400; 9.69 2.400
```

The crystal in r²SCAN+rVV10+U:

```
       N       E                     dE             d eps       ncg     rms          rms(c)
DAV:   1    -0.497463387974E+03   -0.49746E+03   -0.74526E+00  2670   0.157E+01    0.225E+00
DAV:   2    -0.497496764777E+03   -0.33377E-01   -0.11043E+00  3390   0.677E+00    0.216E+00
DAV:   3    -0.497463766845E+03    0.32998E-01   -0.75431E-02  3480   0.154E+00    0.195E+00
DAV:   4    -0.497389884775E+03    0.73882E-01   -0.20612E-01  3075   0.193E+00    0.733E-01
DAV:   5    -0.497391508680E+03   -0.16239E-02   -0.18946E-01  3180   0.172E+00    0.447E-01
DAV:   6    -0.497389592977E+03    0.19157E-02   -0.30958E-02  3030   0.779E-01    0.329E-01
DAV:   7    -0.497387761124E+03    0.18319E-02   -0.48453E-03  3285   0.459E-01    0.295E-01
DAV:   8    -0.497385270851E+03    0.24903E-02   -0.10296E-02  2940   0.412E-01    0.105E-01
DAV:   9    -0.497384974465E+03    0.29639E-03   -0.40903E-03  3225   0.331E-01    0.118E-01
DAV:  10    -0.497384793111E+03    0.18135E-03   -0.13777E-03  3240   0.154E-01    0.709E-02
DAV:  11    -0.497384581816E+03    0.21129E-03   -0.43419E-04  3435   0.124E-01    0.463E-02
DAV:  12    -0.497384518960E+03    0.62857E-04   -0.81114E-04  3150   0.142E-01    0.252E-02
DAV:  13    -0.497384555758E+03   -0.36798E-04   -0.37723E-04  2865   0.705E-02    0.229E-02
DAV:  14    -0.497384555999E+03   -0.24093E-06   -0.45401E-05  2565   0.404E-02
   1 F= -.49738456E+03 E0= -.49738456E+03  d E =-.307159E-25  mag=     2.0000

 spin component 1
 k-point     2 :       0.3333    0.0000    0.0000
  band No.  band energies     occupation 
     96       3.1300      1.00000
     97       4.5561      1.00000
     98       4.6864      1.00000
     99       5.5459      0.00000
    100       5.9987      0.00000
    101       6.2363      0.00000

 spin component 1
 k-point     1 :       0.0000    0.0000    0.0000
  band No.  band energies     occupation 
     96       3.1092      1.00000
     97       4.5129      1.00000
     98       4.5456      1.00000
     99       5.2156      0.00000
    100       5.3045      0.00000
    101       5.5357      0.00000
```

The thin slab in HSE06, with its cycles, its levels at the two edges and its planar average:

```
       N       E                     dE             d eps       ncg     rms          rms(c)
DAV:   1    -0.176919704583E+03   -0.17692E+03   -0.14350E+01  1545   0.239E+01    0.587E+00
DAV:   2    -0.176916331969E+03    0.33726E-02   -0.10758E+00  1800   0.795E+00    0.455E+00
DAV:   3    -0.176949422892E+03   -0.33091E-01   -0.70720E-01  1815   0.629E+00    0.302E+00
DAV:   4    -0.176920619292E+03    0.28804E-01   -0.43700E-01  1830   0.670E+00    0.209E+00
DAV:   5    -0.176941288969E+03   -0.20670E-01   -0.17751E-01  1740   0.192E+00    0.126E+00
DAV:   6    -0.176921484967E+03    0.19804E-01   -0.11385E-01  1755   0.305E+00    0.494E-01
DAV:   7    -0.176935603770E+03   -0.14119E-01   -0.56820E-02  1845   0.132E+00    0.790E-01
DAV:   8    -0.176936434944E+03   -0.83117E-03   -0.10294E-02  1785   0.392E-01    0.836E-01
DAV:   9    -0.176951876693E+03   -0.15442E-01   -0.34930E-02  1860   0.136E+00    0.136E+00
DAV:  10    -0.176925780768E+03    0.26096E-01   -0.10858E-01  1845   0.279E+00    0.356E-01
DAV:  11    -0.176940400974E+03   -0.14620E-01   -0.67358E-02  1815   0.134E+00    0.503E-01
DAV:  12    -0.176944941124E+03   -0.45402E-02   -0.15967E-02  1920   0.700E-01    0.644E-01
DAV:  13    -0.176937309139E+03    0.76320E-02   -0.56876E-02  1860   0.185E+00    0.249E-01
DAV:  14    -0.176942606074E+03   -0.52969E-02   -0.19148E-02  1740   0.595E-01    0.404E-01
DAV:  15    -0.176942329823E+03    0.27625E-03   -0.37276E-03  1800   0.278E-01    0.313E-01
DAV:  16    -0.176942024062E+03    0.30576E-03   -0.37057E-03  1800   0.351E-01    0.178E-01
DAV:  17    -0.176942498339E+03   -0.47428E-03   -0.26227E-03  1875   0.241E-01    0.132E-01
DAV:  18    -0.176943091223E+03   -0.59288E-03   -0.12409E-03  1605   0.140E-01    0.136E-01
DAV:  19    -0.176942769729E+03    0.32149E-03   -0.23427E-03  1800   0.269E-01    0.225E-01
DAV:  20    -0.176943716375E+03   -0.94665E-03   -0.24030E-03  1815   0.328E-01    0.118E-01
DAV:  21    -0.176943886667E+03   -0.17029E-03   -0.91130E-04  1665   0.145E-01    0.107E-01
DAV:  22    -0.176944122983E+03   -0.23632E-03   -0.90068E-04  1785   0.143E-01    0.653E-02
DAV:  23    -0.176944298418E+03   -0.17544E-03   -0.69438E-04  1695   0.130E-01    0.459E-02
DAV:  24    -0.176944449672E+03   -0.15125E-03   -0.71634E-04  1800   0.137E-01    0.671E-02
DAV:  25    -0.176944600353E+03   -0.15068E-03   -0.46398E-04  1725   0.984E-02    0.917E-02
DAV:  26    -0.176944647994E+03   -0.47641E-04   -0.45367E-04  1755   0.111E-01    0.126E-01
DAV:  27    -0.176944543000E+03    0.10499E-03   -0.31057E-04  1680   0.942E-02    0.863E-02
DAV:  28    -0.176944606075E+03   -0.63075E-04   -0.50923E-04  1680   0.100E-01    0.361E-02
DAV:  29    -0.176944692705E+03   -0.86631E-04   -0.33241E-04  1605   0.885E-02    0.197E-02
DAV:  30    -0.176944766244E+03   -0.73539E-04   -0.16242E-04  1440   0.606E-02    0.357E-02
DAV:  31    -0.176944779842E+03   -0.13598E-04   -0.73568E-05  1290   0.336E-02    0.457E-02
DAV:  32    -0.176944777655E+03    0.21873E-05   -0.44281E-05  1080   0.276E-02    0.463E-02
DAV:  33    -0.176944772631E+03    0.50241E-05   -0.29791E-05   975   0.203E-02    0.502E-02
DAV:  34    -0.176944707451E+03    0.65179E-04   -0.30971E-05  1215   0.351E-02    0.601E-02
DAV:  35    -0.176944697827E+03    0.96244E-05   -0.23246E-05  1200   0.227E-02    0.613E-02
DAV:  36    -0.176944664427E+03    0.33400E-04   -0.16134E-05  1035   0.283E-02    0.769E-02
DAV:  37    -0.176944648736E+03    0.15691E-04   -0.13020E-05  1260   0.178E-02    0.846E-02
DAV:  38    -0.176944656938E+03   -0.82015E-05   -0.64804E-06   870   0.138E-02    0.853E-02
DAV:  39    -0.176944651312E+03    0.56258E-05   -0.29128E-06   765   0.103E-02    0.860E-02
DAV:  40    -0.176944644378E+03    0.69338E-05   -0.22381E-06   735   0.856E-03    0.877E-02
DAV:  41    -0.176944639940E+03    0.44379E-05   -0.14903E-06   690   0.748E-03    0.893E-02
DAV:  42    -0.176944634699E+03    0.52412E-05   -0.23295E-06   765   0.830E-03    0.916E-02
DAV:  43    -0.176944645475E+03   -0.10776E-04   -0.14691E-06   840   0.856E-03    0.887E-02
DAV:  44    -0.176944641157E+03    0.43187E-05   -0.80640E-07   705   0.578E-03    0.895E-02
DAV:  45    -0.176944645497E+03   -0.43407E-05   -0.56297E-07   690   0.654E-03    0.876E-02
DAV:  46    -0.176944660760E+03   -0.15262E-04   -0.34939E-06   930   0.910E-03    0.822E-02
DAV:  47    -0.176944662589E+03   -0.18292E-05   -0.50022E-06   975   0.132E-02
   1 F= -.17694466E+03 E0= -.17694466E+03  d E =-.977152E-14  mag=     2.0000

 spin component 1
 k-point     2 :       0.3333    0.0000    0.0000
  band No.  band energies     occupation 
     96      -2.0219      1.00000
     97      -0.7588      1.00000
     98      -0.6072      1.00000
     99       1.1812      0.00000
    100       1.3532      0.00000
    101       1.5846      0.00000

 spin component 1
 k-point     1 :       0.0000    0.0000    0.0000
  band No.  band energies     occupation 
     96      -1.9625      1.00000
     97      -1.2230      1.00000
     98      -0.6207      1.00000
     99       0.8073      0.00000
    100       1.0392      0.00000
    101       1.1081      0.00000

−9.81 2.381; −9.31 2.380; −8.81 2.380; −8.31 2.380; −7.81 2.380; −7.31 2.380; −6.81 2.380; −6.31 2.379; −5.81 2.378; −5.31 2.374; −4.81 2.360; −4.31 2.311; −3.81 2.141; −3.31 1.537; −2.81 −0.701; −2.31 −5.442; −1.81 −10.515; −1.31 −10.806; −0.81 −4.833; −0.31 −0.937; 0.19 −0.850; 0.69 −3.365; 1.19 −9.802; 1.69 −11.093; 2.19 −6.942; 2.69 −1.544; 3.19 1.199; 3.69 2.055; 4.19 2.287; 4.69 2.353; 5.19 2.372; 5.69 2.378; 6.19 2.379; 6.69 2.380; 7.19 2.380; 7.69 2.380; 8.19 2.380; 8.69 2.380; 9.19 2.380; 9.69 2.381
```

The crystal in HSE06:

```
       N       E                     dE             d eps       ncg     rms          rms(c)
DAV:   1    -0.181513564815E+03   -0.18151E+03   -0.13741E+01  3060   0.245E+01    0.573E+00
DAV:   2    -0.181529266260E+03   -0.15701E-01   -0.10280E+00  3675   0.804E+00    0.453E+00
DAV:   3    -0.181565469927E+03   -0.36204E-01   -0.44112E-01  3600   0.515E+00    0.305E+00
DAV:   4    -0.181562105474E+03    0.33645E-02   -0.35789E-01  3615   0.675E+00    0.204E+00
DAV:   5    -0.181561393108E+03    0.71237E-03   -0.11032E-01  3345   0.173E+00    0.110E+00
DAV:   6    -0.181549664135E+03    0.11729E-01   -0.96879E-02  3555   0.296E+00    0.451E-01
DAV:   7    -0.181561210459E+03   -0.11546E-01   -0.33471E-02  3735   0.104E+00    0.730E-01
DAV:   8    -0.181553393765E+03    0.78167E-02   -0.14865E-02  3540   0.122E+00    0.345E-01
DAV:   9    -0.181561120139E+03   -0.77264E-02   -0.60107E-02  3585   0.187E+00    0.598E-01
DAV:  10    -0.181561493044E+03   -0.37291E-03   -0.68724E-03  3390   0.382E-01    0.652E-01
DAV:  11    -0.181565548176E+03   -0.40551E-02   -0.47472E-03  3810   0.432E-01    0.822E-01
DAV:  12    -0.181552850017E+03    0.12698E-01   -0.17147E-02  3750   0.106E+00    0.405E-01
DAV:  13    -0.181554327265E+03   -0.14772E-02   -0.18776E-02  3570   0.787E-01    0.162E-01
DAV:  14    -0.181555775975E+03   -0.14487E-02   -0.26537E-03  3735   0.298E-01    0.179E-01
DAV:  15    -0.181556726825E+03   -0.95085E-03   -0.26285E-03  3705   0.325E-01    0.288E-01
DAV:  16    -0.181555209317E+03    0.15175E-02   -0.31567E-03  3600   0.434E-01    0.154E-01
DAV:  17    -0.181555999503E+03   -0.79019E-03   -0.48515E-03  3675   0.395E-01    0.185E-01
DAV:  18    -0.181556207548E+03   -0.20804E-03   -0.61865E-04  3540   0.118E-01    0.221E-01
DAV:  19    -0.181556622056E+03   -0.41451E-03   -0.56616E-04  3330   0.142E-01    0.283E-01
DAV:  20    -0.181556111517E+03    0.51054E-03   -0.18257E-04  3270   0.102E-01    0.244E-01
DAV:  21    -0.181555445645E+03    0.66587E-03   -0.29272E-03  3615   0.354E-01    0.933E-02
DAV:  22    -0.181555961218E+03   -0.51557E-03   -0.41553E-04  3390   0.159E-01    0.131E-01
DAV:  23    -0.181556373670E+03   -0.41245E-03   -0.99332E-04  3495   0.159E-01    0.191E-01
DAV:  24    -0.181555855658E+03    0.51801E-03   -0.29940E-04  3330   0.147E-01    0.135E-01
DAV:  25    -0.181555777637E+03    0.78021E-04   -0.34225E-04  3435   0.989E-02    0.930E-02
DAV:  26    -0.181555806797E+03   -0.29160E-04   -0.84311E-05  2910   0.477E-02    0.790E-02
DAV:  27    -0.181555760177E+03    0.46620E-04   -0.23364E-04  3405   0.944E-02    0.383E-02
DAV:  28    -0.181555786522E+03   -0.26345E-04   -0.91253E-05  3270   0.571E-02    0.259E-02
DAV:  29    -0.181555793090E+03   -0.65682E-05   -0.46675E-05  2880   0.354E-02    0.211E-02
DAV:  30    -0.181555799439E+03   -0.63494E-05   -0.12922E-05  2250   0.227E-02    0.137E-02
DAV:  31    -0.181555800920E+03   -0.14809E-05   -0.58726E-06  1725   0.159E-02
   1 F= -.18155580E+03 E0= -.18155580E+03  d E =-.234662E-16  mag=     2.0000

 spin component 1
 k-point     2 :       0.3333    0.0000    0.0000
  band No.  band energies     occupation 
     96       2.7221      1.00000
     97       4.2416      1.00000
     98       4.4094      1.00000
     99       5.7435      0.00000
    100       6.2201      0.00000
    101       6.5005      0.00000

 spin component 1
 k-point     1 :       0.0000    0.0000    0.0000
  band No.  band energies     occupation 
     96       2.7519      1.00000
     97       4.2090      1.00000
     98       4.2145      1.00000
     99       5.4117      0.00000
    100       5.4744      0.00000
    101       5.7259      0.00000
```

| eV | r²SCAN+rVV10+U | HSE06 |
| --- | --- | --- |
| Slab (3×1×1): vacuum level | 2.400 | 2.380 |
| Slab: highest filled level | −0.258 | −0.607 |
| Slab: their difference | 2.658 | 2.987 |
| Crystal (3×3×1): highest filled level | 4.686 | 4.409 |
| Crystal: lowest empty level | 5.216 | 5.412 |
| Crystal: gap on that mesh | 0.530 | 1.003 |

HSE06 changes the ionisation energy by 2.987 − 2.658 = +0.329 eV, and the gap by +0.473 eV, to 1.03. The electron affinity therefore changes by −0.144 eV. These changes are applied to every face, which assumes that the thin slab's levels respond as the crystal's do. As a test, the thin slab's own gap goes from 0.926 to 1.414 eV, a change that differs from the crystal's by 0.015 eV. That is taken as the error of the shift, though it tests the gap and not the valence top alone.

### The alignment

| Face | Ionisation energy, r²SCAN+rVV10+U (eV) | Electron affinity (eV) | Ionisation energy, shifted by HSE06 (eV) | Electron affinity (eV) |
| --- | --- | --- | --- | --- |
| (001) | 2.91 | 2.35 | 3.24 | 2.21 |
| (100) | 2.80 | 2.24 | 3.13 | 2.10 |

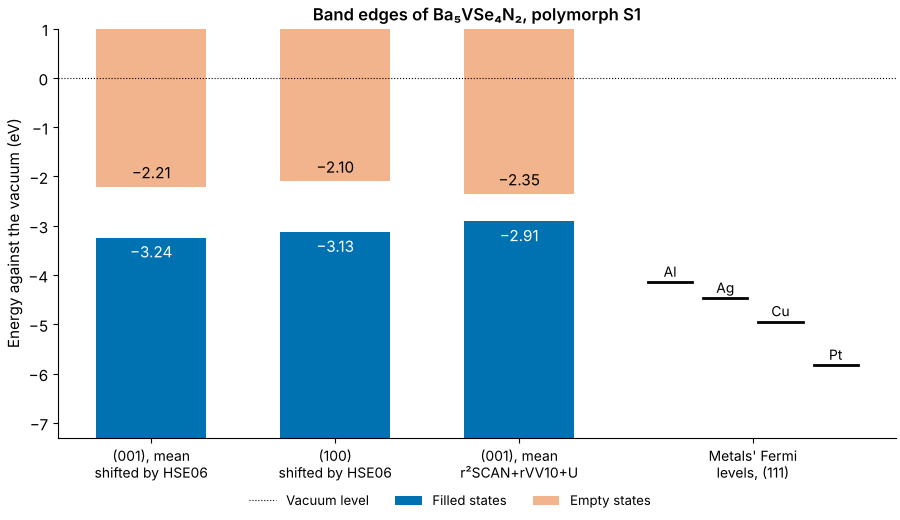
The band edges against the vacuum, face by face, beside the Fermi levels of metals as calculated in r²SCAN+rVV10. A mean is that of a slab's two unlike sides.

In r²SCAN+rVV10+U the (001) slab has no state as much as 0.15 eV inside the crystal's gap, on its k-mesh.

By the Schottky–Mott rule a metal of work function Φ has a barrier of Φ less the affinity for electrons, and of the ionisation energy less Φ for holes. A negative barrier means that carriers spill in. Real interfaces have states of their own, which draw the barriers toward a common value. The metals' work functions come from (111) slabs, calculated in r²SCAN+rVV10 by the same method. For each, the Fermi level and the planar average were:

```
Al, 9 layers, 20×20×1 mesh

 E-fermi :   4.0038     XC(G=0):  -7.6679     alpha+bet : -9.9940

−14.64 8.146; −13.14 8.146; −11.64 8.032; −10.14 3.371; −8.64 −3.695; −7.14 −11.490; −5.64 3.044; −4.14 −6.661; −2.64 −9.401; −1.14 3.188; 0.36 −9.142; 1.86 −6.858; 3.36 3.047; 4.86 −11.383; 6.36 −4.547; 7.86 2.814; 9.36 −13.411; 10.86 7.278; 12.36 8.130; 13.86 8.147; 15.36 8.145
```

So Al has 8.146 − (4.004) = 4.14 eV.

```
Ag, 9 layers, 20×20×1 mesh

 E-fermi :   3.0705     XC(G=0):  -8.9833     alpha+bet : -6.3007

−15.12 7.538; −13.62 7.537; −12.12 7.489; −10.62 5.384; −9.12 −10.134; −7.62 −4.396; −6.12 2.654; −4.62 −13.264; −3.12 0.235; −1.62 −0.237; −0.12 −13.071; 1.38 2.918; 2.88 −5.026; 4.38 −9.917; 5.88 3.656; 7.38 −9.875; 8.88 −4.741; 10.38 3.585; 11.88 7.450; 13.38 7.536; 14.88 7.538
```

So Ag has 7.538 − (3.070) = 4.47 eV.

```
Cu, 10 layers, 22×22×1 mesh

 E-fermi :   1.7365     XC(G=0):  -9.4817     alpha+bet : -7.3724

−14.81 6.679; −13.31 6.674; −11.81 6.627; −10.31 4.255; −8.81 −5.879; −7.31 −8.695; −5.81 −1.137; −4.31 0.255; −2.81 −7.567; −1.31 −7.301; 0.19 0.661; 1.69 −1.623; 3.19 −9.003; 4.69 −5.147; 6.19 1.355; 7.69 −3.765; 9.19 −9.046; 10.69 5.743; 12.19 6.656; 13.69 6.675; 15.19 6.680
```

So Cu has 6.679 − (1.736) = 4.94 eV.

```
Pt, 9 layers, 20×20×1 mesh

 E-fermi :   4.3449     XC(G=0): -10.1580     alpha+bet : -9.2344

−14.69 10.172; −13.19 10.170; −11.69 10.127; −10.19 6.765; −8.69 −10.223; −7.19 −10.721; −5.69 3.965; −4.19 −12.144; −2.69 −10.215; −1.19 3.995; 0.31 −12.902; 1.81 −9.117; 3.31 3.831; 4.81 −13.684; 6.31 −8.427; 7.81 4.113; 9.31 −14.334; 10.81 9.616; 12.31 10.164; 13.81 10.171; 15.31 10.172
```

So Pt has 10.172 − (4.345) = 5.83 eV.

The barriers are those on (001), as the mean of its two sides, in the HSE06-shifted levels, whose ionisation energy is 3.24 eV and affinity 2.21 eV. Another face's differ as its edges do.

| Metal | Φ on (111) (eV) | Barrier for electrons (eV) | Barrier for holes (eV) |
| --- | --- | --- | --- |
| Al | 4.14 | 1.93 | −0.90 |
| Ag | 4.47 | 2.26 | −1.23 |
| Cu | 4.94 | 2.73 | −1.70 |
| Pt | 5.83 | 3.62 | −2.59 |



### Result

On (001), the lowest of the faces that give band edges in DFT, the ionisation energy is 3.24 ± 0.05 eV and the electron affinity 2.21 ± 0.05 eV in the HSE06-shifted levels, with a gap of 1.03 eV. These are the means of its two unlike sides. The error in eV is 0.011 for the inner cores' scatter, 0.018 for the field inside, 0.038 for the last step of the relaxation, 0.001 for the mesh and 0.015 for the hybrid's shift, which combine as √(0.011² + 0.018² + 0.038² + 0.001² + 0.015²) = 0.046, and leaves out the functional's own. In r²SCAN+rVV10+U they are 2.91 and 2.35 eV. In the HSE06-shifted levels they are 3.13 and 2.10 eV on (100).

By the Schottky–Mott rule, which ignores the interface's own states, the barrier for electrons from Al is 1.93 eV, and that for holes from Pt is none. Water's redox levels weren't simulated, so nothing is claimed about splitting it.

### Limits

The faces are clean and in vacuum. Water, adsorbates or another termination add dipoles, which would move these levels. Spin–orbit coupling is left out, and would move an edge that lies on a heavy element. An edge that lies in a shell with a U moves with that U, whose own error isn't in the bar, and multiplets are left out.

## Adsorption of small molecules on Ba₅VSe₄N₂, polymorph S1

### Set-up

The slabs are cut from polymorph S1, as DFT relaxed it. Its indices are those of the surface energies.

The adsorption energy is E = E_both − E_slab − E_molecule, which is negative where the molecule binds. It bears on how the crystal takes to air, and on its use as a sensor or a catalyst.

The face is (0 0 −1), on its best cut. It is the upper side of the (001) slab, whose other side differs and isn't searched. It is in a slab of 24 atoms whose surface cell is 6.42 by 6.66 Å at 90.0°, with one molecule in it. The sites are searched in PET-MAD, an open machine-learned potential trained on r²SCAN, with the D3 dispersion correction added. In each try the molecule is turned at random, lowered at a random place until it touches, and relaxed together with 7 of the slab's atoms. Those over 4 Å under the top are held. So are the magnetic atoms and their nearest neighbours, out to 1.15 times each one's shortest distance, where PET-OMat had relaxed them, since PET-MAD has no spin. Any binding to them is therefore unsure, in either direction. Water is also started split, as OH and H. A molecule counts as split if its own bonds have changed. After each try the molecule is taken away and the face relaxed again. If that lies over 0.05 eV under the clean face, the molecule has also set off a change of the face, and E_slab is the changed face's energy. A try doesn't count if it gains over 6 eV, if it only swaps an H with the slab, or if the molecule or a piece of it ends over 4.5 Å from the slab.

### The search

PET-MAD returned −151.3469 eV for the clean slab, and the following for the molecules alone.

| Molecule | Energy (eV) | Bonds (Å) |
| --- | --- | --- |
| H₂O | −15.3019 | O–H 0.96, O–H 0.96 |
| CO₂ | −24.7570 | C–O 1.16, C–O 1.16 |
| CO | −16.0395 | O–C 1.13 |
| NH₃ | −20.7768 | N–H 1.01, N–H 1.01, N–H 1.01 |

#### H₂O

The contacts are the shortest distance from each of the molecule's elements to the slab, and name the molecule's atom first. The height is its mean above the face's outermost atom.

| Started | Ended | Energy (eV) | E_slab (eV) | Adsorption energy (eV) | Its bonds (Å) | Closest contacts (Å) | Height (Å) | Face's largest move (Å) | Counts |
| --- | --- | --- | --- | --- | --- | --- | --- | --- | --- |
| whole | whole | −167.4990 | −151.3469 | −0.850 | O–H 0.96, O–H 0.98 | H–Se 2.50, O–Ba 2.72 | 2.64 | 0.26 | yes |
| whole | whole | −167.4958 | −151.3469 | −0.847 | O–H 0.96, O–H 0.98 | H–Se 2.52, O–Ba 2.72 | 2.66 | 0.22 | yes |
| whole | whole | −167.4895 | −151.3469 | −0.841 | O–H 0.96, O–H 0.98 | H–Se 2.52, O–Ba 2.71 | 2.67 | 0.26 | yes |
| split | whole | −167.4891 | −151.3469 | −0.840 | O–H 0.96, O–H 0.98 | H–Se 2.50, O–Ba 2.72 | 2.65 | 0.28 | yes |
| split | whole | −167.4888 | −151.3469 | −0.840 | O–H 0.96, O–H 0.98 | H–Se 2.55, O–Ba 2.71 | 2.69 | 0.25 | yes |
| whole | whole | −167.4887 | −151.3469 | −0.840 | O–H 0.96, O–H 0.98 | H–Se 2.47, O–Ba 2.70 | 2.62 | 0.22 | yes |
| whole | whole | −167.4879 | −151.3469 | −0.839 | O–H 0.96, O–H 0.98 | H–Se 2.49, O–Ba 2.71 | 2.64 | 0.26 | yes |
| split | whole | −167.4851 | −151.3469 | −0.836 | O–H 0.96, O–H 0.98 | H–Se 2.52, O–Ba 2.72 | 2.57 | 0.21 | yes |
| split | whole | −167.4792 | −151.3469 | −0.830 | O–H 0.96, O–H 0.98 | H–Se 2.46, O–Ba 2.71 | 2.60 | 0.25 | yes |
| split | whole | −167.4773 | −151.3469 | −0.828 | O–H 0.96, O–H 0.98 | H–Se 2.52, O–Ba 2.72 | 2.57 | 0.20 | yes |
| split | whole | −167.4733 | −151.3469 | −0.824 | O–H 0.96, O–H 0.98 | H–Se 2.52, O–Ba 2.72 | 2.61 | 0.30 | yes |
| whole | whole | −167.4076 | −151.3469 | −0.759 | O–H 0.96, O–H 0.98 | H–Se 2.51, O–Ba 2.72 | 2.41 | 0.25 | yes |
| whole | whole | −167.4052 | −151.3469 | −0.756 | O–H 0.96, O–H 0.97 | H–Se 2.57, O–Ba 2.72 | 2.49 | 0.24 | yes |
| split | whole | −167.4043 | −151.3469 | −0.755 | O–H 0.96, O–H 0.98 | H–Se 2.56, O–Ba 2.73 | 2.43 | 0.19 | yes |
| split | whole | −167.4037 | −151.3469 | −0.755 | O–H 0.96, O–H 0.98 | H–Se 2.55, O–Ba 2.72 | 2.45 | 0.24 | yes |
| whole | whole | −167.4017 | −151.3469 | −0.753 | O–H 0.96, O–H 0.98 | H–Se 2.52, O–Ba 2.74 | 2.43 | 0.27 | yes |
| whole | whole | −167.3452 | −151.3469 | −0.696 | O–H 0.96, O–H 0.97 | H–Se 2.63, O–Ba 2.77 | 2.48 | 0.15 | yes |
| whole | whole | −167.3439 | −151.3469 | −0.695 | O–H 0.96, O–H 0.97 | H–Se 2.54, O–Ba 2.77 | 2.46 | 0.14 | yes |
| whole | whole | −167.3434 | −151.3469 | −0.695 | O–H 0.96, O–H 0.97 | H–Se 2.63, O–Ba 2.77 | 2.49 | 0.15 | yes |
| split | whole | −167.3422 | −151.3469 | −0.693 | O–H 0.96, O–H 0.97 | H–Se 2.58, O–Ba 2.76 | 2.46 | 0.13 | yes |
| whole | whole | −167.3351 | −151.3469 | −0.686 | O–H 0.96, O–H 0.97 | H–Se 2.55, O–Ba 2.78 | 2.47 | 0.15 | yes |
| whole | whole | −167.2869 | −151.3469 | −0.638 | O–H 0.96, O–H 0.97 | H–Se 2.61, O–Ba 2.80 | 2.05 | 0.12 | yes |
| whole | whole | −167.2831 | −151.3469 | −0.634 | O–H 0.96, O–H 0.97 | H–Se 2.67, O–Ba 2.82 | 2.26 | 0.12 | yes |
| split | split | −166.2250 | −151.3469 | 0.424 | O–H 0.97 | H–Se 1.72, O–Ba 2.58 | 1.56 | 0.65 | yes, though still falling |
| split | split | −166.0435 | −151.3469 | 0.605 | O–H 0.95 | H–Se 1.53, O–Ba 2.51 | 1.57 | 0.66 | yes, though still falling |
| split | split | −165.7983 | −151.3469 | 0.851 | O–H 0.96 | O–Ba 2.46, H–Ba 2.48 | 1.30 | 2.25 | yes |
| split | split | −165.7183 | −151.3469 | 0.931 | O–H 0.97 | O–Ba 2.47, H–Ba 2.47 | 1.27 | 2.21 | yes |
| split | split | −165.5904 | −151.3469 | 1.058 | O–H 0.96 | O–Ba 2.60, H–Ba 2.67 | 1.51 | 2.51 | yes |

#### CO₂

| Started | Ended | Energy (eV) | E_slab (eV) | Adsorption energy (eV) | Its bonds (Å) | Closest contacts (Å) | Height (Å) | Face's largest move (Å) | Counts |
| --- | --- | --- | --- | --- | --- | --- | --- | --- | --- |
| whole | whole | −176.8503 | −151.3469 | −0.746 | C–O 1.16, C–O 1.17 | O–Ba 3.09, C–Ba 4.11 | 4.07 | 0.33 | yes |
| whole | whole | −176.8497 | −151.3469 | −0.746 | C–O 1.16, C–O 1.17 | O–Ba 3.10, C–Ba 4.13 | 4.09 | 0.33 | yes |
| whole | whole | −176.8477 | −151.3469 | −0.744 | C–O 1.16, C–O 1.17 | O–Ba 3.10, C–Ba 4.10 | 4.02 | 0.32 | yes |
| whole | whole | −176.8188 | −151.3469 | −0.715 | C–O 1.16, C–O 1.16 | O–Ba 3.09, C–Se 3.56 | 2.51 | 0.15 | yes |
| whole | whole | −176.8152 | −151.3469 | −0.711 | C–O 1.16, C–O 1.16 | O–Ba 3.03, C–Se 3.55 | 2.82 | 0.12 | yes |
| whole | whole | −176.8127 | −151.3469 | −0.709 | C–O 1.16, C–O 1.16 | O–Ba 3.07, C–Se 3.54 | 2.79 | 0.09 | yes |
| whole | whole | −176.8117 | −151.3469 | −0.708 | C–O 1.16, C–O 1.16 | O–Ba 3.02, C–Se 3.64 | 2.75 | 0.11 | yes |
| whole | whole | −176.7786 | −151.3469 | −0.675 | C–O 1.16, C–O 1.17 | O–Ba 2.91, C–Se 3.54 | 2.88 | 0.19 | yes |
| whole | whole | −176.7778 | −151.3469 | −0.674 | C–O 1.16, C–O 1.17 | O–Ba 2.99, C–Se 3.34 | 2.62 | 0.40 | yes |
| whole | whole | −176.7678 | −151.3469 | −0.664 | C–O 1.16, C–O 1.17 | O–Ba 3.04, C–Ba 3.90 | 3.41 | 0.17 | yes |
| whole | whole | −176.7437 | −151.3469 | −0.640 | C–O 1.16, C–O 1.17 | O–Ba 2.97, C–Se 3.65 | 2.83 | 0.16 | yes |
| whole | whole | −176.7172 | −151.3469 | −0.613 | C–O 1.16, C–O 1.17 | O–Ba 3.10, C–Se 3.77 | 3.14 | 0.11 | yes |
| whole | whole | −176.6971 | −151.3469 | −0.593 | C–O 1.16, C–O 1.17 | O–Ba 3.14, C–Ba 3.86 | 3.12 | 0.08 | yes, though still falling |
| whole | whole | −176.6705 | −151.3469 | −0.567 | C–O 1.16, C–O 1.17 | O–Ba 3.11, C–Ba 4.12 | 3.55 | 0.12 | yes |

#### CO

| Started | Ended | Energy (eV) | E_slab (eV) | Adsorption energy (eV) | Its bonds (Å) | Closest contacts (Å) | Height (Å) | Face's largest move (Å) | Counts |
| --- | --- | --- | --- | --- | --- | --- | --- | --- | --- |
| whole | whole | −167.8785 | −151.3469 | −0.492 | O–C 1.13 | C–Ba 3.17, O–Ba 4.30 | 3.73 | 0.26 | yes |
| whole | whole | −167.8780 | −151.3469 | −0.492 | O–C 1.13 | C–Ba 3.17, O–Ba 4.30 | 3.73 | 0.27 | yes |
| whole | whole | −167.8260 | −151.3469 | −0.440 | O–C 1.13 | C–Ba 3.12, O–Se 4.19 | 3.06 | 0.20 | yes |
| whole | whole | −167.8256 | −151.3469 | −0.439 | O–C 1.13 | C–Ba 3.14, O–Ba 4.25 | 3.37 | 0.23 | yes |
| whole | whole | −167.8240 | −151.3469 | −0.438 | O–C 1.13 | C–Ba 3.12, O–Ba 4.23 | 3.27 | 0.21 | yes |
| whole | whole | −167.8234 | −151.3469 | −0.437 | O–C 1.13 | C–Ba 3.16, O–Ba 4.27 | 3.36 | 0.27 | yes |
| whole | whole | −167.8188 | −151.3469 | −0.432 | O–C 1.13 | C–Ba 3.11, O–Se 4.14 | 3.04 | 0.20 | yes |
| whole | whole | −167.7647 | −151.3469 | −0.378 | O–C 1.13 | C–Ba 3.14, O–Se 3.90 | 2.90 | 0.21 | yes |
| whole | whole | −167.7407 | −151.3469 | −0.354 | O–C 1.13 | C–Ba 3.18, O–Ba 4.30 | 3.06 | 0.10 | yes |
| whole | whole | −167.7302 | −151.3469 | −0.344 | O–C 1.13 | C–Ba 3.23, O–Ba 4.35 | 3.25 | 0.12 | yes |
| whole | whole | −167.7274 | −151.3469 | −0.341 | O–C 1.13 | C–Ba 3.21, O–Ba 4.07 | 2.76 | 0.12 | yes |
| whole | whole | −167.7245 | −151.3469 | −0.338 | O–C 1.13 | C–Ba 3.17, O–Ba 4.10 | 2.73 | 0.11 | yes |
| whole | whole | −167.6804 | −151.3469 | −0.294 | O–C 1.13 | O–Ba 3.22, C–Ba 4.22 | 3.70 | 0.22 | yes |
| whole | whole | −167.6135 | −151.3469 | −0.227 | O–C 1.13 | O–Ba 3.30, C–Ba 3.93 | 2.97 | 0.07 | yes |

#### NH₃

| Started | Ended | Energy (eV) | E_slab (eV) | Adsorption energy (eV) | Its bonds (Å) | Closest contacts (Å) | Height (Å) | Face's largest move (Å) | Counts |
| --- | --- | --- | --- | --- | --- | --- | --- | --- | --- |
| whole | whole | −172.9484 | −151.3469 | −0.825 | N–H 1.01, N–H 1.01, N–H 1.02 | N–Ba 2.88, H–Se 3.01 | 2.91 | 0.18 | yes |
| whole | whole | −172.9481 | −151.3469 | −0.824 | N–H 1.01, N–H 1.01, N–H 1.02 | N–Ba 2.86, H–Se 3.17 | 2.87 | 0.15 | yes |
| whole | whole | −172.9471 | −151.3469 | −0.823 | N–H 1.01, N–H 1.01, N–H 1.01 | N–Ba 2.85, H–Ba 3.21 | 2.85 | 0.12 | yes |
| whole | whole | −172.9440 | −151.3469 | −0.820 | N–H 1.01, N–H 1.01, N–H 1.02 | N–Ba 2.87, H–Se 3.10 | 2.93 | 0.14 | yes |
| whole | whole | −172.9404 | −151.3469 | −0.817 | N–H 1.01, N–H 1.01, N–H 1.02 | N–Ba 2.88, H–Se 2.94 | 2.95 | 0.17 | yes |
| whole | whole | −172.9264 | −151.3469 | −0.803 | N–H 1.01, N–H 1.01, N–H 1.01 | N–Ba 2.88, H–Ba 3.31 | 3.03 | 0.15 | yes |
| whole | whole | −172.7974 | −151.3469 | −0.674 | N–H 1.01, N–H 1.01, N–H 1.02 | N–Ba 2.92, H–Ba 3.28 | 2.66 | 0.16 | yes |
| whole | whole | −172.7973 | −151.3469 | −0.674 | N–H 1.01, N–H 1.02, N–H 1.02 | N–Ba 2.92, H–Se 3.18 | 2.65 | 0.16 | yes |
| whole | whole | −172.7969 | −151.3469 | −0.673 | N–H 1.01, N–H 1.01, N–H 1.01 | N–Ba 2.91, H–Se 3.26 | 2.63 | 0.14 | yes |
| whole | whole | −172.7963 | −151.3469 | −0.673 | N–H 1.01, N–H 1.01, N–H 1.01 | N–Ba 2.92, H–Ba 3.33 | 2.66 | 0.15 | yes |
| whole | whole | −172.7959 | −151.3469 | −0.672 | N–H 1.01, N–H 1.01, N–H 1.02 | N–Ba 2.93, H–Se 3.25 | 2.67 | 0.15 | yes |
| whole | whole | −172.7956 | −151.3469 | −0.672 | N–H 1.01, N–H 1.01, N–H 1.01 | N–Ba 2.91, H–Ba 3.32 | 2.61 | 0.15 | yes |
| whole | whole | −172.7816 | −151.3469 | −0.658 | N–H 1.01, N–H 1.01, N–H 1.02 | N–Ba 2.92, H–Se 3.10 | 2.70 | 0.15 | yes |
| whole | whole | −172.3941 | −151.3469 | −0.270 | N–H 1.01, N–H 1.01, N–H 1.01 | H–Se 2.82, N–Ba 3.30 | 2.52 | 0.08 | yes |

For the most strongly bound try, H₂O, E = −167.4990 − (−151.3469) − (−15.3019) = −0.850 eV.

### The check in DFT

These lowest tries are run as they are in r²SCAN+rVV10+U, with a dipole correction, a 600 eV cutoff and a 3×3×1 mesh. Forces remain, since DFT relaxes nothing here and the held atoms never moved. All the spins start parallel, as in the crystal's lowest order. No other order or filling of the orbitals was tried in the slabs. U is 1.8 eV on V, as calculated for this crystal. The crystal's cell and atoms were relaxed without U, and are kept. For the clean slab VASP printed:

```
       N       E                     dE             d eps       ncg     rms          rms(c)
DAV:   1    -0.495395172102E+03   -0.49540E+03   -0.80804E+00  3840   0.180E+01    0.300E+00
DAV:   2    -0.495331208955E+03    0.63963E-01   -0.13759E+00  4488   0.106E+01    0.219E+00
DAV:   3    -0.495303960511E+03    0.27248E-01   -0.14223E-01  4448   0.234E+00    0.193E+00
DAV:   4    -0.495225459683E+03    0.78501E-01   -0.16555E-01  4168   0.232E+00    0.966E-01
DAV:   5    -0.495198890126E+03    0.26570E-01   -0.21364E-01  4040   0.195E+00    0.492E-01
DAV:   6    -0.495203614265E+03   -0.47241E-02   -0.64136E-02  4208   0.136E+00    0.328E-01
DAV:   7    -0.495198912903E+03    0.47014E-02   -0.99248E-03  4160   0.706E-01    0.289E-01
DAV:   8    -0.495198053908E+03    0.85900E-03   -0.52424E-03  4304   0.334E-01    0.177E-01
DAV:   9    -0.495197588168E+03    0.46574E-03   -0.45072E-03  4064   0.385E-01    0.934E-02
DAV:  10    -0.495198313722E+03   -0.72555E-03   -0.37549E-03  4096   0.279E-01    0.923E-02
DAV:  11    -0.495198634258E+03   -0.32054E-03   -0.12116E-03  3960   0.155E-01    0.715E-02
DAV:  12    -0.495199036377E+03   -0.40212E-03   -0.32611E-04  3384   0.101E-01    0.564E-02
DAV:  13    -0.495201137046E+03   -0.21007E-02   -0.15170E-03  3296   0.164E-01    0.341E-02
DAV:  14    -0.495202010510E+03   -0.87346E-03   -0.11243E-03  3632   0.124E-01    0.306E-02
DAV:  15    -0.495202553964E+03   -0.54345E-03   -0.30070E-04  3360   0.880E-02    0.201E-02
DAV:  16    -0.495203060646E+03   -0.50668E-03   -0.11592E-04  2424   0.700E-02    0.158E-02
DAV:  17    -0.495204258418E+03   -0.11978E-02   -0.63668E-04  2856   0.844E-02    0.115E-02
DAV:  18    -0.495204600268E+03   -0.34185E-03   -0.22880E-04  2768   0.738E-02    0.123E-02
DAV:  19    -0.495204768870E+03   -0.16860E-03   -0.45836E-05  2280   0.536E-02    0.896E-03
DAV:  20    -0.495204957552E+03   -0.18868E-03   -0.13378E-04  2472   0.603E-02    0.528E-03
DAV:  21    -0.495204987786E+03   -0.30233E-04   -0.51977E-05  2376   0.573E-02    0.601E-03
DAV:  22    -0.495205006152E+03   -0.18366E-04   -0.31049E-05  2176   0.516E-02
   1 F= -.49520501E+03 E0= -.49520501E+03  d E =-.157015E-12  mag=     2.0000

  FREE ENERGIE OF THE ION-ELECTRON SYSTEM (eV)
  ---------------------------------------------------
  free  energy   TOTEN  =      -495.20500615 eV

  energy  without entropy=     -495.20500615  energy(sigma->0) =     -495.20500615

 dipolmoment           0.000000      0.000000      0.021633 electrons x Angstroem
```

With H₂O:

```
       N       E                     dE             d eps       ncg     rms          rms(c)
DAV:   1    -0.511016314030E+03   -0.51102E+03   -0.74572E+00  3888   0.151E+01    0.307E+00
DAV:   2    -0.510900926607E+03    0.11539E+00   -0.12637E+00  4800   0.102E+01    0.224E+00
DAV:   3    -0.510899343350E+03    0.15833E-02   -0.13349E-01  4728   0.238E+00    0.191E+00
DAV:   4    -0.510863532761E+03    0.35811E-01   -0.98613E-02  4560   0.225E+00    0.109E+00
DAV:   5    -0.510861527047E+03    0.20057E-02   -0.15957E-01  4480   0.174E+00    0.469E-01
DAV:   6    -0.510863458482E+03   -0.19314E-02   -0.33025E-02  4480   0.113E+00    0.316E-01
DAV:   7    -0.510863292189E+03    0.16629E-03   -0.40802E-03  4856   0.371E-01    0.238E-01
DAV:   8    -0.510862720769E+03    0.57142E-03   -0.30970E-03  4256   0.275E-01    0.120E-01
DAV:   9    -0.510862674025E+03    0.46744E-04   -0.25513E-03  4448   0.225E-01    0.610E-02
DAV:  10    -0.510862822261E+03   -0.14824E-03   -0.73196E-04  4336   0.129E-01    0.444E-02
DAV:  11    -0.510862971674E+03   -0.14941E-03   -0.10978E-04  2400   0.729E-02    0.358E-02
DAV:  12    -0.510863416660E+03   -0.44499E-03   -0.24930E-04  3080   0.901E-02    0.188E-02
DAV:  13    -0.510863615716E+03   -0.19906E-03   -0.14691E-04  2640   0.756E-02    0.141E-02
DAV:  14    -0.510863796685E+03   -0.18097E-03   -0.74013E-05  2464   0.713E-02    0.102E-02
DAV:  15    -0.510863976518E+03   -0.17983E-03   -0.97011E-05  2704   0.696E-02    0.830E-03
DAV:  16    -0.510864109310E+03   -0.13279E-03   -0.67417E-05  2456   0.650E-02    0.636E-03
DAV:  17    -0.510864240720E+03   -0.13141E-03   -0.81278E-05  2488   0.607E-02    0.426E-03
DAV:  18    -0.510864284502E+03   -0.43782E-04   -0.37131E-05  2384   0.597E-02    0.339E-03
DAV:  19    -0.510864314951E+03   -0.30449E-04   -0.23427E-05  2192   0.500E-02    0.282E-03
DAV:  20    -0.510864343561E+03   -0.28610E-04   -0.26051E-05  2280   0.508E-02    0.183E-03
DAV:  21    -0.510864356042E+03   -0.12481E-04   -0.19281E-05  2280   0.451E-02
   1 F= -.51086436E+03 E0= -.51086436E+03  d E =-.409698E-15  mag=     2.0000

  FREE ENERGIE OF THE ION-ELECTRON SYSTEM (eV)
  ---------------------------------------------------
  free  energy   TOTEN  =      -510.86435604 eV

  energy  without entropy=     -510.86435604  energy(sigma->0) =     -510.86435604

 dipolmoment           0.000000      0.000000     -0.335605 electrons x Angstroem

 POSITION                                       TOTAL-FORCE (eV/Angst)
 -----------------------------------------------------------------------------------
      3.40780      5.73603     24.00382        -0.005600      0.169041     -0.205155
      3.24126      4.85135     25.27771        -0.002287      0.012063     -0.113920
      3.44107      4.20475     14.50491         0.036177     -0.060938     -0.163266
      1.70103      5.72660     16.51196         0.279014     -0.068973      0.065906
      4.91011      5.80050     16.56391        -0.092899      0.008725      0.137915
      0.23086      0.66756     18.56908         0.062199      0.263239      1.216853
      3.47030      4.82160     24.34466        -0.009801     -0.089718      0.296045
      3.33249      4.87919     16.08988        -0.159780      0.161542     -0.079245
      0.12341      6.64791     16.98599        -0.179889     -0.054075     -0.484468
      0.14634      1.23752      8.26704        -0.005664     -0.005502     -0.167111
      3.35431      4.53432      8.37499        -0.003952     -0.023229     -0.129280
      0.13655      4.60140     11.32195         0.016482      0.010617     -0.063407
      3.35419      1.18261     11.68412        -0.009665      0.029738     -0.123052
      0.15514      1.60604     14.94611         0.023967     -0.007216     -0.040625
      3.35796      3.16784     17.95444         0.028513     -0.144468      0.496147
      0.13288      3.76266     21.28288         0.043192      0.021894      0.424515
      3.33146      0.37899     21.87565        -0.004039     -0.072576      0.466688
      0.14467      4.56289      8.14466        -0.002262      0.002605      0.083801
      3.35515      1.20986      8.35416        -0.002450     -0.000292      0.145298
      0.14416      1.27448     11.47942         0.002163      0.021356      0.072338
      3.33977      4.52697     11.72296        -0.006215     -0.021526      0.062722
      0.03855      4.73897     14.46143         0.004674     -0.054508     -0.009838
      3.36479      1.48466     14.97366        -0.001299     -0.007649     -0.038772
      0.15116      3.39682     18.15287         0.007027     -0.071527     -0.467540
      3.25081      0.07827     18.69636        -0.028282     -0.006782     -0.484462
      0.11721      0.40779     21.27582         0.015970      0.034928     -0.527647
      3.34553      3.63652     21.90396        -0.005291     -0.046768     -0.370440
 -----------------------------------------------------------------------------------
    total drift:                                0.021430      0.017576     -0.001041
```

For H₂O alone:

```
  FREE ENERGIE OF THE ION-ELECTRON SYSTEM (eV)
  ---------------------------------------------------
  free  energy   TOTEN  =       -15.06444121 eV

  energy  without entropy=      -15.06444121  energy(sigma->0) =      -15.06444121
```

So E = −510.8644 − (−495.2050) − (−15.0644) = −0.595 eV, against PET-MAD's −0.850. The largest force on the molecule's atoms is 0.31 eV/Å.

With NH₃:

```
       N       E                     dE             d eps       ncg     rms          rms(c)
DAV:   1    -0.516260407600E+03   -0.51626E+03   -0.82890E+00  3608   0.140E+01    0.226E+00
DAV:   2    -0.516321065538E+03   -0.60658E-01   -0.19234E+00  4560   0.740E+00    0.214E+00
DAV:   3    -0.516253543439E+03    0.67522E-01   -0.16706E-01  4960   0.265E+00    0.197E+00
DAV:   4    -0.516108555352E+03    0.14499E+00   -0.10539E-01  4616   0.194E+00    0.126E+00
DAV:   5    -0.515989550713E+03    0.11900E+00   -0.33816E-01  4336   0.315E+00    0.641E-01
DAV:   6    -0.516002385372E+03   -0.12835E-01   -0.19743E-01  4224   0.169E+00    0.489E-01
DAV:   7    -0.515993650008E+03    0.87354E-02   -0.20937E-02  4864   0.943E-01    0.394E-01
DAV:   8    -0.515984333444E+03    0.93166E-02   -0.99674E-03  4616   0.611E-01    0.294E-01
DAV:   9    -0.515973196624E+03    0.11137E-01   -0.17755E-02  4248   0.713E-01    0.136E-01
DAV:  10    -0.515972101700E+03    0.10949E-02   -0.13800E-02  4504   0.408E-01    0.137E-01
DAV:  11    -0.515971834061E+03    0.26764E-03   -0.24514E-03  4608   0.220E-01    0.115E-01
DAV:  12    -0.515971302645E+03    0.53142E-03   -0.50734E-04  3760   0.114E-01    0.988E-02
DAV:  13    -0.515970532462E+03    0.77018E-03   -0.23132E-03  3688   0.180E-01    0.781E-02
DAV:  14    -0.515970351456E+03    0.18101E-03   -0.15795E-03  4360   0.144E-01    0.703E-02
DAV:  15    -0.515970404807E+03   -0.53352E-04   -0.50251E-04  3864   0.150E-01    0.443E-02
DAV:  16    -0.515970370461E+03    0.34346E-04   -0.49712E-04  3456   0.104E-01    0.413E-02
DAV:  17    -0.515970393363E+03   -0.22903E-04   -0.20855E-04  3152   0.745E-02
   1 F= -.51597039E+03 E0= -.51597013E+03  d E =-.524821E-03  mag=     1.9950

  FREE ENERGIE OF THE ION-ELECTRON SYSTEM (eV)
  ---------------------------------------------------
  free  energy   TOTEN  =      -515.97039336 eV

  energy  without entropy=     -515.96986854  energy(sigma->0) =     -515.97013095

 dipolmoment           0.000000      0.000000     -0.290139 electrons x Angstroem

 POSITION                                       TOTAL-FORCE (eV/Angst)
 -----------------------------------------------------------------------------------
      4.72224      3.01407     24.83758         0.080253      0.032662     -0.072290
      3.66866      1.84343     24.42031        -0.021242     -0.063179     -0.129215
      3.17877      3.11302     25.32243        -0.065387      0.025513      0.019549
      3.44107      4.20475     14.50491         0.035205     -0.066551     -0.163028
      1.70103      5.72660     16.51196         0.225608     -0.041777      0.056307
      4.91011      5.80050     16.56391        -0.103995     -0.025203      0.127967
      0.23086      0.66756     18.56908         0.045695      0.257836      1.164529
      3.76680      2.84977     24.54019        -0.009822     -0.007310      0.145751
      3.33249      4.87919     16.08988        -0.140753      0.182139     -0.062990
      0.12341      6.64791     16.98599        -0.153954     -0.057355     -0.480308
      0.14634      1.23752      8.26704        -0.004990     -0.004757     -0.173261
      3.35431      4.53432      8.37499        -0.003166     -0.022505     -0.135819
      0.13655      4.60140     11.32195         0.017239      0.011243     -0.067830
      3.35419      1.18261     11.68412        -0.009335      0.030505     -0.124422
      0.15514      1.60604     14.94611         0.015639     -0.005349     -0.030363
      3.33767      3.17026     17.95618         0.021300     -0.154397      0.509645
      0.08215      3.73551     21.30305         0.013400     -0.007813      0.398308
      3.29479      0.29954     21.86601         0.015292     -0.004259      0.395912
      0.14467      4.56289      8.14466        -0.001493      0.003537      0.099444
      3.35515      1.20986      8.35416        -0.001762      0.000265      0.158636
      0.14416      1.27448     11.47942         0.002750      0.022565      0.082813
      3.33977      4.52697     11.72296        -0.005436     -0.021344      0.073608
      0.03855      4.73897     14.46143         0.008648     -0.051810      0.001140
      3.36479      1.48466     14.97366        -0.005252     -0.006704     -0.032964
      0.12562      3.39440     18.15957         0.036373     -0.074159     -0.473479
      3.23819      0.08428     18.69372        -0.026521      0.008272     -0.492373
      0.08562      0.38281     21.27071         0.021458      0.047134     -0.505320
      3.29317      3.63708     21.81473         0.014248     -0.007198     -0.289946
 -----------------------------------------------------------------------------------
    total drift:                                0.001156     -0.004917     -0.078760
```

For NH₃ alone:

```
  FREE ENERGIE OF THE ION-ELECTRON SYSTEM (eV)
  ---------------------------------------------------
  free  energy   TOTEN  =       -20.19720939 eV

  energy  without entropy=      -20.19720939  energy(sigma->0) =      -20.19720939
```

So E = −515.9701 − (−495.2050) − (−20.1972) = −0.568 eV, against PET-MAD's −0.825. The largest force on the molecule's atoms is 0.15 eV/Å.

With CO₂:

```
       N       E                     dE             d eps       ncg     rms          rms(c)
DAV:   1    -0.520902154208E+03   -0.52090E+03   -0.90181E+00  4208   0.158E+01    0.572E+00
DAV:   2    -0.520581283712E+03    0.32087E+00   -0.50054E+00  5032   0.155E+01    0.406E+00
DAV:   3    -0.520531759289E+03    0.49524E-01   -0.39814E-01  4696   0.549E+00    0.279E+00
DAV:   4    -0.520490790811E+03    0.40968E-01   -0.16452E-01  5160   0.353E+00    0.175E+00
DAV:   5    -0.520479885628E+03    0.10905E-01   -0.99290E-02  4712   0.158E+00    0.104E+00
DAV:   6    -0.520477576662E+03    0.23090E-02   -0.95803E-02  5000   0.186E+00    0.462E-01
DAV:   7    -0.520479071006E+03   -0.14943E-02   -0.27095E-02  4608   0.792E-01    0.316E-01
DAV:   8    -0.520479616590E+03   -0.54558E-03   -0.87841E-03  5024   0.476E-01    0.225E-01
DAV:   9    -0.520479626957E+03   -0.10367E-04   -0.22396E-03  4896   0.391E-01    0.129E-01
DAV:  10    -0.520480173662E+03   -0.54670E-03   -0.14490E-03  4568   0.203E-01    0.805E-02
DAV:  11    -0.520480441451E+03   -0.26779E-03   -0.66114E-04  4360   0.150E-01    0.417E-02
DAV:  12    -0.520480620434E+03   -0.17898E-03   -0.18871E-04  3256   0.825E-02    0.291E-02
DAV:  13    -0.520480827043E+03   -0.20661E-03   -0.14335E-04  2768   0.810E-02    0.210E-02
DAV:  14    -0.520481005532E+03   -0.17849E-03   -0.11501E-04  2640   0.767E-02    0.130E-02
DAV:  15    -0.520481130066E+03   -0.12453E-03   -0.12123E-04  2616   0.727E-02    0.893E-03
DAV:  16    -0.520481190302E+03   -0.60236E-04   -0.54036E-05  2384   0.707E-02    0.764E-03
DAV:  17    -0.520481272459E+03   -0.82157E-04   -0.68200E-05  2344   0.646E-02    0.725E-03
DAV:  18    -0.520481316271E+03   -0.43812E-04   -0.37691E-05  2392   0.656E-02    0.499E-03
DAV:  19    -0.520481364691E+03   -0.48420E-04   -0.43955E-05  2296   0.569E-02    0.311E-03
DAV:  20    -0.520481397834E+03   -0.33143E-04   -0.27694E-05  2256   0.578E-02    0.278E-03
DAV:  21    -0.520481417918E+03   -0.20084E-04   -0.27717E-05  2168   0.495E-02
   1 F= -.52048142E+03 E0= -.52048142E+03  d E =-.194922E-06  mag=     1.9999

  FREE ENERGIE OF THE ION-ELECTRON SYSTEM (eV)
  ---------------------------------------------------
  free  energy   TOTEN  =      -520.48141792 eV

  energy  without entropy=     -520.48141772  energy(sigma->0) =     -520.48141782

 dipolmoment           0.000000      0.000000     -0.231720 electrons x Angstroem

 POSITION                                       TOTAL-FORCE (eV/Angst)
 -----------------------------------------------------------------------------------
      3.28576      3.10500     26.03849        -0.046518      0.143032     -0.363135
      3.44107      4.20475     14.50491         0.036753     -0.065063     -0.161051
      1.70103      5.72660     16.51196         0.239728     -0.051477      0.054417
      4.91011      5.80050     16.56391        -0.097032     -0.012963      0.123127
      0.23086      0.66756     18.56908         0.052249      0.289432      1.185620
      3.28208      2.48432     27.01633         0.024421      0.089182     -0.100729
      3.28259      3.73615     25.05450         0.028099     -0.277701      0.330969
      3.33249      4.87919     16.08988        -0.138839      0.193848     -0.058969
      0.12341      6.64791     16.98599        -0.167711     -0.047886     -0.499087
      0.14634      1.23752      8.26704        -0.003595     -0.005158     -0.167796
      3.35431      4.53432      8.37499        -0.001825     -0.022939     -0.130290
      0.13655      4.60140     11.32195         0.018671      0.011146     -0.065175
      3.35419      1.18261     11.68412        -0.007837      0.030291     -0.122432
      0.15514      1.60604     14.94611         0.020096     -0.004029     -0.029881
      3.34533      3.17288     17.95190         0.029865     -0.164130      0.536743
      0.10288      3.74955     21.31725        -0.007339     -0.008996      0.503386
      3.30791      0.33899     21.86282        -0.031748      0.025748      0.438955
      0.14467      4.56289      8.14466        -0.000110      0.003251      0.081824
      3.35515      1.20986      8.35416        -0.000340     -0.000206      0.143033
      0.14416      1.27448     11.47942         0.004228      0.021690      0.067704
      3.33977      4.52697     11.72296        -0.004165     -0.020918      0.059158
      0.03855      4.73897     14.46143         0.008685     -0.056386     -0.007943
      3.36479      1.48466     14.97366        -0.001786     -0.004116     -0.043903
      0.13635      3.40314     18.16906         0.023315     -0.095830     -0.477486
      3.24094      0.09122     18.69192        -0.021598     -0.014064     -0.465430
      0.09275      0.40047     21.26679         0.033788      0.040967     -0.483738
      3.30933      3.65475     21.96662         0.010547      0.003272     -0.347888
 -----------------------------------------------------------------------------------
    total drift:                               -0.035551      0.003257     -0.022156
```

For CO₂ alone:

```
  FREE ENERGIE OF THE ION-ELECTRON SYSTEM (eV)
  ---------------------------------------------------
  free  energy   TOTEN  =       -25.19075556 eV

  energy  without entropy=      -25.19075556  energy(sigma->0) =      -25.19075556
```

So E = −520.4814 − (−495.2050) − (−25.1908) = −0.086 eV, against PET-MAD's −0.746. The largest force on the molecule's atoms is 0.43 eV/Å.

### Result

| Molecule | PET-MAD (eV) | DFT at that geometry, where checked (eV) | Closest contacts (Å) |
| --- | --- | --- | --- |
| H₂O | −0.85 | −0.59 | H–Se 2.50, O–Ba 2.72 |
| NH₃ | −0.82 | −0.57 | N–Ba 2.88, H–Se 3.01 |
| CO₂ | −0.75 | −0.09 | O–Ba 3.09, C–Ba 4.11 |
| CO | −0.49 |  | C–Ba 3.17, O–Ba 4.30 |
| H₂O, split | 0.42 or lower |  | H–Se 1.72, O–Ba 2.58 |

DFT differs from PET-MAD by +0.26, +0.26 and +0.66 eV. The largest in size, 0.66 eV, is taken as PET-MAD's error bar for the molecules that were checked.

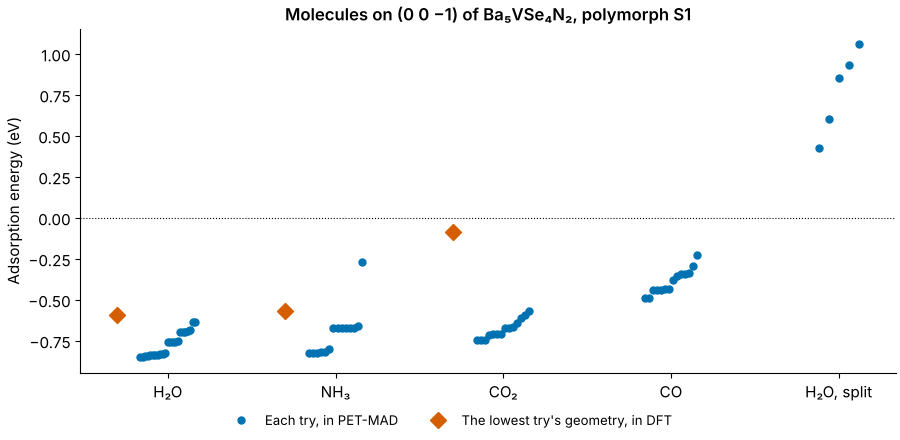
The adsorption energy at the end of each try that counts. Below zero the molecule is bound.

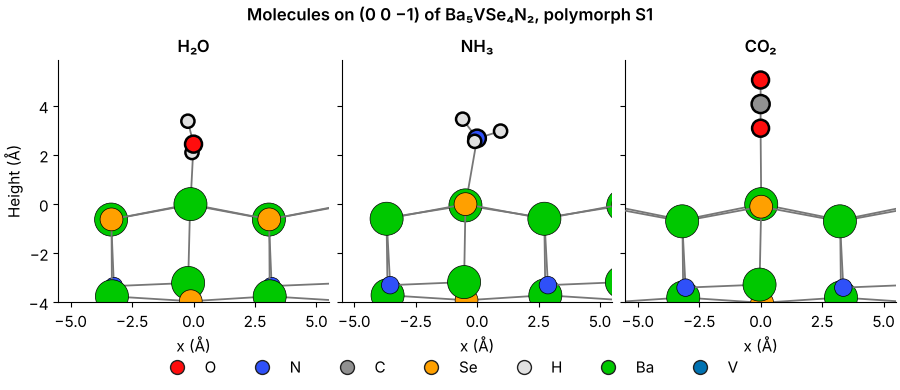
The geometries of the most strongly bound molecules in PET-MAD, seen along y, with a slice of the slab 7.2 Å deep. The molecule's atoms have heavy outlines and are drawn in front, and heights are from the face's outermost atom, which can lie outside the slice.

### Limits

These are static energies at 0 K for one molecule in each cell, with no zero-point energy or entropy. No barrier to splitting was calculated, and a search from random starts can miss the lowest site. Molecules with a spin, such as O₂, were left out, as PET-MAD has none. CO₂ was only started straight, and its lowest try stayed nearly so. Bent and bonded to the face, it might bind far more strongly. The lowest try of H₂O, split hadn't finished relaxing, so its energy is an upper bound in PET-MAD.
